# Simulated properties of Al5Bi2Cl21, polymorph F2

The nominal charges in Al5Bi2Cl21 are Al +3, Bi +3 and Cl -1. A structure search gave the polymorphs and their orderings their names. “The learned potential” is the interatomic potential of that search. Our DFT code, like VASP, is a plane-wave DFT code. These logs supplement a report on the compound, whose other calculations supply the inputs that aren't derived here.

F2-22, an ordering of polymorph F2, as relaxed in r²SCAN+rVV10 with no U, in fractional coordinates:
P1; a 10.970, b 11.018, c 12.244, α 105.5, β 98.1, γ 98.6
Al 0.835 0.089 0.794
Al 0.365 0.354 0.926
Al 0.056 0.365 0.932
Al 0.973 0.646 0.076
Al 0.503 0.925 0.214
Al 0.192 0.924 0.210
Al 0.223 0.771 0.634
Al 0.103 0.202 0.351
Al 0.308 0.488 0.491
Al 0.920 0.807 0.652
Bi 0.481 0.062 0.778
Bi 0.626 0.636 0.074
Bi 0.765 0.204 0.362
Bi 0.658 0.523 0.508
Cl 0.950 0.080 0.413
Cl 0.088 0.902 0.588
Cl 0.221 0.472 0.872
Cl 0.037 0.792 0.260
Cl 0.641 0.808 0.282
Cl 0.991 0.223 0.746
Cl 0.458 0.379 0.554
Cl 0.688 0.202 0.735
Cl 0.926 0.502 0.890
Cl 0.553 0.067 0.400
Cl 0.238 0.071 0.395
Cl 0.523 0.469 0.864
Cl 0.054 0.676 0.699
Cl 0.316 0.212 0.741
Cl 0.464 0.784 0.027
Cl 0.155 0.348 0.536
Cl 0.818 0.381 0.573
Cl 0.129 0.778 0.026
Cl 0.683 0.971 0.860
Cl 0.830 0.764 0.020
Cl 0.062 0.058 0.165
Cl 0.762 0.696 0.717
Cl 0.349 0.631 0.677
Cl 0.662 0.040 0.153
Cl 0.200 0.245 0.984
Cl 0.356 0.036 0.153
Cl 0.628 0.365 0.292
Cl 0.295 0.905 0.823
Cl 0.974 0.957 0.834
Cl 0.257 0.340 0.308
Cl 0.822 0.529 0.143
Cl 0.958 0.314 0.287
Cl 0.166 0.617 0.452
Cl 0.898 0.233 0.978
Cl 0.501 0.229 0.987
Cl 0.849 0.675 0.463
Cl 0.338 0.809 0.264
Cl 0.455 0.611 0.427
Cl 0.792 0.947 0.609
Cl 0.424 0.491 0.113
Cl 0.106 0.510 0.116
Cl 0.378 0.885 0.570
Al has 6 Cl at 2.31–2.35 Å; Bi has 6 Cl at 2.68–2.75 Å.
By those neighbours, the Al polyhedra share edges with one another and form chains; the Bi polyhedra share edges with one another and form isolated groups. All the bonds between cations and anions together form sheets.

F2-1, one ordering of polymorph F2, as relaxed in r²SCAN+rVV10 with no U, in fractional coordinates:
P-1; a 10.534, b 10.598, c 12.997, α 99.5, β 98.3, γ 100.1
Al 2i 0.809 0.104 0.805
Al 2i 0.483 0.107 0.807
Al 2i 0.380 0.368 0.936
Al 2i 0.050 0.366 0.936
Al 2i 0.739 0.162 0.330
Bi 2i 0.102 0.193 0.352
Bi 2i 0.673 0.473 0.475
Cl 2i 0.890 0.034 0.382
Cl 2i 0.228 0.492 0.886
Cl 2i 0.018 0.755 0.235
Cl 2i 0.656 0.752 0.234
Cl 2i 0.470 0.336 0.540
Cl 2i 0.661 0.238 0.764
Cl 2i 0.915 0.511 0.895
Cl 2i 0.574 0.010 0.367
Cl 2i 0.245 0.003 0.371
Cl 2i 0.552 0.511 0.894
Cl 2i 0.095 0.695 0.718
Cl 2i 0.485 0.776 0.022
Cl 2i 0.127 0.339 0.552
Cl 2i 0.787 0.272 0.506
Cl 2i 0.120 0.778 0.023
Cl 2i 0.633 0.981 0.856
Cl 2i 0.797 0.758 0.014
Cl 2i 0.064 0.046 0.154
Cl 2i 0.737 0.586 0.681
Cl 2i 0.401 0.703 0.716
Cl 2i 0.688 0.042 0.159
Al has 6 Cl at 2.31–2.36 Å; Bi has 6 Cl at 2.68–2.77 Å.
By those neighbours, the Al polyhedra share edges with one another and form chains; the Bi polyhedra share edges with one another and form isolated groups. All the bonds between cations and anions together form sheets.

F2-2, an ordering of polymorph F2, as relaxed in r²SCAN+rVV10 with no U, in fractional coordinates:
P-1; a 10.523, b 10.876, c 12.777, α 101.4, β 97.8, γ 99.5
Al 2i 0.532 0.975 0.741
Al 2i 0.205 0.975 0.736
Al 2i 0.098 0.233 0.874
Al 2i 0.770 0.234 0.875
Al 2i 0.665 0.501 0.000
Bi 2i 0.979 0.673 0.574
Bi 2i 0.395 0.329 0.415
Cl 2i 0.614 0.893 0.298
Cl 2i 0.800 0.816 0.526
Cl 2i 0.946 0.353 0.823
Cl 2i 0.732 0.631 0.171
Cl 2i 0.367 0.629 0.171
Cl 2i 0.706 0.109 0.700
Cl 2i 0.939 0.891 0.301
Cl 2i 0.788 0.541 0.650
Cl 2i 0.197 0.636 0.953
Cl 2i 0.838 0.126 0.445
Cl 2i 0.520 0.135 0.440
Cl 2i 0.834 0.639 0.953
Cl 2i 0.354 0.852 0.786
Cl 2i 0.510 0.617 0.945
Cl 2i 0.768 0.907 0.086
Cl 2i 0.438 0.464 0.622
Cl 2i 0.114 0.497 0.626
Cl 2i 0.400 0.903 0.083
Cl 2i 0.922 0.115 0.926
Cl 2i 0.339 0.168 0.215
Cl 2i 0.040 0.826 0.774
Al has 6 Cl at 2.30–2.35 Å; Bi has 6 Cl at 2.66–2.79 Å.
By those neighbours, the Al polyhedra share edges with one another and form chains; the Bi polyhedra share edges with one another and form chains. All the bonds between cations and anions together form sheets.

A calculation below may use another cell or other axes, or relax the structure again.

## Thermal expansion and heat capacity of polymorph F2

The phonons here are calculated in the learned interatomic potential that was used for the structure search.

A harmonic crystal doesn't expand. A real one does because its frequencies change with strain, so that straining it can lower the phonons' free energy at the cost of some elastic energy. Two routes are taken. The first expands to first order about the static structure, which gives every direction. The second finds the least of the free energy over several volumes, which also gives the bulk modulus against temperature, but it keeps the static shape of the cell at each volume. Neither includes the change of frequency that the phonons' own amplitudes bring.

Polymorph F2 is an ensemble of orderings. The values are for ordering F2-22 (P1, 56 atoms), ordering F2-1 (P-1, 56 atoms) and ordering F2-2 (P-1, 56 atoms), which stand for 74%, 19% and 8% of its weight at 300 K, each for itself and for any uncalculated orderings that are assigned to it. Its values are their averages with those weights, scaled to add up to one, at every temperature, and a spread is their weighted standard deviation. Each is a periodic ordering, so disorder within a crystal isn't included.

### Ordering F2-22

The ordering (P1, 56 atoms) was taken from DFT and relaxed again in the learned potential, since phonons need a structure at rest in the forces that are used. Its volume went from 24.730 to 24.538 Å³ per atom, a change of −0.8%, and the furthest that an atom moved within the cell was 0.029 Å. The conventional cell is then a = 10.939, b = 10.988 and c = 12.216 Å, with α = 105.5°, β = 98.1° and γ = 98.5°.

The force constants come from moving each of the 56 atoms of the primitive cell by ±0.02 Å along three axes, in a supercell of 1680 atoms whose shortest repeat is 37.0 Å. On a mesh of 6×6×6 wave vectors, which avoids Γ, the frequencies reach 13.79 THz and average 6.15 THz. The lowest is 0.08 THz, so none is imaginary.

The mesh's modes are spread as follows, per atom of the crystal. Each mode is divided among the elements by their shares of its kinetic energy.

| Frequency (THz) | All | Al | Bi | Cl |
| --- | --- | --- | --- | --- |
| 0.00 to 0.46 | 0.0073 | 0.0006 | 0.0028 | 0.0039 |
| 0.46 to 0.92 | 0.0825 | 0.0052 | 0.0386 | 0.0388 |
| 0.92 to 1.38 | 0.1091 | 0.0082 | 0.0429 | 0.0580 |
| 1.38 to 1.84 | 0.1020 | 0.0101 | 0.0253 | 0.0667 |
| 1.84 to 2.30 | 0.0870 | 0.0061 | 0.0210 | 0.0599 |
| 2.30 to 2.76 | 0.1096 | 0.0054 | 0.0167 | 0.0876 |
| 2.76 to 3.22 | 0.1639 | 0.0071 | 0.0174 | 0.1394 |
| 3.22 to 3.68 | 0.1564 | 0.0129 | 0.0101 | 0.1333 |
| 3.68 to 4.14 | 0.1510 | 0.0168 | 0.0073 | 0.1269 |
| 4.14 to 4.60 | 0.1543 | 0.0139 | 0.0047 | 0.1357 |
| 4.60 to 5.06 | 0.0997 | 0.0079 | 0.0032 | 0.0886 |
| 5.06 to 5.51 | 0.1258 | 0.0157 | 0.0021 | 0.1081 |
| 5.51 to 5.97 | 0.1806 | 0.0159 | 0.0020 | 0.1627 |
| 5.97 to 6.43 | 0.1313 | 0.0131 | 0.0026 | 0.1156 |
| 6.43 to 6.89 | 0.1281 | 0.0142 | 0.0028 | 0.1111 |
| 6.89 to 7.35 | 0.1490 | 0.0091 | 0.0048 | 0.1351 |
| 7.35 to 7.81 | 0.1498 | 0.0059 | 0.0031 | 0.1407 |
| 7.81 to 8.27 | 0.1270 | 0.0063 | 0.0016 | 0.1191 |
| 8.27 to 8.73 | 0.0714 | 0.0021 | 0.0008 | 0.0685 |
| 8.73 to 9.19 | 0.1429 | 0.0082 | 0.0002 | 0.1345 |
| 9.19 to 9.65 | 0.1058 | 0.0348 | 0.0008 | 0.0701 |
| 9.65 to 10.11 | 0.0721 | 0.0372 | 0.0011 | 0.0338 |
| 10.11 to 10.57 | 0.0314 | 0.0188 | 0.0003 | 0.0123 |
| 10.57 to 11.03 | 0.0711 | 0.0465 | 0.0009 | 0.0237 |
| 11.03 to 11.49 | 0.0493 | 0.0334 | 0.0005 | 0.0154 |
| 11.49 to 11.95 | 0.0572 | 0.0408 | 0.0004 | 0.0160 |
| 11.95 to 12.41 | 0.0618 | 0.0455 | 0.0002 | 0.0161 |
| 12.41 to 12.87 | 0.0661 | 0.0506 | 0.0002 | 0.0154 |
| 12.87 to 13.33 | 0.0382 | 0.0294 | 0.0001 | 0.0087 |
| 13.33 to 13.79 | 0.0184 | 0.0138 | 0.0001 | 0.0045 |

#### Heat capacity and entropy

With x = hν/kT, a mode adds k·x²eˣ/(eˣ − 1)² to the heat capacity, k[x/(eˣ − 1) − ln(1 − e⁻ˣ)] to the entropy, and hν/2 + kT ln(1 − e⁻ˣ) to the free energy. These are averaged over the mesh, and given per atom. The mean square frequency is 48.59 THz², which corresponds to a Debye temperature of (h/k)·√(5⟨ν²⟩/3) = 432 K.

| T (K) | Free energy (meV) | Energy (meV) | Entropy (k) | Cv (k) | Cv (J/(g K)) |
| --- | --- | --- | --- | --- | --- |
| 0 | 38.12 | 38.12 | 0.0000 | 0.0000 | 0.0000 |
| 30 | 37.93 | 38.49 | 0.2162 | 0.3720 | 0.0668 |
| 40 | 37.69 | 38.89 | 0.3487 | 0.5607 | 0.1006 |
| 50 | 37.33 | 39.46 | 0.4948 | 0.7561 | 0.1357 |
| 75 | 35.84 | 41.60 | 0.8917 | 1.2244 | 0.2197 |
| 100 | 33.48 | 44.68 | 1.2998 | 1.6167 | 0.2901 |
| 125 | 30.25 | 48.50 | 1.6947 | 1.9200 | 0.3445 |
| 150 | 26.19 | 52.90 | 2.0659 | 2.1474 | 0.3853 |
| 200 | 15.83 | 62.85 | 2.7284 | 2.4443 | 0.4386 |
| 250 | 2.82 | 73.78 | 3.2939 | 2.6159 | 0.4694 |
| 300 | −12.44 | 85.30 | 3.7809 | 2.7211 | 0.4883 |
| 350 | −29.67 | 97.18 | 4.2058 | 2.7893 | 0.5005 |
| 400 | −48.62 | 109.30 | 4.5815 | 2.8356 | 0.5089 |
| 450 | −69.09 | 121.60 | 4.9175 | 2.8684 | 0.5147 |
| 500 | −90.95 | 134.01 | 5.2210 | 2.8924 | 0.5190 |
| 600 | −138.29 | 159.08 | 5.7514 | 2.9243 | 0.5248 |
| 700 | −189.85 | 184.37 | 6.2038 | 2.9439 | 0.5283 |
| 800 | −245.04 | 209.80 | 6.5978 | 2.9568 | 0.5306 |
| 900 | −303.43 | 235.32 | 6.9466 | 2.9657 | 0.5322 |
| 1000 | −364.66 | 260.91 | 7.2594 | 2.9721 | 0.5334 |

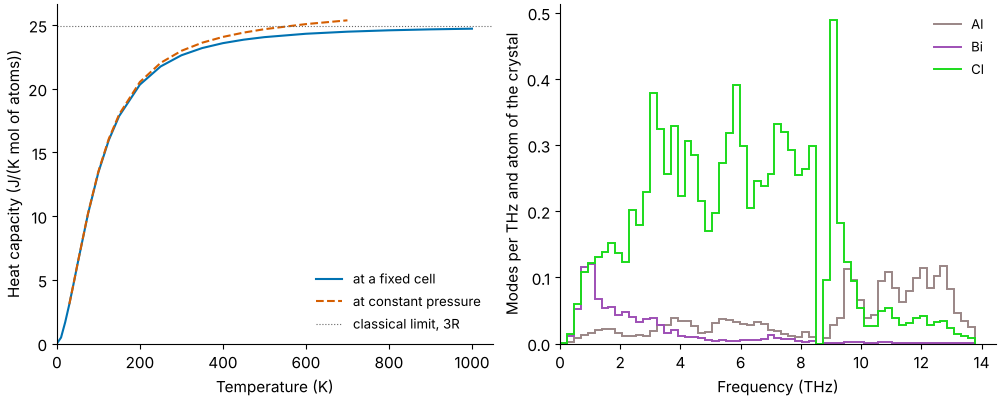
The lattice's heat capacity in ordering F2-22 (left), and the density of the phonons from which it comes, divided among the elements by their shares of each mode's kinetic energy (right). The curve at constant pressure ends before the strain from warming passes 1.7% in the mean or 3% in one direction.

#### Stiffness

The cell was strained by ±0.6% in each of the six Voigt directions, with shears as engineering strains, and its atoms were relaxed each time. x, y and z are the Cartesian axes in which the conventional cell's unit vectors are a = (1.000, 0.000, 0.000), b = (−0.147, 0.989, 0.000), c = (−0.141, −0.292, 0.946). Stresses are in GPa, and positive in tension.

| Strain | xx | yy | zz | yz | xz | xy | Energy (meV/atom) | Largest shift (Å) |
| --- | --- | --- | --- | --- | --- | --- | --- | --- |
| +xx | 0.326 | 0.120 | 0.062 | 0.055 | 0.005 | 0.002 | 0.153 | 0.021 |
| −xx | −0.331 | −0.125 | −0.064 | −0.056 | −0.006 | −0.002 | 0.155 | 0.020 |
| +yy | 0.121 | 0.194 | 0.092 | 0.076 | 0.002 | −0.001 | 0.093 | 0.021 |
| −yy | −0.124 | −0.200 | −0.097 | −0.076 | −0.002 | 0.002 | 0.095 | 0.021 |
| +zz | 0.062 | 0.093 | 0.112 | 0.019 | −0.001 | 0.000 | 0.056 | 0.017 |
| −zz | −0.064 | −0.096 | −0.125 | −0.019 | 0.001 | −0.001 | 0.060 | 0.016 |
| +yz | 0.055 | 0.075 | 0.018 | 0.088 | −0.002 | 0.000 | 0.043 | 0.013 |
| −yz | −0.056 | −0.077 | −0.020 | −0.087 | 0.002 | 0.000 | 0.043 | 0.013 |
| +xz | 0.005 | 0.001 | −0.001 | −0.001 | 0.029 | 0.016 | 0.016 | 0.014 |
| −xz | −0.005 | −0.003 | 0.001 | 0.002 | −0.029 | −0.015 | 0.016 | 0.013 |
| +xy | 0.002 | −0.003 | 0.000 | 0.001 | 0.016 | 0.058 | 0.029 | 0.018 |
| −xy | −0.002 | 0.001 | −0.001 | 0.000 | −0.015 | −0.057 | 0.029 | 0.018 |

Each column of the stiffness is the difference between two such stresses over 0.012. So C₁₁ = (0.326 − (−0.331))/0.012 = 54.8 GPa. Making the matrix symmetric and giving it the relaxed structure's symmetry changes no entry by more than 0.1 GPa.

| C (GPa) | xx | yy | zz | yz | xz | xy |
| --- | --- | --- | --- | --- | --- | --- |
| xx | 54.8 | 20.4 | 10.5 | 9.3 | 0.9 | 0.3 |
| yy | 20.4 | 32.8 | 15.8 | 12.7 | 0.3 | −0.3 |
| zz | 10.5 | 15.8 | 19.8 | 3.2 | −0.2 | 0.1 |
| yz | 9.3 | 12.7 | 3.2 | 14.6 | −0.3 | 0.1 |
| xz | 0.9 | 0.3 | −0.2 | −0.3 | 4.8 | 2.6 |
| xy | 0.3 | −0.3 | 0.1 | 0.1 | 2.6 | 9.6 |

Its least eigenvalue is 3.5 GPa, so it resists every strain. Its inverse is the compliance S, and one over the sum of S's upper left nine entries is the static bulk modulus under even pressure, 15.6 GPa.

#### Grüneisen parameters

The force constants were calculated again in each of the twelve strained cells. A mode with eigenvector e and angular frequency ω then has γᵢ = −⟨e|∂D/∂εᵢ|e⟩/(2ω²) = −∂ln ω/∂εᵢ, where D is the dynamical matrix, and its volume parameter is the mean of γ along x, y and z. The optical modes at Γ are these. Modes within 0.005 THz share their mean. No separate long-range electric term is added to the phonons, so the splitting of longitudinal from transverse optical modes is missing at Γ and rough near it.

| Mode | THz | Mostly | γ xx | γ yy | γ zz | γ volume |
| --- | --- | --- | --- | --- | --- | --- |
| 4 | 0.86 | Bi 56% | −0.03 | 1.47 | 1.30 | 0.91 |
| 5 | 0.90 | Cl 49% | −0.62 | 1.38 | 2.32 | 1.03 |
| 6 | 0.97 | Bi 67% | 0.36 | 1.03 | 1.58 | 0.99 |
| 7 | 1.00 | Bi 50% | 0.37 | 1.06 | 1.67 | 1.03 |
| 8 | 1.06 | Bi 58% | 1.08 | 0.92 | 1.97 | 1.33 |
| 9 | 1.21 | Bi 47% | 1.34 | 1.26 | 1.36 | 1.32 |
| 10 | 1.25 | Cl 53% | 0.40 | −0.31 | 0.39 | 0.16 |
| 11 | 1.40 | Cl 63% | −0.30 | 2.19 | 1.51 | 1.13 |
| 12 | 1.52 | Cl 59% | 0.47 | 1.47 | 1.87 | 1.27 |
| 13 | 1.58 | Cl 80% | 0.51 | 1.61 | 3.30 | 1.81 |
| 14 | 1.66 | Cl 54% | 0.59 | 0.52 | 1.19 | 0.77 |
| 15 | 1.70 | Cl 76% | 1.26 | 1.36 | 4.53 | 2.38 |
| 16 | 1.80 | Cl 76% | 1.04 | 1.31 | 2.65 | 1.67 |
| 17 | 1.82 | Cl 49% | 0.21 | 0.76 | 0.89 | 0.62 |
| 18 | 1.87 | Cl 77% | 0.79 | 1.25 | 1.26 | 1.10 |
| 19 | 1.91 | Cl 67% | 0.86 | 0.61 | 1.48 | 0.98 |
| 20 | 2.09 | Cl 69% | 0.18 | 0.83 | 1.38 | 0.80 |
| 21 | 2.18 | Cl 60% | 0.70 | 0.43 | 0.52 | 0.55 |
| 22 | 2.19 | Cl 81% | 1.14 | 1.26 | 0.88 | 1.09 |
| 23 | 2.37 | Cl 87% | 0.94 | 2.10 | 1.28 | 1.44 |
| 24 | 2.43 | Cl 83% | 0.36 | 1.21 | 0.91 | 0.82 |
| 25 | 2.50 | Cl 82% | 0.83 | 0.93 | 0.77 | 0.85 |
| 26 | 2.60 | Cl 84% | 0.67 | 1.15 | 0.84 | 0.89 |
| 27 | 2.65 | Cl 79% | 1.26 | 1.42 | 1.19 | 1.29 |
| 28 | 2.78 | Cl 71% | 0.95 | 1.01 | 0.81 | 0.92 |
| 29 | 2.85 | Cl 69% | 0.66 | 0.89 | 0.80 | 0.78 |
| 30 | 2.88 | Cl 88% | 1.37 | 1.48 | 1.14 | 1.33 |
| 31 | 2.91 | Cl 87% | 0.67 | 1.09 | 0.84 | 0.86 |
| 32 | 2.96 | Cl 78% | 1.18 | 1.00 | 0.90 | 1.03 |
| 33 | 2.99 | Cl 88% | 1.16 | 0.88 | 0.71 | 0.92 |
| 34 | 3.07 | Cl 87% | 1.09 | 0.90 | 0.68 | 0.89 |
| 35 | 3.11 | Cl 91% | 1.40 | 1.12 | 1.00 | 1.17 |
| 36 | 3.16 | Cl 91% | 1.26 | 1.20 | 1.02 | 1.16 |
| 37 | 3.19 | Cl 86% | 0.95 | 0.97 | 0.67 | 0.86 |
| 38 | 3.22 | Cl 91% | 1.23 | 1.21 | 1.10 | 1.18 |
| 39 | 3.29 | Cl 77% | 1.06 | 1.22 | 0.91 | 1.06 |
| 40 | 3.38 | Cl 86% | 1.37 | 1.13 | 0.87 | 1.12 |
| 41 | 3.41 | Cl 80% | 1.52 | 1.20 | 0.92 | 1.21 |
| 42 | 3.43 | Cl 86% | 1.26 | 1.29 | 0.87 | 1.14 |
| 43 | 3.46 | Cl 89% | 1.15 | 1.14 | 0.95 | 1.08 |
| 44 | 3.52 | Cl 87% | 1.52 | 1.09 | 0.83 | 1.14 |
| 45 | 3.60 | Cl 86% | 1.22 | 1.11 | 0.90 | 1.08 |
| 46 | 3.62 | Cl 84% | 1.12 | 0.93 | 0.66 | 0.90 |
| 47 | 3.65 | Cl 83% | 1.22 | 1.03 | 0.81 | 1.02 |
| 48 | 3.70 | Cl 90% | 1.15 | 0.98 | 0.66 | 0.93 |
| 49 | 3.76 | Cl 82% | 0.75 | 1.23 | 0.71 | 0.90 |
| 50 | 3.82 | Cl 87% | 1.33 | 1.35 | 0.80 | 1.16 |
| 51 | 3.89 | Cl 76% | 0.94 | 0.89 | 0.65 | 0.83 |
| 52 | 3.90 | Cl 78% | 0.99 | 0.97 | 0.64 | 0.87 |
| 53 | 3.95 | Cl 80% | 1.01 | 0.97 | 0.74 | 0.91 |
| 54 | 4.04 | Cl 88% | 1.27 | 1.02 | 0.73 | 1.00 |
| 55 | 4.08 | Cl 91% | 1.14 | 1.11 | 0.68 | 0.98 |
| 56 | 4.17 | Cl 91% | 1.10 | 1.10 | 0.65 | 0.95 |
| 57 | 4.23 | Cl 78% | 1.05 | 0.91 | 0.67 | 0.88 |
| 58 | 4.29 | Cl 94% | 1.19 | 1.43 | 0.92 | 1.18 |
| 59 | 4.35 | Cl 85% | 0.91 | 1.03 | 0.57 | 0.84 |
| 60 | 4.38 | Cl 90% | 1.18 | 1.02 | 0.79 | 1.00 |
| 61 | 4.50 | Cl 91% | 1.16 | 1.11 | 0.70 | 0.99 |
| 62 | 4.53 | Cl 87% | 1.29 | 1.21 | 0.74 | 1.08 |
| 63 | 4.56 | Cl 91% | 1.28 | 1.09 | 0.68 | 1.02 |
| 64 | 4.68 | Cl 89% | 1.22 | 0.88 | 0.67 | 0.92 |
| 65 | 4.77 | Cl 89% | 1.26 | 1.09 | 0.70 | 1.02 |
| 66 | 4.84 | Cl 95% | 1.32 | 1.20 | 0.76 | 1.09 |
| 67 | 4.94 | Cl 83% | 0.86 | 0.68 | 0.50 | 0.68 |
| 68 | 4.97 | Cl 85% | 0.92 | 0.81 | 0.56 | 0.76 |
| 69 | 5.09 | Cl 81% | 0.91 | 0.63 | 0.43 | 0.66 |
| 70 | 5.11 | Cl 93% | 1.25 | 1.11 | 0.66 | 1.01 |
| 71 | 5.15 | Cl 87% | 0.92 | 0.89 | 0.59 | 0.80 |
| 72 | 5.31 | Cl 87% | 0.95 | 0.81 | 0.48 | 0.75 |
| 73 | 5.40 | Cl 87% | 0.89 | 0.66 | 0.63 | 0.73 |
| 74 | 5.45 | Cl 86% | 0.73 | 0.75 | 0.52 | 0.67 |
| 75 | 5.50 | Cl 89% | 0.63 | 0.72 | 0.52 | 0.62 |
| 76 | 5.52 | Cl 85% | 0.90 | 0.62 | 0.39 | 0.64 |
| 77 | 5.58 | Cl 87% | 0.80 | 0.64 | 0.43 | 0.62 |
| 78 | 5.60 | Cl 88% | 0.88 | 0.79 | 0.47 | 0.71 |
| 79 | 5.67 | Cl 91% | 0.91 | 0.83 | 0.59 | 0.78 |
| 80 | 5.72 | Cl 88% | 0.76 | 0.82 | 0.50 | 0.69 |
| 81 | 5.75 | Cl 90% | 1.04 | 0.64 | 0.38 | 0.69 |
| 82 | 5.79 | Cl 89% | 0.76 | 0.64 | 0.40 | 0.60 |
| 83 | 5.85 | Cl 90% | 0.94 | 0.79 | 0.53 | 0.75 |
| 84 | 5.89 | Cl 94% | 0.82 | 0.81 | 0.54 | 0.73 |
| 85 | 5.93 | Cl 94% | 0.87 | 0.74 | 0.63 | 0.75 |
| 86 | 5.98 | Cl 93% | 0.82 | 0.76 | 0.55 | 0.71 |
| 87 | 6.03 | Cl 90% | 0.91 | 0.69 | 0.55 | 0.72 |
| 88 | 6.04 | Cl 90% | 0.88 | 0.76 | 0.40 | 0.68 |
| 89 | 6.14 | Cl 90% | 1.00 | 0.74 | 0.42 | 0.72 |
| 90 | 6.19 | Cl 89% | 0.80 | 0.69 | 0.38 | 0.62 |
| 91 | 6.23 | Cl 88% | 0.79 | 0.62 | 0.48 | 0.63 |
| 92 | 6.30 | Cl 88% | 0.89 | 0.69 | 0.41 | 0.66 |
| 93 | 6.38 | Cl 85% | 0.85 | 0.57 | 0.34 | 0.59 |
| 94 | 6.41 | Cl 86% | 0.85 | 0.52 | 0.36 | 0.58 |
| 95 | 6.45 | Cl 85% | 0.89 | 0.56 | 0.38 | 0.61 |
| 96 | 6.55 | Cl 84% | 0.46 | 0.65 | 0.36 | 0.49 |
| 97 | 6.63 | Cl 82% | 0.71 | 0.43 | 0.29 | 0.48 |
| 98 | 6.69 | Cl 90% | 0.97 | 0.60 | 0.34 | 0.63 |
| 99 | 6.71 | Cl 84% | 0.92 | 0.64 | 0.40 | 0.65 |
| 100 | 6.77 | Cl 87% | 0.74 | 0.54 | 0.31 | 0.53 |
| 101 | 6.83 | Cl 92% | 0.74 | 0.72 | 0.40 | 0.62 |
| 102 | 7.00 | Cl 89% | 0.75 | 0.50 | 0.28 | 0.51 |
| 103 | 7.00 | Cl 90% | 0.75 | 0.50 | 0.28 | 0.51 |
| 104 | 7.09 | Cl 87% | 0.45 | 0.62 | 0.60 | 0.56 |
| 105 | 7.12 | Cl 91% | 0.92 | 0.79 | 0.57 | 0.76 |
| 106 | 7.21 | Cl 93% | 0.85 | 0.53 | 0.30 | 0.56 |
| 107 | 7.22 | Cl 84% | 0.68 | 0.55 | 0.35 | 0.53 |
| 108 | 7.27 | Cl 91% | 0.64 | 0.53 | 0.35 | 0.51 |
| 109 | 7.33 | Cl 93% | 0.49 | 0.57 | 0.32 | 0.46 |
| 110 | 7.41 | Cl 93% | 0.58 | 0.52 | 0.24 | 0.45 |
| 111 | 7.46 | Cl 94% | 0.65 | 0.37 | 0.28 | 0.43 |
| 112 | 7.51 | Cl 94% | 0.79 | 0.63 | 0.39 | 0.60 |
| 113 | 7.53 | Cl 95% | 0.45 | 0.55 | 0.34 | 0.45 |
| 114 | 7.61 | Cl 94% | 0.56 | 0.48 | 0.26 | 0.43 |
| 115 | 7.63 | Cl 94% | 0.57 | 0.49 | 0.24 | 0.43 |
| 116 | 7.72 | Cl 93% | 0.59 | 0.43 | 0.22 | 0.41 |
| 117 | 7.81 | Cl 96% | 0.80 | 0.52 | 0.34 | 0.55 |
| 118 | 7.85 | Cl 94% | 0.43 | 0.57 | 0.39 | 0.47 |
| 119 | 7.89 | Cl 96% | 0.87 | 0.46 | 0.30 | 0.54 |
| 120 | 7.99 | Cl 96% | 0.76 | 0.46 | 0.29 | 0.50 |
| 121 | 8.05 | Cl 93% | 0.74 | 0.33 | 0.26 | 0.44 |
| 122 | 8.17 | Cl 93% | 0.62 | 0.31 | 0.22 | 0.38 |
| 123 | 8.21 | Cl 94% | 0.57 | 0.29 | 0.19 | 0.35 |
| 124 | 8.25 | Cl 93% | 0.44 | 0.45 | 0.36 | 0.41 |
| 125 | 8.34 | Cl 98% | 0.62 | 0.37 | 0.34 | 0.44 |
| 126 | 8.38 | Cl 98% | 0.50 | 0.45 | 0.37 | 0.44 |
| 127 | 8.40 | Cl 90% | 0.50 | 0.37 | 0.29 | 0.39 |
| 128 | 8.43 | Cl 98% | 0.51 | 0.51 | 0.40 | 0.47 |
| 129 | 8.91 | Cl 92% | 0.50 | 0.21 | 0.18 | 0.30 |
| 130 | 8.96 | Cl 93% | 0.53 | 0.24 | 0.18 | 0.32 |
| 131 | 9.05 | Cl 89% | 0.26 | 0.29 | 0.29 | 0.28 |
| 132 | 9.09 | Cl 95% | 0.37 | 0.32 | 0.22 | 0.30 |
| 133 | 9.10 | Cl 96% | 0.22 | 0.32 | 0.28 | 0.27 |
| 134 | 9.13 | Cl 96% | 0.34 | 0.34 | 0.28 | 0.32 |
| 135 | 9.14 | Cl 95% | 0.30 | 0.33 | 0.29 | 0.30 |
| 136 | 9.17 | Cl 96% | 0.25 | 0.37 | 0.26 | 0.29 |
| 137 | 9.28 | Cl 69% | 0.64 | 0.63 | 0.34 | 0.53 |
| 138 | 9.31 | Cl 92% | 0.36 | 0.42 | 0.22 | 0.33 |
| 139 | 9.36 | Cl 77% | 0.59 | 0.55 | 0.30 | 0.48 |
| 140 | 9.48 | Cl 52% | 0.76 | 0.87 | 0.44 | 0.69 |
| 141 | 9.56 | Cl 52% | 0.65 | 0.93 | 0.51 | 0.70 |
| 142 | 9.61 | Cl 52% | 0.78 | 0.91 | 0.48 | 0.72 |
| 143 | 9.71 | Al 50% | 0.67 | 0.91 | 0.41 | 0.66 |
| 144 | 9.71 | Al 53% | 0.67 | 0.91 | 0.41 | 0.66 |
| 145 | 9.77 | Al 52% | 0.62 | 0.84 | 0.42 | 0.63 |
| 146 | 10.00 | Al 55% | 0.30 | 0.73 | 0.43 | 0.49 |
| 147 | 10.16 | Al 58% | 1.19 | 0.22 | 0.02 | 0.48 |
| 148 | 10.24 | Al 59% | 1.12 | 0.21 | 0.02 | 0.45 |
| 149 | 10.67 | Al 63% | 0.73 | 0.39 | 0.29 | 0.47 |
| 150 | 10.72 | Al 67% | 0.06 | 0.44 | 0.28 | 0.26 |
| 151 | 10.82 | Al 63% | 0.73 | 0.41 | 0.27 | 0.47 |
| 152 | 10.99 | Al 69% | 0.19 | 0.52 | 0.41 | 0.37 |
| 153 | 11.02 | Al 64% | 0.81 | 0.50 | 0.23 | 0.51 |
| 154 | 11.18 | Al 67% | 0.50 | 0.39 | 0.23 | 0.38 |
| 155 | 11.47 | Al 68% | 0.50 | 0.44 | 0.27 | 0.41 |
| 156 | 11.57 | Al 71% | 0.57 | 0.50 | 0.23 | 0.43 |
| 157 | 11.74 | Al 72% | 0.46 | 0.50 | 0.36 | 0.44 |
| 158 | 11.91 | Al 73% | 0.33 | 0.50 | 0.26 | 0.36 |
| 159 | 12.00 | Al 73% | 0.47 | 0.40 | 0.21 | 0.36 |
| 160 | 12.17 | Al 72% | 0.57 | 0.34 | 0.24 | 0.38 |
| 161 | 12.32 | Al 75% | 0.54 | 0.43 | 0.23 | 0.40 |
| 162 | 12.54 | Al 75% | 0.68 | 0.29 | 0.11 | 0.36 |
| 163 | 12.59 | Al 76% | 0.47 | 0.46 | 0.23 | 0.39 |
| 164 | 12.67 | Al 76% | 0.44 | 0.50 | 0.26 | 0.40 |
| 165 | 12.78 | Al 78% | 0.50 | 0.53 | 0.23 | 0.42 |
| 166 | 12.98 | Al 77% | 0.49 | 0.42 | 0.21 | 0.37 |
| 167 | 13.14 | Al 76% | 0.49 | 0.43 | 0.23 | 0.38 |
| 168 | 13.24 | Al 76% | 0.53 | 0.41 | 0.25 | 0.39 |

Over the whole mesh, with the branches numbered by frequency at each wave vector:

| Branch | Range (THz) | Mean γ | Its standard deviation | Heat capacity at 300 K (k) | Mostly |
| --- | --- | --- | --- | --- | --- |
| 1 | 0.08 to 0.68 | 1.80 | 0.84 | 0.990 | Cl 48% |
| 2 | 0.25 to 0.75 | 1.15 | 0.84 | 0.999 | Cl 51% |
| 3 | 0.38 to 0.83 | 1.26 | 0.70 | 0.999 | Cl 48% |
| 4 | 0.70 to 0.87 | 1.27 | 0.45 | 0.999 | Bi 48% |
| 5 | 0.80 to 0.97 | 1.25 | 0.39 | 0.998 | Bi 50% |
| 6 | 0.86 to 1.01 | 1.19 | 0.30 | 0.998 | Bi 53% |
| 7 | 0.95 to 1.07 | 1.09 | 0.26 | 0.998 | Bi 48% |
| 8 | 1.01 to 1.15 | 1.25 | 0.26 | 0.998 | Cl 50% |
| 9 | 1.09 to 1.22 | 1.28 | 0.32 | 0.997 | Cl 58% |
| 10 | 1.16 to 1.34 | 1.34 | 0.32 | 0.997 | Cl 58% |
| 11 | 1.24 to 1.40 | 1.34 | 0.38 | 0.996 | Cl 62% |
| 12 | 1.32 to 1.54 | 1.34 | 0.35 | 0.996 | Cl 63% |
| 13 | 1.39 to 1.59 | 1.46 | 0.43 | 0.995 | Cl 66% |
| 14 | 1.50 to 1.67 | 1.35 | 0.50 | 0.995 | Cl 65% |
| 15 | 1.57 to 1.74 | 1.27 | 0.48 | 0.994 | Cl 63% |
| 16 | 1.67 to 1.82 | 1.08 | 0.27 | 0.993 | Cl 66% |
| 17 | 1.77 to 1.86 | 1.08 | 0.21 | 0.993 | Cl 71% |
| 18 | 1.83 to 1.97 | 1.07 | 0.20 | 0.992 | Cl 71% |
| 19 | 1.90 to 2.06 | 0.98 | 0.27 | 0.992 | Cl 70% |
| 20 | 2.02 to 2.14 | 0.78 | 0.21 | 0.991 | Cl 65% |
| 21 | 2.08 to 2.29 | 0.77 | 0.15 | 0.990 | Cl 65% |
| 22 | 2.15 to 2.35 | 0.88 | 0.19 | 0.989 | Cl 76% |
| 23 | 2.27 to 2.42 | 1.03 | 0.24 | 0.988 | Cl 78% |
| 24 | 2.35 to 2.48 | 1.05 | 0.20 | 0.988 | Cl 81% |
| 25 | 2.42 to 2.53 | 0.89 | 0.09 | 0.987 | Cl 79% |
| 26 | 2.53 to 2.61 | 0.91 | 0.07 | 0.986 | Cl 83% |
| 27 | 2.59 to 2.68 | 1.01 | 0.14 | 0.985 | Cl 79% |
| 28 | 2.66 to 2.79 | 0.94 | 0.10 | 0.984 | Cl 76% |
| 29 | 2.73 to 2.84 | 0.96 | 0.10 | 0.984 | Cl 78% |
| 30 | 2.81 to 2.93 | 1.05 | 0.12 | 0.983 | Cl 82% |
| 31 | 2.90 to 2.97 | 1.08 | 0.09 | 0.982 | Cl 87% |
| 32 | 2.96 to 3.03 | 1.05 | 0.10 | 0.981 | Cl 88% |
| 33 | 2.99 to 3.08 | 1.06 | 0.09 | 0.981 | Cl 86% |
| 34 | 3.04 to 3.12 | 1.07 | 0.09 | 0.980 | Cl 86% |
| 35 | 3.07 to 3.16 | 1.07 | 0.08 | 0.980 | Cl 86% |
| 36 | 3.13 to 3.20 | 1.07 | 0.08 | 0.979 | Cl 87% |
| 37 | 3.16 to 3.23 | 1.04 | 0.08 | 0.979 | Cl 87% |
| 38 | 3.20 to 3.27 | 1.08 | 0.06 | 0.978 | Cl 89% |
| 39 | 3.23 to 3.31 | 0.99 | 0.06 | 0.977 | Cl 86% |
| 40 | 3.30 to 3.38 | 1.06 | 0.09 | 0.977 | Cl 85% |
| 41 | 3.35 to 3.41 | 1.11 | 0.08 | 0.976 | Cl 84% |
| 42 | 3.40 to 3.46 | 1.14 | 0.09 | 0.975 | Cl 84% |
| 43 | 3.44 to 3.52 | 1.08 | 0.07 | 0.975 | Cl 85% |
| 44 | 3.52 to 3.59 | 1.06 | 0.06 | 0.973 | Cl 86% |
| 45 | 3.57 to 3.64 | 1.02 | 0.05 | 0.973 | Cl 85% |
| 46 | 3.60 to 3.70 | 0.98 | 0.05 | 0.972 | Cl 84% |
| 47 | 3.66 to 3.76 | 0.96 | 0.05 | 0.971 | Cl 84% |
| 48 | 3.70 to 3.81 | 0.98 | 0.05 | 0.970 | Cl 86% |
| 49 | 3.76 to 3.85 | 0.97 | 0.06 | 0.970 | Cl 85% |
| 50 | 3.78 to 3.91 | 1.00 | 0.08 | 0.969 | Cl 85% |
| 51 | 3.84 to 3.97 | 0.88 | 0.05 | 0.968 | Cl 82% |
| 52 | 3.87 to 3.98 | 0.90 | 0.05 | 0.968 | Cl 82% |
| 53 | 3.95 to 4.05 | 0.85 | 0.03 | 0.967 | Cl 79% |
| 54 | 4.04 to 4.16 | 0.94 | 0.04 | 0.965 | Cl 87% |
| 55 | 4.08 to 4.21 | 0.93 | 0.06 | 0.964 | Cl 88% |
| 56 | 4.17 to 4.25 | 0.92 | 0.05 | 0.963 | Cl 86% |
| 57 | 4.22 to 4.31 | 0.92 | 0.05 | 0.962 | Cl 85% |
| 58 | 4.27 to 4.33 | 1.02 | 0.09 | 0.961 | Cl 90% |
| 59 | 4.33 to 4.39 | 0.95 | 0.07 | 0.960 | Cl 87% |
| 60 | 4.36 to 4.46 | 0.99 | 0.09 | 0.960 | Cl 89% |
| 61 | 4.41 to 4.51 | 0.93 | 0.06 | 0.959 | Cl 89% |
| 62 | 4.50 to 4.56 | 1.03 | 0.05 | 0.957 | Cl 89% |
| 63 | 4.56 to 4.61 | 1.01 | 0.04 | 0.956 | Cl 89% |
| 64 | 4.61 to 4.73 | 1.01 | 0.06 | 0.955 | Cl 89% |
| 65 | 4.70 to 4.81 | 1.04 | 0.03 | 0.953 | Cl 90% |
| 66 | 4.76 to 4.88 | 1.04 | 0.03 | 0.952 | Cl 91% |
| 67 | 4.79 to 4.94 | 0.88 | 0.09 | 0.951 | Cl 87% |
| 68 | 4.89 to 5.02 | 0.88 | 0.08 | 0.949 | Cl 87% |
| 69 | 4.97 to 5.11 | 0.81 | 0.09 | 0.947 | Cl 86% |
| 70 | 5.08 to 5.23 | 0.77 | 0.08 | 0.946 | Cl 86% |
| 71 | 5.14 to 5.27 | 0.74 | 0.06 | 0.944 | Cl 85% |
| 72 | 5.23 to 5.35 | 0.73 | 0.07 | 0.942 | Cl 86% |
| 73 | 5.29 to 5.42 | 0.73 | 0.05 | 0.941 | Cl 86% |
| 74 | 5.36 to 5.47 | 0.71 | 0.04 | 0.940 | Cl 87% |
| 75 | 5.42 to 5.53 | 0.68 | 0.03 | 0.939 | Cl 86% |
| 76 | 5.45 to 5.57 | 0.67 | 0.04 | 0.938 | Cl 86% |
| 77 | 5.53 to 5.61 | 0.63 | 0.04 | 0.937 | Cl 88% |
| 78 | 5.58 to 5.65 | 0.65 | 0.04 | 0.935 | Cl 88% |
| 79 | 5.64 to 5.70 | 0.68 | 0.03 | 0.934 | Cl 90% |
| 80 | 5.68 to 5.74 | 0.69 | 0.05 | 0.933 | Cl 90% |
| 81 | 5.71 to 5.81 | 0.68 | 0.04 | 0.932 | Cl 90% |
| 82 | 5.77 to 5.86 | 0.70 | 0.04 | 0.931 | Cl 92% |
| 83 | 5.81 to 5.89 | 0.68 | 0.04 | 0.930 | Cl 92% |
| 84 | 5.85 to 5.92 | 0.67 | 0.03 | 0.929 | Cl 91% |
| 85 | 5.90 to 5.96 | 0.66 | 0.05 | 0.928 | Cl 90% |
| 86 | 5.94 to 5.99 | 0.67 | 0.03 | 0.927 | Cl 92% |
| 87 | 5.97 to 6.05 | 0.70 | 0.04 | 0.926 | Cl 92% |
| 88 | 6.00 to 6.12 | 0.66 | 0.04 | 0.925 | Cl 89% |
| 89 | 6.12 to 6.17 | 0.64 | 0.04 | 0.923 | Cl 88% |
| 90 | 6.15 to 6.22 | 0.63 | 0.03 | 0.922 | Cl 88% |
| 91 | 6.22 to 6.36 | 0.61 | 0.05 | 0.920 | Cl 85% |
| 92 | 6.27 to 6.41 | 0.60 | 0.04 | 0.919 | Cl 85% |
| 93 | 6.34 to 6.45 | 0.59 | 0.04 | 0.917 | Cl 87% |
| 94 | 6.39 to 6.53 | 0.57 | 0.03 | 0.915 | Cl 87% |
| 95 | 6.46 to 6.56 | 0.61 | 0.04 | 0.914 | Cl 87% |
| 96 | 6.54 to 6.64 | 0.55 | 0.04 | 0.912 | Cl 86% |
| 97 | 6.59 to 6.70 | 0.58 | 0.05 | 0.911 | Cl 87% |
| 98 | 6.68 to 6.76 | 0.58 | 0.04 | 0.909 | Cl 86% |
| 99 | 6.72 to 6.82 | 0.56 | 0.05 | 0.908 | Cl 86% |
| 100 | 6.78 to 6.91 | 0.57 | 0.05 | 0.906 | Cl 88% |
| 101 | 6.81 to 7.00 | 0.55 | 0.05 | 0.904 | Cl 88% |
| 102 | 6.93 to 7.05 | 0.54 | 0.04 | 0.902 | Cl 88% |
| 103 | 6.96 to 7.09 | 0.55 | 0.06 | 0.901 | Cl 89% |
| 104 | 7.04 to 7.15 | 0.58 | 0.05 | 0.899 | Cl 89% |
| 105 | 7.09 to 7.24 | 0.57 | 0.06 | 0.897 | Cl 91% |
| 106 | 7.18 to 7.28 | 0.55 | 0.04 | 0.896 | Cl 92% |
| 107 | 7.22 to 7.31 | 0.55 | 0.05 | 0.895 | Cl 93% |
| 108 | 7.25 to 7.34 | 0.54 | 0.04 | 0.894 | Cl 93% |
| 109 | 7.32 to 7.40 | 0.53 | 0.04 | 0.892 | Cl 94% |
| 110 | 7.38 to 7.46 | 0.51 | 0.05 | 0.890 | Cl 94% |
| 111 | 7.44 to 7.51 | 0.50 | 0.04 | 0.889 | Cl 94% |
| 112 | 7.49 to 7.55 | 0.51 | 0.04 | 0.888 | Cl 94% |
| 113 | 7.52 to 7.62 | 0.50 | 0.04 | 0.886 | Cl 94% |
| 114 | 7.59 to 7.68 | 0.51 | 0.04 | 0.885 | Cl 94% |
| 115 | 7.64 to 7.72 | 0.49 | 0.06 | 0.883 | Cl 94% |
| 116 | 7.71 to 7.79 | 0.48 | 0.04 | 0.881 | Cl 94% |
| 117 | 7.75 to 7.85 | 0.53 | 0.02 | 0.880 | Cl 95% |
| 118 | 7.83 to 7.87 | 0.48 | 0.03 | 0.878 | Cl 94% |
| 119 | 7.87 to 7.93 | 0.56 | 0.03 | 0.877 | Cl 96% |
| 120 | 7.97 to 8.03 | 0.50 | 0.02 | 0.874 | Cl 95% |
| 121 | 8.02 to 8.10 | 0.45 | 0.03 | 0.873 | Cl 92% |
| 122 | 8.14 to 8.19 | 0.34 | 0.02 | 0.869 | Cl 89% |
| 123 | 8.20 to 8.23 | 0.42 | 0.04 | 0.868 | Cl 96% |
| 124 | 8.24 to 8.26 | 0.42 | 0.03 | 0.867 | Cl 94% |
| 125 | 8.29 to 8.34 | 0.44 | 0.01 | 0.865 | Cl 98% |
| 126 | 8.34 to 8.39 | 0.39 | 0.03 | 0.863 | Cl 93% |
| 127 | 8.38 to 8.42 | 0.42 | 0.03 | 0.862 | Cl 95% |
| 128 | 8.41 to 8.45 | 0.43 | 0.02 | 0.861 | Cl 97% |
| 129 | 8.91 to 8.94 | 0.30 | 0.00 | 0.846 | Cl 92% |
| 130 | 8.95 to 9.00 | 0.32 | 0.01 | 0.845 | Cl 93% |
| 131 | 9.04 to 9.06 | 0.31 | 0.02 | 0.842 | Cl 91% |
| 132 | 9.07 to 9.10 | 0.26 | 0.02 | 0.841 | Cl 95% |
| 133 | 9.10 to 9.13 | 0.29 | 0.01 | 0.840 | Cl 95% |
| 134 | 9.12 to 9.15 | 0.31 | 0.02 | 0.840 | Cl 95% |
| 135 | 9.14 to 9.17 | 0.31 | 0.01 | 0.839 | Cl 95% |
| 136 | 9.16 to 9.19 | 0.30 | 0.01 | 0.838 | Cl 97% |
| 137 | 9.26 to 9.30 | 0.39 | 0.11 | 0.835 | Cl 85% |
| 138 | 9.30 to 9.34 | 0.33 | 0.03 | 0.834 | Cl 93% |
| 139 | 9.35 to 9.47 | 0.59 | 0.10 | 0.831 | Cl 65% |
| 140 | 9.48 to 9.53 | 0.71 | 0.02 | 0.828 | Cl 52% |
| 141 | 9.51 to 9.61 | 0.71 | 0.01 | 0.826 | Cl 51% |
| 142 | 9.58 to 9.66 | 0.70 | 0.01 | 0.824 | Cl 52% |
| 143 | 9.64 to 9.81 | 0.67 | 0.01 | 0.821 | Cl 50% |
| 144 | 9.68 to 9.89 | 0.64 | 0.03 | 0.819 | Al 50% |
| 145 | 9.78 to 10.04 | 0.58 | 0.02 | 0.815 | Al 52% |
| 146 | 9.95 to 10.12 | 0.50 | 0.02 | 0.811 | Al 56% |
| 147 | 10.17 to 10.43 | 0.46 | 0.02 | 0.802 | Al 59% |
| 148 | 10.27 to 10.68 | 0.41 | 0.05 | 0.796 | Al 62% |
| 149 | 10.66 to 10.77 | 0.37 | 0.07 | 0.788 | Al 64% |
| 150 | 10.72 to 10.87 | 0.41 | 0.06 | 0.785 | Al 65% |
| 151 | 10.83 to 11.01 | 0.42 | 0.06 | 0.780 | Al 66% |
| 152 | 10.95 to 11.12 | 0.45 | 0.03 | 0.777 | Al 66% |
| 153 | 11.02 to 11.28 | 0.41 | 0.04 | 0.772 | Al 68% |
| 154 | 11.17 to 11.46 | 0.41 | 0.04 | 0.767 | Al 68% |
| 155 | 11.37 to 11.63 | 0.41 | 0.02 | 0.760 | Al 70% |
| 156 | 11.58 to 11.77 | 0.41 | 0.01 | 0.754 | Al 71% |
| 157 | 11.71 to 11.91 | 0.41 | 0.02 | 0.750 | Al 71% |
| 158 | 11.89 to 12.00 | 0.36 | 0.01 | 0.744 | Al 73% |
| 159 | 11.97 to 12.15 | 0.37 | 0.02 | 0.740 | Al 73% |
| 160 | 12.11 to 12.28 | 0.38 | 0.02 | 0.736 | Al 73% |
| 161 | 12.22 to 12.43 | 0.38 | 0.02 | 0.730 | Al 75% |
| 162 | 12.32 to 12.61 | 0.38 | 0.02 | 0.725 | Al 75% |
| 163 | 12.53 to 12.72 | 0.40 | 0.02 | 0.721 | Al 76% |
| 164 | 12.62 to 12.79 | 0.41 | 0.01 | 0.716 | Al 77% |
| 165 | 12.75 to 12.93 | 0.40 | 0.01 | 0.712 | Al 78% |
| 166 | 12.89 to 13.09 | 0.41 | 0.02 | 0.707 | Al 77% |
| 167 | 13.01 to 13.44 | 0.38 | 0.02 | 0.699 | Al 76% |
| 168 | 13.23 to 13.79 | 0.38 | 0.01 | 0.687 | Al 75% |

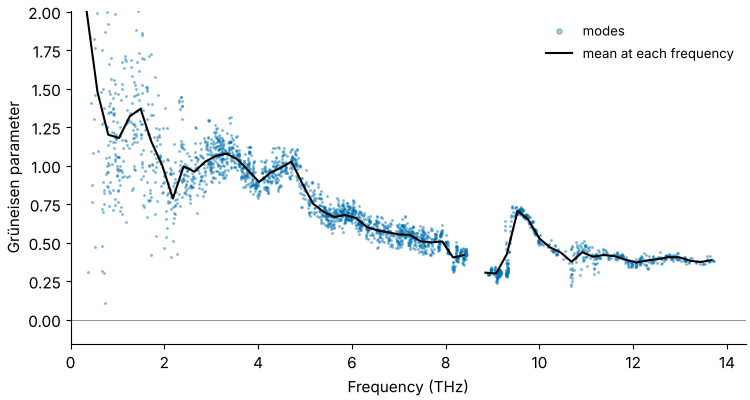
The volume Grüneisen parameters of 2,500 modes of ordering F2-22 picked at random from the mesh, of which 18 lie outside the plot. A positive one softens as the crystal swells. Modes with a negative one hold 0.0% of the heat capacity at 300 K.

#### Expansion to first order

Warming at a fixed cell builds up a thermal pressure, positive in compression, whose slope with temperature is Σ c·γᵢ/V over the modes, where c is a mode's heat capacity. Letting the cell yield turns that into α = S·Σ c·γ/V. At 300 K, Cv = 2.7211 k per atom and V = 24.538 Å³ per atom, so Cv/V = 1.5311 MPa/K.

| Direction | γ, weighted by heat capacity | Thermal pressure's slope (MPa/K) | α (10⁻⁶/K) |
| --- | --- | --- | --- |
| xx | 0.756 | 1.158 | 9.98 |
| yy | 0.803 | 1.229 | 25.06 |
| zz | 0.721 | 1.105 | 34.86 |
| yz | 0.085 | 0.130 | −27.10 |
| xz | −0.042 | −0.064 | −13.30 |
| xy | −0.071 | −0.108 | −7.35 |

The first three add up to a volume coefficient of 69.9×10⁻⁶/K, and the shears are engineering strains. The tensor's principal values are 5.2, 20.0, 44.7×10⁻⁶/K. Zero-point motion alone swells the static cell by 0.70% in volume. The heat capacity at constant pressure adds T·V·α·C·α, which is 0.0421 k per atom at 300 K.

| T (K) | γ = αBV/Cv | α along a (10⁻⁶/K) | along b | along c | α volume | Volume over the static one (%) | Cp (J/(K mol of atoms)) |
| --- | --- | --- | --- | --- | --- | --- | --- |
| 30 | 1.713 | −0.52 | 7.53 | 20.63 | 22.98 | 0.735 | 3.098 |
| 40 | 1.471 | 0.26 | 10.16 | 25.09 | 29.73 | 0.761 | 4.672 |
| 50 | 1.301 | 1.19 | 12.40 | 28.37 | 35.46 | 0.794 | 6.302 |
| 75 | 1.048 | 3.49 | 16.60 | 33.66 | 46.28 | 0.897 | 10.219 |
| 100 | 0.919 | 5.32 | 19.40 | 36.70 | 53.55 | 1.022 | 13.510 |
| 125 | 0.845 | 6.66 | 21.32 | 38.59 | 58.50 | 1.163 | 16.065 |
| 150 | 0.800 | 7.64 | 22.66 | 39.83 | 61.95 | 1.314 | 17.990 |
| 200 | 0.751 | 8.87 | 24.32 | 41.28 | 66.17 | 1.635 | 20.531 |
| 250 | 0.726 | 9.56 | 25.24 | 42.04 | 68.51 | 1.972 | 22.030 |
| 300 | 0.712 | 9.98 | 25.80 | 42.48 | 69.90 | 2.318 | 22.975 |
| 350 | 0.704 | 10.25 | 26.16 | 42.76 | 70.79 | 2.670 | 23.611 |
| 400 | 0.698 | 10.43 | 26.40 | 42.95 | 71.39 | 3.026 | 24.065 |
| 450 | 0.694 | 10.56 | 26.56 | 43.08 | 71.81 | 3.384 | 24.406 |
| 500 | 0.691 | 10.65 | 26.69 | 43.17 | 72.12 | 3.744 | 24.673 |
| 600 | 0.688 | 10.77 | 26.85 | 43.30 | 72.53 | 4.467 | 25.072 |
| 700 | 0.686 | 10.85 | 26.95 | 43.37 | 72.78 | 5.194 | 25.368 |

Under 30 K the mesh is too coarse for the few modes that count. By 800 K the strain from warming has passed 1.7% in the mean or 3% in one direction, and a theory of first order gives no value.

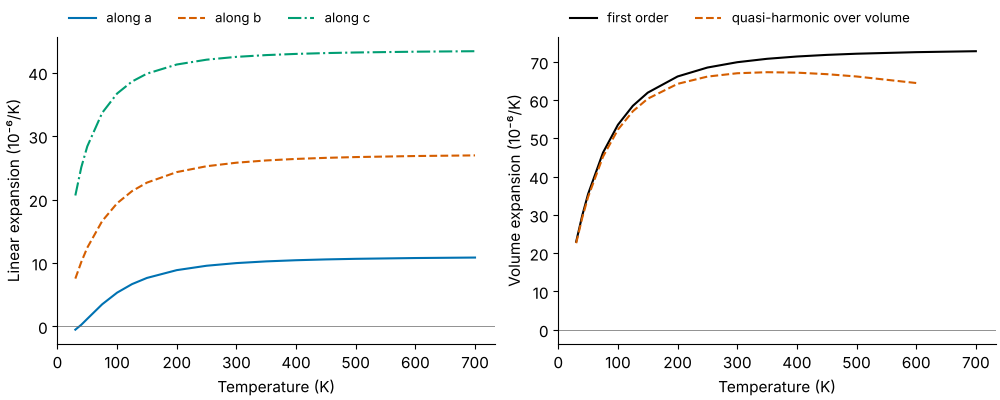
The coefficients of thermal expansion of ordering F2-22, along the conventional cell's axes to first order (left) and of its volume (right). The first-order curves end before the strain from warming passes 1.7% in the mean or 3% in one direction. The quasi-harmonic curve ends where its least free energy leaves the volumes in the fit, or at 1,000 K.

#### The quasi-harmonic approximation over volume

At each of these volumes the cell's shape and the atoms were relaxed in the static potential, and the phonons were calculated again. Energies are in meV per atom, the static one being measured from the static minimum.

| Change (%) | Volume (Å³/atom) | Static energy | Static pressure (GPa) | Lowest mode (THz) | Mean (THz) | Phonons' free energy at 0 K | 300 K | 600 K | 900 K | In the fit |
| --- | --- | --- | --- | --- | --- | --- | --- | --- | --- | --- |
| −3.5 | 23.679 | 1.68 | 0.670 | 0.10 | 6.255 | 38.81 | −10.35 | −134.27 | −297.45 | yes |
| −2.0 | 24.047 | 0.52 | 0.352 | 0.09 | 6.205 | 38.49 | −11.27 | −136.04 | −300.08 | yes |
| −1.0 | 24.292 | 0.12 | 0.166 | 0.08 | 6.174 | 38.30 | −11.87 | −137.19 | −301.79 | yes |
| 0.0 | 24.538 | 0.00 | 0.000 | 0.07 | 6.146 | 38.12 | −12.44 | −138.29 | −303.43 | yes |
| 1.0 | 24.783 | 0.11 | −0.147 | 0.07 | 6.120 | 37.96 | −12.98 | −139.31 | −304.96 | yes |
| 2.0 | 25.028 | 0.44 | −0.276 | 0.05 | 6.096 | 37.82 | −13.46 | −140.24 | −306.33 | yes |
| 3.5 | 25.397 | 1.27 | −0.439 | 0.05 | 6.066 | 37.63 | −14.16 | −141.60 | −308.37 | yes |
| 5.0 | 25.765 | 2.43 | −0.567 | 0.03 | 6.040 | 37.47 | −14.76 | −142.76 | −310.08 | yes |
| 7.0 | 26.255 | 4.37 | −0.694 | 0.04i | 6.012 | 37.30 | −15.51 | −144.22 | −312.26 | no |
| 9.5 | 26.869 | 7.23 | −0.787 | 0.15i | 5.989 | 37.15 | −16.26 | −145.67 | −314.41 | no |

Modes that are imaginary or under 0.1 THz are left out of the sums, and take their entropy with them. So the fit uses the longest run of volumes round the static one in which a real lowest mode keeps a third of its frequency, the share that is left out changes by under 0.05%, the cell relaxed, and the results lie on smooth curves.

The static energy is fitted by a third-order Birch–Murnaghan curve, which gives the calculated pressures within 0.01 GPa, and the phonons' free energy by a parabola, which misses it at 300 K by at most 0.013 meV per atom. Their sum F is least at the equilibrium volume. There B = V·∂²F/∂V², α = (∂s/∂V)/B with s the entropy, and Cp = Cv + T·V·B·α².

| T (K) | Volume (Å³/atom) | B (GPa) | α volume (10⁻⁶/K) | The same to first order | Cp (J/(K mol of atoms)) |
| --- | --- | --- | --- | --- | --- |
| 0 | 24.7071 | 15.4 | 0.0 | 0.0 | 0.000 |
| 50 | 24.7290 | 15.2 | 34.7 | 35.5 | 6.345 |
| 75 | 24.7540 | 15.1 | 45.2 | 46.3 | 10.266 |
| 100 | 24.7843 | 14.9 | 52.3 | 53.5 | 13.554 |
| 125 | 24.8182 | 14.8 | 57.1 | 58.5 | 16.104 |
| 150 | 24.8547 | 14.7 | 60.4 | 61.9 | 18.022 |
| 200 | 24.9329 | 14.4 | 64.2 | 66.2 | 20.542 |
| 250 | 25.0142 | 14.2 | 66.1 | 68.5 | 22.019 |
| 300 | 25.0977 | 14.0 | 67.0 | 69.9 | 22.939 |
| 350 | 25.1821 | 13.8 | 67.3 | 70.8 | 23.548 |
| 400 | 25.2671 | 13.6 | 67.2 | 71.4 | 23.972 |
| 450 | 25.3516 | 13.4 | 66.8 | 71.8 | 24.279 |
| 500 | 25.4361 | 13.3 | 66.2 | 72.1 | 24.510 |
| 600 | 25.6029 | 13.0 | 64.5 | 72.5 | 24.827 |

By 700 K the least free energy has left the volumes in the fit, and no value is given.

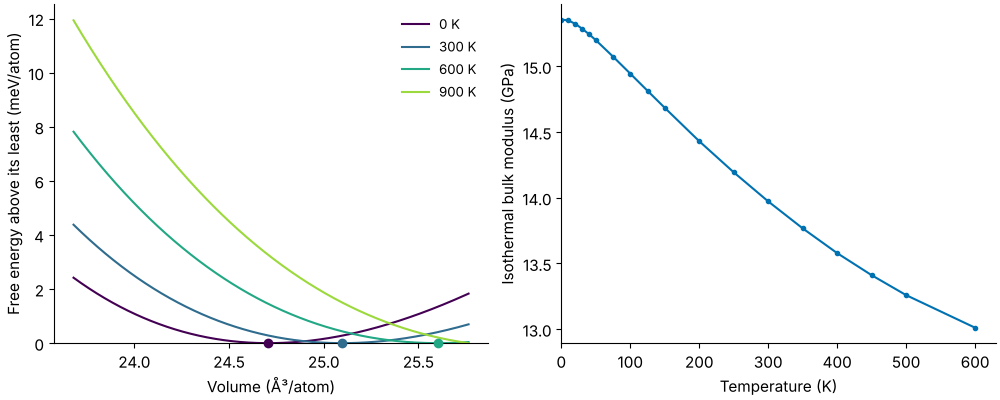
The fitted quasi-harmonic free energy of ordering F2-22 against volume, each curve measured from its own lowest value, with a dot on each minimum that lies inside the range (left). The bulk modulus is the curvature at the minimum (right).

#### Error bars

The first-order calculation was repeated with a supercell of 784 atoms, a mesh of 6×6×4 and strains of ±1.0%. Its lowest mode is 0.14 THz. At 300 K the two runs give the following.

| Run | α along a (10⁻⁶/K) | along b | along c | α volume | γ = αBV/Cv | Static B (GPa) | Cp (J/(K mol of atoms)) | Entropy (J/(K mol of atoms)) |
| --- | --- | --- | --- | --- | --- | --- | --- | --- |
| Main | 9.98 | 25.80 | 42.48 | 69.90 | 0.71 | 15.60 | 22.98 | 31.44 |
| Repeated | 10.27 | 24.69 | 44.66 | 71.14 | 0.73 | 15.64 | 22.99 | 31.46 |

The fit over volume was repeated without an outer volume.

| Fit | B (GPa) | α volume (10⁻⁶/K) |
| --- | --- | --- |
| All volumes | 13.97 | 67.02 |
| Without the smallest | 14.10 | 66.31 |
| Without the largest | 13.90 | 68.14 |

The potential was tested against r²SCAN+rVV10 in a cell of 56 atoms of ordering F2-22, at rest and with every atom moved at random by about 0.06 Å along each axis, one way and then the opposite way. The part of the forces that changes sign is harmonic, and the part that keeps its sign is anharmonic.

| Part | DFT's rms force (eV/Å) | The potential's over DFT's, by least squares | Rms miss |
| --- | --- | --- | --- |
| Harmonic | 0.5823 | 0.98 | 5% |
| Anharmonic | 0.1574 | 1.00 | 3% |

Scaling each set of constants to match DFT gives a further row. The expansion goes as the cubic constants over the square of the harmonic ones, γ as their plain ratio, B as the harmonic ones, and the entropy as −1.5R times their logarithm.

| Value | Source | Arithmetic | Change |
| --- | --- | --- | --- |
| Volume expansion, first order (10⁻⁶/K) | supercell, mesh and strain | 71.14 − 69.90 | 1.24 |
| Volume expansion, first order (10⁻⁶/K) | the two theories | 67.02 − 69.90 | −2.88 |
| Volume expansion, first order (10⁻⁶/K) | the potential against DFT | 69.90 × (0.98²/1.00 − 1) | −2.77 |
| Volume expansion, quasi-harmonic over volume (10⁻⁶/K) | the two theories | 69.90 − 67.02 | 2.88 |
| Volume expansion, quasi-harmonic over volume (10⁻⁶/K) | the fit's range | 68.14 − 67.02 | 1.12 |
| Volume expansion, quasi-harmonic over volume (10⁻⁶/K) | the potential against DFT | 67.02 × (0.98²/1.00 − 1) | −2.65 |
| Grüneisen parameter, αBV/Cv | supercell, mesh and strain | 0.73 − 0.71 | 0.02 |
| Grüneisen parameter, αBV/Cv | the two theories | −2.88 × 0.0102, which is BV/Cv in 10⁶ K | −0.03 |
| Grüneisen parameter, αBV/Cv | the potential against DFT | 0.71 × (0.98/1.00 − 1) | −0.01 |
| Cp (J/(K mol of atoms)) | supercell, mesh and strain | 22.99 − 22.98 | 0.01 |
| Cp (J/(K mol of atoms)) | the expansion's bar | 2 × 4.18/69.90 × 0.35, which is Cp − Cv | 0.04 |
| Vibrational entropy (J/(K mol of atoms)) | supercell, mesh and strain | 31.46 − 31.44 | 0.02 |
| Vibrational entropy (J/(K mol of atoms)) | the potential against DFT | 1.5R × ln 0.98 | −0.25 |
| Static bulk modulus (GPa) | supercell, mesh and strain | 15.64 − 15.60 | 0.04 |
| Static bulk modulus (GPa) | the potential against DFT | 15.60 × (1/0.98 − 1) | 0.32 |
| Bulk modulus, quasi-harmonic over volume (GPa) | the fit's range | 14.10 − 13.97 | 0.13 |
| Bulk modulus, quasi-harmonic over volume (GPa) | the potential against DFT | 13.97 × (1/0.98 − 1) | 0.29 |

A value's bar is the root of the sum of the squares of its changes, and at least one in the last place that is printed.

### Ordering F2-1

The ordering (P-1, 56 atoms) was taken from DFT and relaxed again in the learned potential, since phonons need a structure at rest in the forces that are used. Its volume went from 24.753 to 24.605 Å³ per atom, a change of −0.6%, and the furthest that an atom moved within the cell was 0.388 Å. The conventional cell is then a = 10.388, b = 10.661 and c = 12.965 Å, with α = 98.5°, β = 97.6° and γ = 100.4°.

The force constants come from moving each of the 56 atoms of the primitive cell by ±0.02 Å along three axes, in a supercell of 1792 atoms whose shortest repeat is 36.5 Å. On a mesh of 8×8×6 wave vectors, which avoids Γ, the frequencies reach 14.54 THz and average 6.20 THz. As interpolated, the lowest is imaginary, at 0.08i THz, and the 0.01% of the modes that are imaginary or under 0.1 THz are left out of every sum.

The softest interpolated modes were calculated again in supercells that hold their wave vectors, which are given in the conventional cell's reciprocal axes.

| q | Atoms in the supercell | Lowest mode as interpolated (THz) | Calculated directly (THz) |
| --- | --- | --- | --- |
| (−1/20, 1/5, −2/5) | 1120 | 0.14i | 0.26 |
| (0, 1/6, −1/3) | 336 | 0.10i | 0.20 |

The mesh's modes are spread as follows, per atom of the crystal. Each mode is divided among the elements by their shares of its kinetic energy.

| Frequency (THz) | All | Al | Cl | Bi |
| --- | --- | --- | --- | --- |
| 0.00 to 0.48 | 0.0111 | 0.0011 | 0.0063 | 0.0037 |
| 0.48 to 0.97 | 0.0893 | 0.0043 | 0.0413 | 0.0436 |
| 0.97 to 1.45 | 0.1047 | 0.0067 | 0.0515 | 0.0465 |
| 1.45 to 1.94 | 0.1347 | 0.0111 | 0.0979 | 0.0257 |
| 1.94 to 2.42 | 0.1090 | 0.0079 | 0.0789 | 0.0222 |
| 2.42 to 2.91 | 0.1036 | 0.0068 | 0.0781 | 0.0187 |
| 2.91 to 3.39 | 0.1337 | 0.0097 | 0.1140 | 0.0100 |
| 3.39 to 3.88 | 0.1835 | 0.0141 | 0.1599 | 0.0096 |
| 3.88 to 4.36 | 0.1511 | 0.0150 | 0.1325 | 0.0036 |
| 4.36 to 4.85 | 0.1727 | 0.0151 | 0.1544 | 0.0033 |
| 4.85 to 5.33 | 0.0907 | 0.0092 | 0.0794 | 0.0021 |
| 5.33 to 5.82 | 0.1609 | 0.0166 | 0.1412 | 0.0031 |
| 5.82 to 6.30 | 0.2055 | 0.0164 | 0.1856 | 0.0035 |
| 6.30 to 6.78 | 0.1052 | 0.0125 | 0.0896 | 0.0031 |
| 6.78 to 7.27 | 0.1426 | 0.0149 | 0.1251 | 0.0026 |
| 7.27 to 7.75 | 0.1570 | 0.0078 | 0.1453 | 0.0039 |
| 7.75 to 8.24 | 0.1300 | 0.0094 | 0.1187 | 0.0020 |
| 8.24 to 8.72 | 0.1002 | 0.0040 | 0.0921 | 0.0041 |
| 8.72 to 9.21 | 0.0804 | 0.0113 | 0.0686 | 0.0004 |
| 9.21 to 9.69 | 0.1593 | 0.0239 | 0.1352 | 0.0003 |
| 9.69 to 10.18 | 0.0542 | 0.0272 | 0.0265 | 0.0005 |
| 10.18 to 10.66 | 0.0632 | 0.0361 | 0.0268 | 0.0003 |
| 10.66 to 11.15 | 0.0522 | 0.0329 | 0.0190 | 0.0003 |
| 11.15 to 11.63 | 0.0579 | 0.0379 | 0.0195 | 0.0005 |
| 11.63 to 12.12 | 0.0408 | 0.0283 | 0.0124 | 0.0002 |
| 12.12 to 12.60 | 0.0687 | 0.0507 | 0.0180 | 0.0001 |
| 12.60 to 13.08 | 0.0773 | 0.0588 | 0.0184 | 0.0001 |
| 13.08 to 13.57 | 0.0434 | 0.0335 | 0.0098 | 0.0001 |
| 13.57 to 14.05 | 0.0092 | 0.0070 | 0.0022 | 0.0000 |
| 14.05 to 14.54 | 0.0075 | 0.0057 | 0.0018 | 0.0000 |

#### Heat capacity and entropy

With x = hν/kT, a mode adds k·x²eˣ/(eˣ − 1)² to the heat capacity, k[x/(eˣ − 1) − ln(1 − e⁻ˣ)] to the entropy, and hν/2 + kT ln(1 − e⁻ˣ) to the free energy. These are averaged over the mesh, and given per atom. The mean square frequency is 49.73 THz², which corresponds to a Debye temperature of (h/k)·√(5⟨ν²⟩/3) = 437 K.

| T (K) | Free energy (meV) | Energy (meV) | Entropy (k) | Cv (k) | Cv (J/(g K)) |
| --- | --- | --- | --- | --- | --- |
| 0 | 38.45 | 38.45 | 0.0000 | 0.0000 | 0.0000 |
| 30 | 38.26 | 38.82 | 0.2160 | 0.3750 | 0.0673 |
| 40 | 38.02 | 39.22 | 0.3492 | 0.5617 | 0.1008 |
| 50 | 37.65 | 39.79 | 0.4953 | 0.7551 | 0.1355 |
| 75 | 36.17 | 41.93 | 0.8911 | 1.2194 | 0.2188 |
| 100 | 33.81 | 44.99 | 1.2973 | 1.6086 | 0.2887 |
| 125 | 30.59 | 48.79 | 1.6902 | 1.9104 | 0.3428 |
| 150 | 26.54 | 53.17 | 2.0596 | 2.1375 | 0.3836 |
| 200 | 16.21 | 63.08 | 2.7194 | 2.4357 | 0.4371 |
| 250 | 3.25 | 73.98 | 3.2831 | 2.6090 | 0.4682 |
| 300 | −11.97 | 85.47 | 3.7690 | 2.7157 | 0.4873 |
| 350 | −29.14 | 97.33 | 4.1932 | 2.7849 | 0.4998 |
| 400 | −48.03 | 109.43 | 4.5683 | 2.8321 | 0.5082 |
| 450 | −68.45 | 121.71 | 4.9039 | 2.8655 | 0.5142 |
| 500 | −90.25 | 134.11 | 5.2072 | 2.8899 | 0.5186 |
| 600 | −137.47 | 159.17 | 5.7372 | 2.9225 | 0.5244 |
| 700 | −188.90 | 184.45 | 6.1893 | 2.9425 | 0.5280 |
| 800 | −243.97 | 209.86 | 6.5832 | 2.9557 | 0.5304 |
| 900 | −302.23 | 235.38 | 6.9319 | 2.9648 | 0.5320 |
| 1000 | −363.34 | 260.95 | 7.2446 | 2.9714 | 0.5332 |

#### Stiffness

The cell was strained by ±0.6% in each of the six Voigt directions, with shears as engineering strains, and its atoms were relaxed each time. x, y and z are the Cartesian axes in which the conventional cell's unit vectors are a = (1.000, 0.001, −0.001), b = (−0.182, 0.983, 0.000), c = (−0.131, −0.175, 0.976). Stresses are in GPa, and positive in tension.

| Strain | xx | yy | zz | yz | xz | xy | Energy (meV/atom) | Largest shift (Å) |
| --- | --- | --- | --- | --- | --- | --- | --- | --- |
| +xx | 0.310 | 0.110 | 0.064 | 0.058 | −0.002 | −0.005 | 0.147 | 0.024 |
| −xx | −0.321 | −0.112 | −0.065 | −0.058 | 0.003 | 0.005 | 0.150 | 0.023 |
| +yy | 0.108 | 0.154 | 0.085 | 0.052 | −0.011 | 0.001 | 0.074 | 0.027 |
| −yy | −0.114 | −0.154 | −0.089 | −0.049 | 0.013 | 0.000 | 0.074 | 0.030 |
| +zz | 0.063 | 0.085 | 0.100 | 0.007 | −0.001 | −0.001 | 0.047 | 0.028 |
| −zz | −0.067 | −0.089 | −0.107 | −0.003 | 0.002 | 0.001 | 0.052 | 0.029 |
| +yz | 0.057 | 0.050 | 0.005 | 0.063 | −0.001 | 0.002 | 0.032 | 0.029 |
| −yz | −0.059 | −0.050 | −0.004 | −0.061 | 0.002 | −0.002 | 0.031 | 0.030 |
| +xz | −0.002 | −0.012 | −0.003 | −0.001 | 0.042 | 0.027 | 0.023 | 0.018 |
| −xz | 0.003 | 0.012 | 0.001 | 0.002 | −0.042 | −0.026 | 0.022 | 0.018 |
| +xy | −0.005 | 0.000 | −0.002 | 0.003 | 0.026 | 0.070 | 0.035 | 0.025 |
| −xy | 0.005 | 0.000 | 0.001 | −0.001 | −0.027 | −0.070 | 0.035 | 0.025 |

Each column of the stiffness is the difference between two such stresses over 0.012. So C₁₁ = (0.310 − (−0.321))/0.012 = 52.6 GPa. Making the matrix symmetric and giving it the relaxed structure's symmetry changes no entry by more than 0.1 GPa.

| C (GPa) | xx | yy | zz | yz | xz | xy |
| --- | --- | --- | --- | --- | --- | --- |
| xx | 52.6 | 18.5 | 10.8 | 9.7 | −0.4 | −0.8 |
| yy | 18.5 | 25.7 | 14.5 | 8.4 | −2.0 | 0.1 |
| zz | 10.8 | 14.5 | 17.3 | 0.8 | −0.3 | −0.2 |
| yz | 9.7 | 8.4 | 0.8 | 10.3 | −0.3 | 0.3 |
| xz | −0.4 | −2.0 | −0.3 | −0.3 | 7.0 | 4.4 |
| xy | −0.8 | 0.1 | −0.2 | 0.3 | 4.4 | 11.7 |

Its least eigenvalue is 2.7 GPa, so it resists every strain. Its inverse is the compliance S, and one over the sum of S's upper left nine entries is the static bulk modulus under even pressure, 15.0 GPa.

#### Grüneisen parameters

The force constants were calculated again in each of the twelve strained cells. A mode with eigenvector e and angular frequency ω then has γᵢ = −⟨e|∂D/∂εᵢ|e⟩/(2ω²) = −∂ln ω/∂εᵢ, where D is the dynamical matrix, and its volume parameter is the mean of γ along x, y and z. The optical modes at Γ are these. Modes within 0.005 THz share their mean. No separate long-range electric term is added to the phonons, so the splitting of longitudinal from transverse optical modes is missing at Γ and rough near it.

| Mode | THz | Mostly | γ xx | γ yy | γ zz | γ volume |
| --- | --- | --- | --- | --- | --- | --- |
| 4 | 0.79 | Cl 52% | −0.79 | −1.55 | −0.09 | −0.81 |
| 5 | 0.94 | Bi 52% | 1.17 | −0.16 | −0.29 | 0.24 |
| 6 | 1.00 | Bi 59% | 0.70 | −1.89 | 0.69 | −0.17 |
| 7 | 1.04 | Bi 77% | 1.90 | 0.47 | 2.01 | 1.46 |
| 8 | 1.06 | Bi 53% | 0.68 | 0.95 | 1.81 | 1.15 |
| 9 | 1.21 | Bi 57% | 0.73 | 0.60 | 0.90 | 0.74 |
| 10 | 1.22 | Cl 51% | 2.19 | 1.55 | 3.93 | 2.56 |
| 11 | 1.37 | Cl 64% | 0.46 | 0.20 | −0.10 | 0.19 |
| 12 | 1.52 | Cl 78% | 0.84 | 1.22 | 0.49 | 0.85 |
| 13 | 1.58 | Cl 78% | 1.10 | 2.12 | 3.38 | 2.20 |
| 14 | 1.60 | Cl 65% | 0.31 | 2.11 | 1.46 | 1.29 |
| 15 | 1.68 | Cl 61% | 1.37 | 0.89 | 0.26 | 0.84 |
| 16 | 1.71 | Cl 57% | 0.59 | 1.30 | 1.13 | 1.01 |
| 17 | 1.78 | Cl 68% | 2.06 | 0.41 | 1.46 | 1.31 |
| 18 | 1.83 | Cl 77% | 0.02 | 0.19 | 0.66 | 0.29 |
| 19 | 1.92 | Cl 71% | 1.62 | 1.64 | 1.51 | 1.59 |
| 20 | 2.00 | Cl 54% | 0.26 | −0.58 | 0.62 | 0.10 |
| 21 | 2.03 | Cl 87% | 1.91 | 0.41 | 0.70 | 1.01 |
| 22 | 2.20 | Cl 66% | 0.65 | 0.71 | 0.52 | 0.63 |
| 23 | 2.25 | Cl 78% | 1.16 | 0.43 | 1.37 | 0.99 |
| 24 | 2.34 | Cl 90% | 1.32 | 0.88 | 1.16 | 1.12 |
| 25 | 2.42 | Cl 61% | 1.21 | −0.53 | 0.39 | 0.36 |
| 26 | 2.42 | Cl 84% | 1.56 | 0.99 | 0.99 | 1.18 |
| 27 | 2.47 | Cl 72% | 1.93 | 0.08 | 0.37 | 0.80 |
| 28 | 2.64 | Cl 84% | 0.75 | 0.84 | 1.12 | 0.90 |
| 29 | 2.77 | Cl 76% | 1.66 | 1.05 | 1.07 | 1.26 |
| 30 | 2.88 | Cl 81% | 1.32 | 0.67 | 0.78 | 0.92 |
| 31 | 2.92 | Cl 88% | 1.36 | 1.09 | 0.82 | 1.09 |
| 32 | 2.92 | Cl 77% | 1.67 | 0.73 | 0.69 | 1.03 |
| 33 | 2.97 | Cl 75% | 1.22 | 1.04 | 1.01 | 1.09 |
| 34 | 3.02 | Cl 80% | 1.13 | 1.23 | 0.89 | 1.08 |
| 35 | 3.14 | Cl 83% | 1.77 | 0.95 | 0.79 | 1.17 |
| 36 | 3.19 | Cl 81% | 1.11 | 0.47 | 0.45 | 0.68 |
| 37 | 3.23 | Cl 97% | 2.08 | 1.13 | 0.81 | 1.34 |
| 38 | 3.33 | Cl 86% | 1.66 | 0.49 | 0.49 | 0.88 |
| 39 | 3.40 | Cl 83% | 1.70 | 0.62 | 0.60 | 0.97 |
| 40 | 3.47 | Cl 91% | 2.12 | 0.32 | 0.75 | 1.07 |
| 41 | 3.49 | Cl 93% | 1.62 | 0.45 | 0.43 | 0.83 |
| 42 | 3.49 | Cl 86% | 1.62 | 0.45 | 0.43 | 0.83 |
| 43 | 3.60 | Cl 88% | 1.58 | 0.92 | 0.63 | 1.04 |
| 44 | 3.60 | Cl 94% | 1.58 | 0.92 | 0.63 | 1.04 |
| 45 | 3.67 | Cl 82% | 1.40 | 0.31 | 0.40 | 0.71 |
| 46 | 3.69 | Cl 82% | 1.33 | 0.94 | 0.69 | 0.99 |
| 47 | 3.71 | Cl 86% | 1.73 | 0.39 | 0.53 | 0.88 |
| 48 | 3.76 | Cl 86% | 2.29 | 1.09 | 0.56 | 1.32 |
| 49 | 3.85 | Cl 93% | 1.81 | 1.04 | 0.72 | 1.19 |
| 50 | 3.90 | Cl 89% | 1.42 | 0.58 | 0.55 | 0.85 |
| 51 | 3.96 | Cl 81% | 1.09 | 0.88 | 0.60 | 0.86 |
| 52 | 4.02 | Cl 85% | 1.71 | 0.77 | 0.54 | 1.01 |
| 53 | 4.07 | Cl 90% | 1.85 | 0.87 | 0.55 | 1.09 |
| 54 | 4.10 | Cl 85% | 1.47 | 0.63 | 0.62 | 0.91 |
| 55 | 4.14 | Cl 92% | 2.58 | 0.51 | 0.46 | 1.18 |
| 56 | 4.20 | Cl 89% | 1.66 | 0.68 | 0.39 | 0.91 |
| 57 | 4.33 | Cl 88% | 1.32 | 0.56 | 0.46 | 0.78 |
| 58 | 4.34 | Cl 83% | 0.62 | 0.64 | 0.45 | 0.57 |
| 59 | 4.42 | Cl 86% | 1.35 | 0.40 | 0.45 | 0.73 |
| 60 | 4.46 | Cl 90% | 1.05 | 0.67 | 0.46 | 0.72 |
| 61 | 4.47 | Cl 95% | 1.56 | 0.64 | 0.43 | 0.88 |
| 62 | 4.50 | Cl 94% | 1.03 | 0.82 | 0.54 | 0.80 |
| 63 | 4.53 | Cl 91% | 1.52 | 0.38 | 0.43 | 0.78 |
| 64 | 4.70 | Cl 72% | 0.91 | 0.47 | 0.49 | 0.62 |
| 65 | 4.72 | Cl 85% | 1.32 | 0.63 | 0.52 | 0.82 |
| 66 | 4.74 | Cl 92% | 1.80 | 0.73 | 0.53 | 1.02 |
| 67 | 4.80 | Cl 91% | 1.39 | 0.52 | 0.41 | 0.77 |
| 68 | 4.93 | Cl 92% | 1.54 | 0.66 | 0.38 | 0.86 |
| 69 | 4.95 | Cl 88% | 1.45 | 1.09 | 0.65 | 1.06 |
| 70 | 5.02 | Cl 96% | 1.63 | 0.95 | 0.61 | 1.06 |
| 71 | 5.20 | Cl 84% | 0.70 | 1.26 | 0.75 | 0.90 |
| 72 | 5.30 | Cl 83% | 0.78 | 1.11 | 0.74 | 0.88 |
| 73 | 5.35 | Cl 77% | 0.66 | 0.92 | 0.59 | 0.72 |
| 74 | 5.45 | Cl 89% | 1.09 | 0.59 | 0.53 | 0.73 |
| 75 | 5.49 | Cl 87% | 1.25 | 0.47 | 0.41 | 0.71 |
| 76 | 5.51 | Cl 92% | 0.88 | 1.22 | 0.72 | 0.94 |
| 77 | 5.60 | Cl 90% | 1.30 | 1.15 | 0.73 | 1.06 |
| 78 | 5.62 | Cl 94% | 1.09 | 0.94 | 0.66 | 0.90 |
| 79 | 5.66 | Cl 82% | 0.87 | 1.03 | 0.65 | 0.85 |
| 80 | 5.71 | Cl 93% | 0.94 | 1.05 | 0.58 | 0.86 |
| 81 | 5.78 | Cl 92% | 1.01 | 0.68 | 0.42 | 0.70 |
| 82 | 5.81 | Cl 89% | 1.17 | 1.38 | 0.81 | 1.12 |
| 83 | 5.86 | Cl 84% | 0.78 | 1.01 | 0.71 | 0.83 |
| 84 | 5.92 | Cl 94% | 1.48 | 0.62 | 0.47 | 0.86 |
| 85 | 5.97 | Cl 88% | 0.73 | 0.90 | 0.66 | 0.76 |
| 86 | 6.02 | Cl 96% | 1.36 | 0.62 | 0.43 | 0.80 |
| 87 | 6.02 | Cl 97% | 1.35 | 0.72 | 0.47 | 0.85 |
| 88 | 6.10 | Cl 89% | 0.75 | 0.43 | 0.40 | 0.53 |
| 89 | 6.11 | Cl 84% | 0.57 | 0.78 | 0.55 | 0.63 |
| 90 | 6.13 | Cl 94% | 0.97 | 0.65 | 0.44 | 0.69 |
| 91 | 6.18 | Cl 92% | 0.78 | 0.72 | 0.50 | 0.67 |
| 92 | 6.24 | Cl 80% | 0.93 | 0.52 | 0.34 | 0.60 |
| 93 | 6.28 | Cl 91% | 0.89 | 0.62 | 0.46 | 0.66 |
| 94 | 6.36 | Cl 84% | 0.93 | 0.43 | 0.27 | 0.54 |
| 95 | 6.48 | Cl 90% | 0.85 | 0.90 | 0.61 | 0.78 |
| 96 | 6.50 | Cl 85% | 0.99 | 0.72 | 0.48 | 0.73 |
| 97 | 6.62 | Cl 76% | 0.57 | 0.13 | 0.17 | 0.29 |
| 98 | 6.68 | Cl 86% | 0.54 | 0.71 | 0.56 | 0.60 |
| 99 | 6.81 | Cl 87% | 0.66 | 0.36 | 0.39 | 0.47 |
| 100 | 6.82 | Cl 85% | 0.77 | 0.29 | 0.22 | 0.42 |
| 101 | 6.86 | Cl 81% | 0.51 | 0.34 | 0.25 | 0.36 |
| 102 | 7.05 | Cl 85% | 0.82 | 0.10 | 0.13 | 0.35 |
| 103 | 7.08 | Cl 91% | 0.87 | 0.64 | 0.34 | 0.62 |
| 104 | 7.16 | Cl 89% | 0.76 | 0.41 | 0.21 | 0.46 |
| 105 | 7.21 | Cl 93% | 0.66 | 0.51 | 0.38 | 0.51 |
| 106 | 7.22 | Cl 90% | 0.38 | −0.40 | −0.18 | −0.07 |
| 107 | 7.25 | Cl 85% | 0.60 | −0.03 | 0.10 | 0.22 |
| 108 | 7.34 | Cl 97% | 1.24 | 0.17 | 0.11 | 0.50 |
| 109 | 7.47 | Cl 97% | 0.62 | 0.09 | 0.15 | 0.29 |
| 110 | 7.48 | Cl 87% | 0.62 | 0.09 | 0.15 | 0.29 |
| 111 | 7.54 | Cl 95% | 0.57 | −0.04 | 0.09 | 0.20 |
| 112 | 7.54 | Cl 96% | 0.71 | 0.32 | 0.24 | 0.42 |
| 113 | 7.58 | Cl 92% | 0.74 | −0.41 | 0.01 | 0.11 |
| 114 | 7.60 | Cl 94% | 0.76 | 0.29 | 0.16 | 0.41 |
| 115 | 7.65 | Cl 91% | 0.62 | 0.27 | 0.19 | 0.36 |
| 116 | 7.74 | Cl 94% | 0.35 | 0.46 | 0.22 | 0.34 |
| 117 | 7.77 | Cl 93% | 0.61 | 0.11 | 0.12 | 0.28 |
| 118 | 7.87 | Cl 95% | 0.84 | −0.04 | 0.14 | 0.31 |
| 119 | 7.89 | Cl 89% | 0.45 | −0.07 | 0.04 | 0.14 |
| 120 | 8.01 | Cl 94% | 0.59 | 0.42 | 0.28 | 0.43 |
| 121 | 8.09 | Cl 86% | 0.39 | −0.04 | 0.11 | 0.15 |
| 122 | 8.13 | Cl 93% | 0.32 | 0.32 | 0.19 | 0.27 |
| 123 | 8.29 | Cl 95% | 0.90 | 0.13 | 0.02 | 0.35 |
| 124 | 8.41 | Cl 91% | 0.37 | −0.13 | −0.03 | 0.07 |
| 125 | 8.46 | Cl 89% | 0.28 | 0.16 | 0.20 | 0.21 |
| 126 | 8.52 | Cl 94% | 0.31 | 0.01 | 0.07 | 0.13 |
| 127 | 8.59 | Cl 93% | 0.47 | −0.54 | −0.09 | −0.05 |
| 128 | 8.65 | Cl 91% | 0.61 | −0.78 | −0.30 | −0.16 |
| 129 | 8.93 | Cl 91% | 0.49 | 0.33 | 0.22 | 0.34 |
| 130 | 8.95 | Cl 92% | 0.46 | 0.27 | 0.20 | 0.31 |
| 131 | 9.05 | Cl 50% | 1.82 | 0.48 | 0.44 | 0.91 |
| 132 | 9.15 | Cl 75% | 0.69 | 0.56 | 0.38 | 0.54 |
| 133 | 9.18 | Cl 92% | 0.49 | 0.38 | 0.34 | 0.40 |
| 134 | 9.21 | Cl 71% | 1.14 | 0.45 | 0.36 | 0.65 |
| 135 | 9.32 | Cl 93% | 0.50 | 0.27 | 0.24 | 0.34 |
| 136 | 9.32 | Cl 98% | 0.50 | 0.27 | 0.24 | 0.34 |
| 137 | 9.37 | Cl 95% | 0.63 | 0.32 | 0.27 | 0.41 |
| 138 | 9.37 | Cl 94% | 0.58 | 0.32 | 0.26 | 0.39 |
| 139 | 9.41 | Cl 93% | 0.48 | 0.22 | 0.37 | 0.36 |
| 140 | 9.45 | Cl 90% | 0.72 | 0.43 | 0.25 | 0.47 |
| 141 | 9.55 | Cl 66% | 1.09 | 0.42 | 0.26 | 0.59 |
| 142 | 9.65 | Cl 65% | 1.45 | 0.59 | 0.31 | 0.78 |
| 143 | 9.97 | Al 53% | 0.99 | 0.31 | 0.20 | 0.50 |
| 144 | 10.00 | Al 53% | 0.83 | 0.31 | 0.16 | 0.43 |
| 145 | 10.03 | Al 55% | 1.40 | 0.46 | 0.36 | 0.74 |
| 146 | 10.19 | Al 61% | 0.45 | 0.65 | 0.29 | 0.46 |
| 147 | 10.30 | Al 56% | 0.93 | 0.49 | 0.27 | 0.56 |
| 148 | 10.58 | Al 56% | 0.91 | 0.49 | 0.39 | 0.60 |
| 149 | 10.70 | Al 61% | 0.69 | 0.43 | 0.31 | 0.48 |
| 150 | 10.77 | Al 61% | 0.57 | 0.47 | 0.32 | 0.45 |
| 151 | 11.00 | Al 62% | 0.44 | 0.06 | 0.05 | 0.18 |
| 152 | 11.11 | Al 65% | 0.56 | −0.04 | 0.01 | 0.18 |
| 153 | 11.29 | Al 64% | 0.42 | 0.01 | 0.05 | 0.16 |
| 154 | 11.39 | Al 65% | 0.34 | −0.06 | 0.05 | 0.11 |
| 155 | 11.48 | Al 68% | 0.47 | 0.35 | 0.21 | 0.34 |
| 156 | 11.82 | Al 69% | 0.49 | 0.36 | 0.22 | 0.36 |
| 157 | 12.05 | Al 70% | 0.86 | 0.36 | 0.17 | 0.46 |
| 158 | 12.30 | Al 73% | 0.52 | 0.31 | 0.16 | 0.33 |
| 159 | 12.32 | Al 72% | 0.31 | 0.47 | 0.43 | 0.40 |
| 160 | 12.56 | Al 75% | 0.87 | 0.14 | 0.01 | 0.34 |
| 161 | 12.59 | Al 74% | 0.30 | 0.39 | 0.30 | 0.33 |
| 162 | 12.68 | Al 75% | 0.75 | 0.25 | 0.10 | 0.36 |
| 163 | 12.78 | Al 77% | 0.61 | 0.29 | 0.23 | 0.37 |
| 164 | 12.89 | Al 76% | 0.91 | 0.30 | 0.22 | 0.48 |
| 165 | 13.14 | Al 78% | 0.73 | 0.30 | 0.22 | 0.42 |
| 166 | 13.24 | Al 79% | 0.82 | 0.30 | 0.12 | 0.41 |
| 167 | 13.49 | Al 76% | 0.65 | 0.31 | 0.22 | 0.39 |
| 168 | 13.83 | Al 77% | 0.63 | 0.28 | 0.19 | 0.37 |

Over the whole mesh, with the branches numbered by frequency at each wave vector:

| Branch | Range (THz) | Mean γ | Its standard deviation | Heat capacity at 300 K (k) | Mostly |
| --- | --- | --- | --- | --- | --- |
| 1 | 0.08i to 0.84 | 0.87 | 1.44 | 0.984 | Cl 55% |
| 2 | 0.19 to 0.86 | 1.00 | 1.24 | 0.999 | Cl 51% |
| 3 | 0.27 to 0.90 | 1.23 | 0.98 | 0.999 | Bi 49% |
| 4 | 0.70 to 0.94 | 0.76 | 0.71 | 0.998 | Bi 51% |
| 5 | 0.77 to 0.98 | 0.71 | 0.81 | 0.998 | Bi 52% |
| 6 | 0.90 to 1.01 | 0.86 | 0.61 | 0.998 | Bi 56% |
| 7 | 0.96 to 1.07 | 0.90 | 0.55 | 0.998 | Bi 56% |
| 8 | 0.99 to 1.13 | 0.94 | 0.47 | 0.998 | Bi 57% |
| 9 | 1.06 to 1.24 | 0.88 | 0.66 | 0.997 | Cl 48% |
| 10 | 1.13 to 1.36 | 1.49 | 0.71 | 0.997 | Cl 56% |
| 11 | 1.26 to 1.45 | 1.06 | 0.49 | 0.996 | Cl 57% |
| 12 | 1.37 to 1.55 | 1.18 | 0.63 | 0.995 | Cl 70% |
| 13 | 1.44 to 1.58 | 1.28 | 0.59 | 0.995 | Cl 74% |
| 14 | 1.53 to 1.64 | 1.18 | 0.49 | 0.995 | Cl 75% |
| 15 | 1.56 to 1.70 | 1.18 | 0.40 | 0.994 | Cl 74% |
| 16 | 1.61 to 1.78 | 1.08 | 0.34 | 0.994 | Cl 73% |
| 17 | 1.67 to 1.86 | 1.19 | 0.28 | 0.993 | Cl 73% |
| 18 | 1.77 to 1.92 | 1.10 | 0.39 | 0.993 | Cl 71% |
| 19 | 1.84 to 1.98 | 1.11 | 0.43 | 0.992 | Cl 72% |
| 20 | 1.90 to 2.06 | 0.82 | 0.38 | 0.992 | Cl 71% |
| 21 | 1.95 to 2.19 | 0.75 | 0.26 | 0.991 | Cl 72% |
| 22 | 2.06 to 2.27 | 0.72 | 0.19 | 0.990 | Cl 73% |
| 23 | 2.12 to 2.30 | 0.74 | 0.21 | 0.990 | Cl 72% |
| 24 | 2.23 to 2.39 | 0.80 | 0.15 | 0.989 | Cl 72% |
| 25 | 2.31 to 2.45 | 0.89 | 0.17 | 0.988 | Cl 73% |
| 26 | 2.39 to 2.55 | 0.88 | 0.19 | 0.987 | Cl 74% |
| 27 | 2.44 to 2.64 | 0.76 | 0.17 | 0.987 | Cl 70% |
| 28 | 2.60 to 2.73 | 0.91 | 0.13 | 0.985 | Cl 77% |
| 29 | 2.67 to 2.83 | 0.99 | 0.14 | 0.984 | Cl 76% |
| 30 | 2.76 to 2.90 | 1.07 | 0.15 | 0.983 | Cl 77% |
| 31 | 2.83 to 2.95 | 1.07 | 0.15 | 0.982 | Cl 77% |
| 32 | 2.88 to 2.98 | 1.07 | 0.14 | 0.982 | Cl 80% |
| 33 | 2.95 to 3.05 | 0.99 | 0.16 | 0.981 | Cl 81% |
| 34 | 3.01 to 3.12 | 1.02 | 0.11 | 0.980 | Cl 85% |
| 35 | 3.08 to 3.19 | 1.01 | 0.13 | 0.979 | Cl 86% |
| 36 | 3.13 to 3.27 | 1.06 | 0.12 | 0.978 | Cl 88% |
| 37 | 3.21 to 3.30 | 1.04 | 0.12 | 0.978 | Cl 88% |
| 38 | 3.26 to 3.41 | 1.02 | 0.10 | 0.977 | Cl 87% |
| 39 | 3.34 to 3.45 | 0.99 | 0.07 | 0.976 | Cl 88% |
| 40 | 3.41 to 3.48 | 1.06 | 0.16 | 0.975 | Cl 87% |
| 41 | 3.45 to 3.54 | 1.01 | 0.15 | 0.974 | Cl 87% |
| 42 | 3.47 to 3.57 | 0.96 | 0.12 | 0.974 | Cl 88% |
| 43 | 3.52 to 3.61 | 0.94 | 0.09 | 0.973 | Cl 88% |
| 44 | 3.57 to 3.64 | 0.96 | 0.08 | 0.973 | Cl 89% |
| 45 | 3.63 to 3.71 | 0.97 | 0.10 | 0.972 | Cl 87% |
| 46 | 3.68 to 3.76 | 0.96 | 0.12 | 0.971 | Cl 86% |
| 47 | 3.71 to 3.82 | 1.02 | 0.16 | 0.970 | Cl 86% |
| 48 | 3.76 to 3.89 | 0.99 | 0.13 | 0.970 | Cl 87% |
| 49 | 3.80 to 3.92 | 1.00 | 0.11 | 0.969 | Cl 88% |
| 50 | 3.88 to 3.99 | 0.95 | 0.07 | 0.968 | Cl 87% |
| 51 | 3.95 to 4.03 | 0.91 | 0.07 | 0.967 | Cl 88% |
| 52 | 3.99 to 4.09 | 0.84 | 0.07 | 0.966 | Cl 89% |
| 53 | 4.02 to 4.13 | 0.88 | 0.12 | 0.965 | Cl 88% |
| 54 | 4.06 to 4.18 | 0.89 | 0.10 | 0.964 | Cl 87% |
| 55 | 4.10 to 4.24 | 0.94 | 0.11 | 0.964 | Cl 88% |
| 56 | 4.19 to 4.26 | 0.90 | 0.09 | 0.963 | Cl 88% |
| 57 | 4.26 to 4.38 | 0.80 | 0.07 | 0.961 | Cl 86% |
| 58 | 4.34 to 4.41 | 0.76 | 0.07 | 0.960 | Cl 85% |
| 59 | 4.37 to 4.45 | 0.83 | 0.05 | 0.959 | Cl 89% |
| 60 | 4.40 to 4.49 | 0.83 | 0.07 | 0.959 | Cl 89% |
| 61 | 4.44 to 4.53 | 0.83 | 0.06 | 0.958 | Cl 89% |
| 62 | 4.48 to 4.56 | 0.88 | 0.09 | 0.957 | Cl 92% |
| 63 | 4.54 to 4.63 | 0.85 | 0.10 | 0.956 | Cl 89% |
| 64 | 4.60 to 4.72 | 0.90 | 0.13 | 0.955 | Cl 89% |
| 65 | 4.65 to 4.76 | 0.87 | 0.10 | 0.954 | Cl 91% |
| 66 | 4.73 to 4.83 | 0.93 | 0.13 | 0.953 | Cl 90% |
| 67 | 4.78 to 4.91 | 0.91 | 0.11 | 0.952 | Cl 90% |
| 68 | 4.84 to 4.98 | 0.93 | 0.10 | 0.950 | Cl 89% |
| 69 | 4.89 to 5.10 | 0.90 | 0.09 | 0.949 | Cl 88% |
| 70 | 4.95 to 5.20 | 0.95 | 0.12 | 0.947 | Cl 90% |
| 71 | 5.16 to 5.29 | 0.92 | 0.16 | 0.944 | Cl 86% |
| 72 | 5.24 to 5.36 | 0.88 | 0.13 | 0.942 | Cl 84% |
| 73 | 5.33 to 5.44 | 0.80 | 0.10 | 0.940 | Cl 85% |
| 74 | 5.40 to 5.52 | 0.82 | 0.09 | 0.939 | Cl 88% |
| 75 | 5.46 to 5.56 | 0.84 | 0.13 | 0.938 | Cl 88% |
| 76 | 5.51 to 5.59 | 0.89 | 0.11 | 0.937 | Cl 88% |
| 77 | 5.55 to 5.64 | 0.86 | 0.13 | 0.936 | Cl 87% |
| 78 | 5.61 to 5.69 | 0.82 | 0.12 | 0.935 | Cl 89% |
| 79 | 5.65 to 5.73 | 0.78 | 0.12 | 0.934 | Cl 87% |
| 80 | 5.68 to 5.78 | 0.71 | 0.08 | 0.933 | Cl 89% |
| 81 | 5.74 to 5.86 | 0.75 | 0.12 | 0.931 | Cl 89% |
| 82 | 5.77 to 5.90 | 0.77 | 0.11 | 0.930 | Cl 88% |
| 83 | 5.85 to 5.93 | 0.82 | 0.12 | 0.929 | Cl 87% |
| 84 | 5.88 to 5.97 | 0.80 | 0.10 | 0.928 | Cl 90% |
| 85 | 5.93 to 6.00 | 0.83 | 0.09 | 0.927 | Cl 91% |
| 86 | 5.95 to 6.04 | 0.79 | 0.07 | 0.927 | Cl 91% |
| 87 | 6.00 to 6.07 | 0.76 | 0.05 | 0.926 | Cl 93% |
| 88 | 6.04 to 6.10 | 0.76 | 0.07 | 0.925 | Cl 92% |
| 89 | 6.09 to 6.13 | 0.73 | 0.07 | 0.924 | Cl 93% |
| 90 | 6.12 to 6.18 | 0.72 | 0.07 | 0.923 | Cl 91% |
| 91 | 6.16 to 6.25 | 0.73 | 0.08 | 0.922 | Cl 90% |
| 92 | 6.20 to 6.28 | 0.74 | 0.07 | 0.921 | Cl 89% |
| 93 | 6.23 to 6.51 | 0.67 | 0.09 | 0.918 | Cl 87% |
| 94 | 6.34 to 6.55 | 0.60 | 0.07 | 0.916 | Cl 84% |
| 95 | 6.46 to 6.61 | 0.61 | 0.08 | 0.914 | Cl 86% |
| 96 | 6.51 to 6.64 | 0.59 | 0.09 | 0.913 | Cl 84% |
| 97 | 6.58 to 6.72 | 0.56 | 0.10 | 0.911 | Cl 85% |
| 98 | 6.68 to 6.79 | 0.50 | 0.07 | 0.909 | Cl 85% |
| 99 | 6.75 to 6.84 | 0.43 | 0.05 | 0.907 | Cl 86% |
| 100 | 6.80 to 6.89 | 0.41 | 0.04 | 0.906 | Cl 86% |
| 101 | 6.84 to 6.94 | 0.41 | 0.06 | 0.905 | Cl 86% |
| 102 | 6.91 to 7.07 | 0.40 | 0.08 | 0.902 | Cl 87% |
| 103 | 6.97 to 7.12 | 0.49 | 0.09 | 0.901 | Cl 89% |
| 104 | 7.04 to 7.15 | 0.43 | 0.09 | 0.899 | Cl 90% |
| 105 | 7.10 to 7.22 | 0.38 | 0.09 | 0.898 | Cl 88% |
| 106 | 7.15 to 7.28 | 0.38 | 0.11 | 0.896 | Cl 89% |
| 107 | 7.21 to 7.38 | 0.35 | 0.10 | 0.894 | Cl 91% |
| 108 | 7.25 to 7.42 | 0.41 | 0.11 | 0.892 | Cl 92% |
| 109 | 7.33 to 7.47 | 0.31 | 0.14 | 0.891 | Cl 90% |
| 110 | 7.39 to 7.49 | 0.32 | 0.13 | 0.890 | Cl 93% |
| 111 | 7.45 to 7.54 | 0.08 | 0.23 | 0.888 | Cl 93% |
| 112 | 7.51 to 7.60 | 0.22 | 0.17 | 0.887 | Cl 94% |
| 113 | 7.56 to 7.65 | 0.24 | 0.15 | 0.885 | Cl 94% |
| 114 | 7.59 to 7.70 | 0.27 | 0.08 | 0.884 | Cl 94% |
| 115 | 7.66 to 7.78 | 0.37 | 0.08 | 0.882 | Cl 92% |
| 116 | 7.73 to 7.85 | 0.27 | 0.04 | 0.880 | Cl 91% |
| 117 | 7.77 to 7.87 | 0.29 | 0.06 | 0.879 | Cl 92% |
| 118 | 7.83 to 7.93 | 0.25 | 0.06 | 0.877 | Cl 92% |
| 119 | 7.88 to 7.95 | 0.28 | 0.06 | 0.876 | Cl 92% |
| 120 | 7.94 to 8.02 | 0.32 | 0.08 | 0.875 | Cl 93% |
| 121 | 7.98 to 8.09 | 0.22 | 0.08 | 0.873 | Cl 90% |
| 122 | 8.04 to 8.15 | 0.28 | 0.05 | 0.871 | Cl 89% |
| 123 | 8.17 to 8.34 | 0.30 | 0.03 | 0.866 | Cl 93% |
| 124 | 8.21 to 8.44 | 0.21 | 0.07 | 0.864 | Cl 89% |
| 125 | 8.31 to 8.47 | 0.25 | 0.06 | 0.862 | Cl 91% |
| 126 | 8.46 to 8.51 | 0.05 | 0.07 | 0.860 | Cl 93% |
| 127 | 8.52 to 8.59 | −0.06 | 0.02 | 0.857 | Cl 93% |
| 128 | 8.65 to 8.71 | −0.14 | 0.02 | 0.854 | Cl 91% |
| 129 | 8.91 to 8.94 | 0.34 | 0.01 | 0.846 | Cl 92% |
| 130 | 8.95 to 8.98 | 0.30 | 0.01 | 0.845 | Cl 92% |
| 131 | 9.05 to 9.17 | 0.67 | 0.22 | 0.840 | Cl 71% |
| 132 | 9.16 to 9.20 | 0.48 | 0.06 | 0.838 | Cl 85% |
| 133 | 9.18 to 9.28 | 0.58 | 0.14 | 0.837 | Cl 79% |
| 134 | 9.21 to 9.30 | 0.65 | 0.03 | 0.836 | Cl 71% |
| 135 | 9.31 to 9.34 | 0.30 | 0.03 | 0.834 | Cl 97% |
| 136 | 9.32 to 9.37 | 0.36 | 0.04 | 0.833 | Cl 93% |
| 137 | 9.37 to 9.39 | 0.42 | 0.04 | 0.832 | Cl 93% |
| 138 | 9.37 to 9.40 | 0.41 | 0.02 | 0.832 | Cl 94% |
| 139 | 9.40 to 9.42 | 0.42 | 0.03 | 0.831 | Cl 90% |
| 140 | 9.44 to 9.47 | 0.42 | 0.01 | 0.829 | Cl 96% |
| 141 | 9.53 to 9.70 | 0.63 | 0.04 | 0.824 | Cl 62% |
| 142 | 9.64 to 9.76 | 0.70 | 0.06 | 0.821 | Cl 60% |
| 143 | 9.94 to 10.04 | 0.48 | 0.02 | 0.812 | Al 52% |
| 144 | 9.99 to 10.08 | 0.53 | 0.08 | 0.811 | Al 52% |
| 145 | 10.03 to 10.28 | 0.56 | 0.06 | 0.806 | Al 56% |
| 146 | 10.19 to 10.42 | 0.54 | 0.05 | 0.801 | Al 57% |
| 147 | 10.31 to 10.52 | 0.51 | 0.05 | 0.797 | Al 58% |
| 148 | 10.47 to 10.64 | 0.57 | 0.07 | 0.793 | Al 57% |
| 149 | 10.71 to 10.97 | 0.40 | 0.07 | 0.782 | Al 62% |
| 150 | 10.79 to 11.10 | 0.36 | 0.06 | 0.778 | Al 63% |
| 151 | 11.01 to 11.21 | 0.29 | 0.10 | 0.774 | Al 64% |
| 152 | 11.10 to 11.37 | 0.09 | 0.11 | 0.769 | Al 64% |
| 153 | 11.27 to 11.43 | 0.19 | 0.10 | 0.765 | Al 65% |
| 154 | 11.36 to 11.69 | 0.30 | 0.08 | 0.760 | Al 67% |
| 155 | 11.47 to 11.90 | 0.33 | 0.05 | 0.753 | Al 68% |
| 156 | 11.72 to 12.08 | 0.34 | 0.04 | 0.746 | Al 69% |
| 157 | 12.04 to 12.35 | 0.42 | 0.04 | 0.737 | Al 71% |
| 158 | 12.17 to 12.40 | 0.38 | 0.04 | 0.732 | Al 73% |
| 159 | 12.27 to 12.55 | 0.38 | 0.03 | 0.728 | Al 74% |
| 160 | 12.41 to 12.63 | 0.38 | 0.03 | 0.723 | Al 75% |
| 161 | 12.54 to 12.78 | 0.38 | 0.03 | 0.719 | Al 75% |
| 162 | 12.61 to 12.88 | 0.37 | 0.03 | 0.716 | Al 76% |
| 163 | 12.73 to 12.93 | 0.37 | 0.02 | 0.712 | Al 76% |
| 164 | 12.87 to 13.03 | 0.39 | 0.03 | 0.708 | Al 77% |
| 165 | 13.00 to 13.19 | 0.39 | 0.02 | 0.703 | Al 77% |
| 166 | 13.05 to 13.27 | 0.40 | 0.02 | 0.699 | Al 78% |
| 167 | 13.15 to 13.50 | 0.40 | 0.03 | 0.694 | Al 77% |
| 168 | 13.43 to 14.54 | 0.38 | 0.02 | 0.669 | Al 76% |

#### Expansion to first order

Warming at a fixed cell builds up a thermal pressure, positive in compression, whose slope with temperature is Σ c·γᵢ/V over the modes, where c is a mode's heat capacity. Letting the cell yield turns that into α = S·Σ c·γ/V. At 300 K, Cv = 2.7157 k per atom and V = 24.605 Å³ per atom, so Cv/V = 1.5238 MPa/K.

| Direction | γ, weighted by heat capacity | Thermal pressure's slope (MPa/K) | α (10⁻⁶/K) |
| --- | --- | --- | --- |
| xx | 1.044 | 1.590 | 33.63 |
| yy | 0.511 | 0.778 | 26.41 |
| zz | 0.532 | 0.811 | 7.42 |
| yz | −0.150 | −0.229 | −76.42 |
| xz | −0.009 | −0.014 | −4.47 |
| xy | 0.066 | 0.101 | 14.67 |

The first three add up to a volume coefficient of 67.5×10⁻⁶/K, and the shears are engineering strains. The tensor's principal values are −22.6, 31.7, 58.4×10⁻⁶/K. Zero-point motion alone swells the static cell by 0.70% in volume. The heat capacity at constant pressure adds T·V·α·C·α, which is 0.0530 k per atom at 300 K.

| T (K) | γ = αBV/Cv | α along a (10⁻⁶/K) | along b | along c | α volume | Volume over the static one (%) | Cp (J/(K mol of atoms)) |
| --- | --- | --- | --- | --- | --- | --- | --- |
| 30 | 1.513 | 9.40 | 10.09 | 8.96 | 21.25 | 0.725 | 3.125 |
| 40 | 1.318 | 12.41 | 12.42 | 11.25 | 27.73 | 0.749 | 4.685 |
| 50 | 1.179 | 15.10 | 14.38 | 13.01 | 33.34 | 0.780 | 6.302 |
| 75 | 0.965 | 20.43 | 17.93 | 16.12 | 44.08 | 0.878 | 10.192 |
| 100 | 0.851 | 24.23 | 20.06 | 18.12 | 51.28 | 0.997 | 13.465 |
| 125 | 0.785 | 26.95 | 21.37 | 19.46 | 56.18 | 1.132 | 16.015 |
| 150 | 0.744 | 28.91 | 22.22 | 20.37 | 59.58 | 1.277 | 17.947 |
| 200 | 0.699 | 31.39 | 23.19 | 21.47 | 63.76 | 1.586 | 20.516 |
| 250 | 0.676 | 32.79 | 23.70 | 22.07 | 66.08 | 1.912 | 22.046 |
| 300 | 0.663 | 33.65 | 24.00 | 22.43 | 67.47 | 2.246 | 23.020 |
| 350 | 0.655 | 34.20 | 24.18 | 22.66 | 68.35 | 2.585 | 23.682 |
| 400 | 0.650 | 34.57 | 24.30 | 22.81 | 68.95 | 2.929 | 24.160 |
| 450 | 0.646 | 34.83 | 24.39 | 22.92 | 69.38 | 3.275 | 24.522 |
| 500 | 0.644 | 35.02 | 24.45 | 22.99 | 69.68 | 3.622 | 24.810 |

Under 30 K the mesh is too coarse for the few modes that count. By 600 K the strain from warming has passed 1.7% in the mean or 3% in one direction, and a theory of first order gives no value.

#### The quasi-harmonic approximation over volume

At each of these volumes the cell's shape and the atoms were relaxed in the static potential, and the phonons were calculated again. Energies are in meV per atom, the static one being measured from the static minimum.

| Change (%) | Volume (Å³/atom) | Static energy | Static pressure (GPa) | Lowest mode (THz) | Mean (THz) | Phonons' free energy at 0 K | 300 K | 600 K | 900 K | In the fit |
| --- | --- | --- | --- | --- | --- | --- | --- | --- | --- | --- |
| −3.5 | 23.744 | 1.61 | 0.633 | 0.06 | 6.301 | 39.09 | −10.09 | −133.88 | −296.90 | yes |
| −2.0 | 24.113 | 0.50 | 0.336 | 0.05 | 6.254 | 38.80 | −10.92 | −135.46 | −299.25 | yes |
| −1.0 | 24.359 | 0.12 | 0.159 | 0.06 | 6.225 | 38.62 | −11.44 | −136.46 | −300.73 | yes |
| 0.0 | 24.605 | 0.00 | 0.000 | 0.08i | 6.198 | 38.45 | −11.97 | −137.47 | −302.23 | yes |
| 1.0 | 24.851 | 0.11 | −0.141 | 0.11i | 6.173 | 38.30 | −12.46 | −138.41 | −303.63 | yes |
| 2.0 | 25.097 | 0.42 | −0.266 | 0.15i | 6.151 | 38.16 | −12.93 | −139.30 | −304.96 | yes |
| 3.5 | 25.466 | 1.22 | −0.421 | 0.19i | 6.121 | 37.97 | −13.59 | −140.59 | −306.87 | yes |
| 5.0 | 25.835 | 2.34 | −0.544 | 0.21i | 6.098 | 37.83 | −14.11 | −141.59 | −308.35 | yes |
| 7.0 | 26.327 | 4.21 | −0.663 | 0.23i | 6.074 | 37.68 | −14.77 | −142.86 | −310.25 | yes |
| 9.5 | 26.942 | 6.93 | −0.747 | 0.25i | 6.054 | 37.56 | −15.40 | −144.10 | −312.08 | yes |

Modes that are imaginary or under 0.1 THz are left out of the sums, and take their entropy with them. So the fit uses the longest run of volumes round the static one in which a real lowest mode keeps a third of its frequency, the share that is left out changes by under 0.05%, the cell relaxed, and the results lie on smooth curves.

The static energy is fitted by a third-order Birch–Murnaghan curve, which gives the calculated pressures within 0.02 GPa, and the phonons' free energy by a parabola, which misses it at 300 K by at most 0.040 meV per atom. Their sum F is least at the equilibrium volume. There B = V·∂²F/∂V², α = (∂s/∂V)/B with s the entropy, and Cp = Cv + T·V·B·α².

| T (K) | Volume (Å³/atom) | B (GPa) | α volume (10⁻⁶/K) | The same to first order | Cp (J/(K mol of atoms)) |
| --- | --- | --- | --- | --- | --- |
| 0 | 24.7681 | 14.7 | 0.0 | 0.0 | 0.000 |
| 50 | 24.7873 | 14.5 | 31.8 | 33.3 | 6.331 |
| 75 | 24.8105 | 14.4 | 42.2 | 44.1 | 10.214 |
| 100 | 24.8393 | 14.3 | 49.2 | 51.3 | 13.473 |
| 125 | 24.8713 | 14.2 | 53.9 | 56.2 | 16.006 |
| 150 | 24.9057 | 14.1 | 57.1 | 59.6 | 17.918 |
| 200 | 24.9800 | 13.8 | 61.0 | 63.8 | 20.442 |
| 250 | 25.0576 | 13.6 | 63.0 | 66.1 | 21.927 |
| 300 | 25.1368 | 13.4 | 63.9 | 67.5 | 22.853 |
| 350 | 25.2183 | 13.1 | 64.4 | 68.4 | 23.467 |
| 400 | 25.2991 | 12.9 | 64.4 | 69.0 | 23.894 |
| 450 | 25.3807 | 12.8 | 64.1 | 69.4 | 24.203 |
| 500 | 25.4622 | 12.6 | 63.7 | 69.7 | 24.435 |
| 600 | 25.6230 | 12.3 | 62.3 | none | 24.753 |
| 700 | 25.7813 | 12.1 | 60.5 | none | 24.955 |
| 800 | 25.9348 | 12.0 | 58.2 | none | 25.088 |
| 900 | 26.0828 | 11.9 | 55.7 | none | 25.176 |
| 1000 | 26.2251 | 11.9 | 52.9 | none | 25.233 |

#### Error bars

The first-order calculation was repeated with a supercell of 784 atoms, a mesh of 6×6×4 and strains of ±1.0%. Its lowest mode is 0.26i THz. At 300 K the two runs give the following.

| Run | α along a (10⁻⁶/K) | along b | along c | α volume | γ = αBV/Cv | Static B (GPa) | Cp (J/(K mol of atoms)) | Entropy (J/(K mol of atoms)) |
| --- | --- | --- | --- | --- | --- | --- | --- | --- |
| Main | 33.65 | 24.00 | 22.43 | 67.47 | 0.66 | 14.98 | 23.02 | 31.34 |
| Repeated | 33.39 | 21.49 | 24.69 | 67.73 | 0.67 | 15.01 | 23.01 | 31.31 |

The fit over volume was repeated without an outer volume.

| Fit | B (GPa) | α volume (10⁻⁶/K) |
| --- | --- | --- |
| All volumes | 13.35 | 63.95 |
| Without the smallest | 13.50 | 63.84 |
| Without the largest | 13.31 | 64.34 |

The potential was tested against r²SCAN+rVV10 in a cell of 56 atoms of ordering F2-1, at rest and with every atom moved at random by about 0.06 Å along each axis, one way and then the opposite way. The part of the forces that changes sign is harmonic, and the part that keeps its sign is anharmonic.

| Part | DFT's rms force (eV/Å) | The potential's over DFT's, by least squares | Rms miss |
| --- | --- | --- | --- |
| Harmonic | 0.5615 | 0.99 | 6% |
| Anharmonic | 0.1510 | 1.00 | 3% |

Scaling each set of constants to match DFT gives a further row. The expansion goes as the cubic constants over the square of the harmonic ones, γ as their plain ratio, B as the harmonic ones, and the entropy as −1.5R times their logarithm.

| Value | Source | Arithmetic | Change |
| --- | --- | --- | --- |
| Volume expansion, first order (10⁻⁶/K) | supercell, mesh and strain | 67.73 − 67.47 | 0.26 |
| Volume expansion, first order (10⁻⁶/K) | the two theories | 63.95 − 67.47 | −3.52 |
| Volume expansion, first order (10⁻⁶/K) | the potential against DFT | 67.47 × (0.99²/1.00 − 1) | −1.34 |
| Volume expansion, quasi-harmonic over volume (10⁻⁶/K) | the two theories | 67.47 − 63.95 | 3.52 |
| Volume expansion, quasi-harmonic over volume (10⁻⁶/K) | the fit's range | 64.34 − 63.95 | 0.39 |
| Volume expansion, quasi-harmonic over volume (10⁻⁶/K) | the potential against DFT | 63.95 × (0.99²/1.00 − 1) | −1.27 |
| Grüneisen parameter, αBV/Cv | supercell, mesh and strain | 0.67 − 0.66 | 0.01 |
| Grüneisen parameter, αBV/Cv | the two theories | −3.52 × 0.0098, which is BV/Cv in 10⁶ K | −0.03 |
| Grüneisen parameter, αBV/Cv | the potential against DFT | 0.66 × (0.99/1.00 − 1) | −0.01 |
| Cp (J/(K mol of atoms)) | supercell, mesh and strain | 23.01 − 23.02 | −0.01 |
| Cp (J/(K mol of atoms)) | the expansion's bar | 2 × 3.78/112.65 × 0.44, which is Cp − Cv; 112.65 is the sum of the principal expansions without their signs | 0.03 |
| Vibrational entropy (J/(K mol of atoms)) | supercell, mesh and strain | 31.31 − 31.34 | −0.03 |
| Vibrational entropy (J/(K mol of atoms)) | the potential against DFT | 1.5R × ln 0.99 | −0.13 |
| Static bulk modulus (GPa) | supercell, mesh and strain | 15.01 − 14.98 | 0.03 |
| Static bulk modulus (GPa) | the potential against DFT | 14.98 × (1/0.99 − 1) | 0.15 |
| Bulk modulus, quasi-harmonic over volume (GPa) | the fit's range | 13.50 − 13.35 | 0.15 |
| Bulk modulus, quasi-harmonic over volume (GPa) | the potential against DFT | 13.35 × (1/0.99 − 1) | 0.13 |

A value's bar is the root of the sum of the squares of its changes, and at least one in the last place that is printed.

### Ordering F2-2

The ordering (P-1, 56 atoms) was taken from DFT and relaxed again in the learned potential, since phonons need a structure at rest in the forces that are used. Its volume went from 24.863 to 24.610 Å³ per atom, a change of −1.0%, and the furthest that an atom moved within the cell was 0.170 Å. The conventional cell is then a = 10.470, b = 10.881 and c = 12.689 Å, with α = 101.1°, β = 97.4° and γ = 99.7°.

The force constants come from moving each of the 56 atoms of the primitive cell by ±0.02 Å along three axes, in a supercell of 1568 atoms whose shortest repeat is 36.2 Å. On a mesh of 8×6×6 wave vectors, which avoids Γ, the frequencies reach 14.58 THz and average 6.17 THz. As interpolated, the lowest is imaginary, at 0.10i THz, and the 0.00% of the modes that are imaginary or under 0.1 THz are left out of every sum.

The softest interpolated modes were calculated again in supercells that hold their wave vectors, which are given in the conventional cell's reciprocal axes.

| q | Atoms in the supercell | Lowest mode as interpolated (THz) | Calculated directly (THz) |
| --- | --- | --- | --- |
| (−1/18, 2/9, −4/9) | 1008 | 0.19i | 0.28 |
| (0, 1/4, 1/2) | 224 | 0.18i | 0.30 |

The mesh's modes are spread as follows, per atom of the crystal. Each mode is divided among the elements by their shares of its kinetic energy.

| Frequency (THz) | All | Al | Cl | Bi |
| --- | --- | --- | --- | --- |
| 0.00 to 0.49 | 0.0095 | 0.0009 | 0.0053 | 0.0033 |
| 0.49 to 0.97 | 0.0978 | 0.0039 | 0.0415 | 0.0524 |
| 0.97 to 1.46 | 0.0972 | 0.0075 | 0.0521 | 0.0376 |
| 1.46 to 1.94 | 0.1246 | 0.0104 | 0.0944 | 0.0199 |
| 1.94 to 2.43 | 0.1280 | 0.0084 | 0.0904 | 0.0291 |
| 2.43 to 2.92 | 0.1193 | 0.0079 | 0.0896 | 0.0217 |
| 2.92 to 3.40 | 0.1618 | 0.0102 | 0.1432 | 0.0084 |
| 3.40 to 3.89 | 0.1616 | 0.0116 | 0.1436 | 0.0064 |
| 3.89 to 4.38 | 0.1465 | 0.0161 | 0.1276 | 0.0028 |
| 4.38 to 4.86 | 0.1638 | 0.0145 | 0.1459 | 0.0034 |
| 4.86 to 5.35 | 0.0859 | 0.0098 | 0.0738 | 0.0023 |
| 5.35 to 5.83 | 0.1324 | 0.0169 | 0.1130 | 0.0026 |
| 5.83 to 6.32 | 0.2175 | 0.0148 | 0.1980 | 0.0047 |
| 6.32 to 6.81 | 0.1045 | 0.0120 | 0.0897 | 0.0028 |
| 6.81 to 7.29 | 0.1777 | 0.0170 | 0.1555 | 0.0052 |
| 7.29 to 7.78 | 0.1605 | 0.0080 | 0.1476 | 0.0049 |
| 7.78 to 8.27 | 0.1250 | 0.0096 | 0.1132 | 0.0022 |
| 8.27 to 8.75 | 0.0718 | 0.0042 | 0.0652 | 0.0024 |
| 8.75 to 9.24 | 0.1069 | 0.0214 | 0.0854 | 0.0001 |
| 9.24 to 9.72 | 0.1527 | 0.0225 | 0.1300 | 0.0002 |
| 9.72 to 10.21 | 0.0620 | 0.0322 | 0.0293 | 0.0005 |
| 10.21 to 10.70 | 0.0620 | 0.0359 | 0.0258 | 0.0003 |
| 10.70 to 11.18 | 0.0321 | 0.0203 | 0.0117 | 0.0002 |
| 11.18 to 11.67 | 0.0305 | 0.0200 | 0.0105 | 0.0001 |
| 11.67 to 12.15 | 0.0751 | 0.0540 | 0.0210 | 0.0002 |
| 12.15 to 12.64 | 0.0652 | 0.0481 | 0.0170 | 0.0001 |
| 12.64 to 13.13 | 0.0678 | 0.0517 | 0.0160 | 0.0001 |
| 13.13 to 13.61 | 0.0430 | 0.0332 | 0.0097 | 0.0000 |
| 13.61 to 14.10 | 0.0092 | 0.0070 | 0.0022 | 0.0000 |
| 14.10 to 14.59 | 0.0077 | 0.0059 | 0.0018 | 0.0000 |

#### Heat capacity and entropy

With x = hν/kT, a mode adds k·x²eˣ/(eˣ − 1)² to the heat capacity, k[x/(eˣ − 1) − ln(1 − e⁻ˣ)] to the entropy, and hν/2 + kT ln(1 − e⁻ˣ) to the free energy. These are averaged over the mesh, and given per atom. The mean square frequency is 49.40 THz², which corresponds to a Debye temperature of (h/k)·√(5⟨ν²⟩/3) = 435 K.

| T (K) | Free energy (meV) | Energy (meV) | Entropy (k) | Cv (k) | Cv (J/(g K)) |
| --- | --- | --- | --- | --- | --- |
| 0 | 38.28 | 38.28 | 0.0000 | 0.0000 | 0.0000 |
| 30 | 38.09 | 38.65 | 0.2183 | 0.3802 | 0.0682 |
| 40 | 37.84 | 39.06 | 0.3534 | 0.5698 | 0.1023 |
| 50 | 37.48 | 39.64 | 0.5014 | 0.7640 | 0.1371 |
| 75 | 35.97 | 41.79 | 0.9007 | 1.2278 | 0.2203 |
| 100 | 33.59 | 44.87 | 1.3092 | 1.6160 | 0.2900 |
| 125 | 30.34 | 48.69 | 1.7036 | 1.9167 | 0.3439 |
| 150 | 26.27 | 53.08 | 2.0741 | 2.1428 | 0.3845 |
| 200 | 15.87 | 63.01 | 2.7351 | 2.4394 | 0.4377 |
| 250 | 2.83 | 73.92 | 3.2996 | 2.6117 | 0.4687 |
| 300 | −12.45 | 85.42 | 3.7859 | 2.7177 | 0.4877 |
| 350 | −29.70 | 97.29 | 4.2104 | 2.7865 | 0.5000 |
| 400 | −48.67 | 109.40 | 4.5857 | 2.8333 | 0.5084 |
| 450 | −69.16 | 121.68 | 4.9214 | 2.8665 | 0.5144 |
| 500 | −91.03 | 134.09 | 5.2248 | 2.8908 | 0.5188 |
| 600 | −138.40 | 159.15 | 5.7549 | 2.9232 | 0.5246 |
| 700 | −189.99 | 184.43 | 6.2072 | 2.9431 | 0.5281 |
| 800 | −245.21 | 209.85 | 6.6011 | 2.9562 | 0.5305 |
| 900 | −303.63 | 235.37 | 6.9498 | 2.9652 | 0.5321 |
| 1000 | −364.89 | 260.95 | 7.2626 | 2.9717 | 0.5333 |

#### Stiffness

The cell was strained by ±0.6% in each of the six Voigt directions, with shears as engineering strains, and its atoms were relaxed each time. x, y and z are the Cartesian axes in which the conventional cell's unit vectors are a = (1.000, 0.000, 0.000), b = (−0.168, 0.986, 0.000), c = (−0.130, −0.217, 0.967). Stresses are in GPa, and positive in tension.

| Strain | xx | yy | zz | yz | xz | xy | Energy (meV/atom) | Largest shift (Å) |
| --- | --- | --- | --- | --- | --- | --- | --- | --- |
| +xx | 0.328 | 0.100 | 0.060 | 0.042 | 0.004 | 0.000 | 0.155 | 0.022 |
| −xx | −0.336 | −0.104 | −0.063 | −0.044 | −0.005 | −0.001 | 0.157 | 0.024 |
| +yy | 0.100 | 0.176 | 0.087 | 0.060 | −0.006 | 0.004 | 0.084 | 0.026 |
| −yy | −0.104 | −0.180 | −0.093 | −0.059 | 0.006 | −0.005 | 0.085 | 0.027 |
| +zz | 0.060 | 0.088 | 0.102 | 0.006 | −0.004 | −0.005 | 0.051 | 0.025 |
| −zz | −0.063 | −0.091 | −0.112 | −0.003 | 0.004 | 0.005 | 0.054 | 0.025 |
| +yz | 0.042 | 0.060 | 0.005 | 0.065 | 0.000 | 0.004 | 0.033 | 0.035 |
| −yz | −0.043 | −0.060 | −0.005 | −0.064 | 0.000 | −0.004 | 0.033 | 0.036 |
| +xz | 0.005 | −0.006 | −0.006 | 0.000 | 0.044 | 0.024 | 0.023 | 0.017 |
| −xz | −0.005 | 0.005 | 0.003 | 0.001 | −0.043 | −0.023 | 0.023 | 0.018 |
| +xy | 0.000 | 0.004 | −0.006 | 0.005 | 0.024 | 0.064 | 0.033 | 0.027 |
| −xy | −0.001 | −0.005 | 0.004 | −0.004 | −0.024 | −0.063 | 0.032 | 0.028 |

Each column of the stiffness is the difference between two such stresses over 0.012. So C₁₁ = (0.328 − (−0.336))/0.012 = 55.4 GPa. Making the matrix symmetric and giving it the relaxed structure's symmetry changes no entry by more than 0.1 GPa.

| C (GPa) | xx | yy | zz | yz | xz | xy |
| --- | --- | --- | --- | --- | --- | --- |
| xx | 55.4 | 17.0 | 10.3 | 7.1 | 0.8 | 0.1 |
| yy | 17.0 | 29.6 | 15.0 | 10.0 | −1.0 | 0.8 |
| zz | 10.3 | 15.0 | 17.8 | 0.8 | −0.7 | −0.8 |
| yz | 7.1 | 10.0 | 0.8 | 10.8 | −0.1 | 0.7 |
| xz | 0.8 | −1.0 | −0.7 | −0.1 | 7.3 | 4.0 |
| xy | 0.1 | 0.8 | −0.8 | 0.7 | 4.0 | 10.6 |

Its least eigenvalue is 3.1 GPa, so it resists every strain. Its inverse is the compliance S, and one over the sum of S's upper left nine entries is the static bulk modulus under even pressure, 15.5 GPa.

#### Grüneisen parameters

The force constants were calculated again in each of the twelve strained cells. A mode with eigenvector e and angular frequency ω then has γᵢ = −⟨e|∂D/∂εᵢ|e⟩/(2ω²) = −∂ln ω/∂εᵢ, where D is the dynamical matrix, and its volume parameter is the mean of γ along x, y and z. The optical modes at Γ are these. Modes within 0.005 THz share their mean. No separate long-range electric term is added to the phonons, so the splitting of longitudinal from transverse optical modes is missing at Γ and rough near it.

| Mode | THz | Mostly | γ xx | γ yy | γ zz | γ volume |
| --- | --- | --- | --- | --- | --- | --- |
| 4 | 0.86 | Bi 52% | −1.58 | 0.41 | 2.63 | 0.49 |
| 5 | 0.90 | Bi 60% | 0.97 | 1.95 | 3.09 | 2.00 |
| 6 | 0.94 | Bi 57% | −0.52 | −2.09 | −0.08 | −0.90 |
| 7 | 0.96 | Bi 70% | −0.67 | 0.15 | 1.03 | 0.17 |
| 8 | 0.99 | Bi 66% | −0.14 | 0.95 | 1.66 | 0.82 |
| 9 | 1.20 | Cl 50% | −1.71 | 1.12 | 1.27 | 0.23 |
| 10 | 1.25 | Cl 54% | 2.82 | 3.01 | 4.60 | 3.48 |
| 11 | 1.45 | Cl 51% | −0.55 | 1.45 | 1.90 | 0.93 |
| 12 | 1.51 | Cl 68% | 0.58 | 0.57 | 0.18 | 0.44 |
| 13 | 1.62 | Cl 72% | −0.64 | 1.35 | 1.46 | 0.72 |
| 14 | 1.65 | Cl 77% | 0.32 | 1.98 | 4.31 | 2.20 |
| 15 | 1.73 | Cl 65% | 0.43 | 1.12 | 2.53 | 1.36 |
| 16 | 1.77 | Cl 69% | 0.65 | 0.65 | 1.56 | 0.95 |
| 17 | 1.85 | Cl 68% | −0.58 | 0.39 | 0.99 | 0.27 |
| 18 | 1.89 | Cl 76% | −0.92 | −0.19 | 1.31 | 0.06 |
| 19 | 1.94 | Cl 72% | 1.60 | 1.53 | 2.15 | 1.76 |
| 20 | 2.03 | Cl 84% | 0.41 | 0.00 | 0.99 | 0.46 |
| 21 | 2.07 | Cl 84% | 1.11 | 0.57 | 1.31 | 1.00 |
| 22 | 2.15 | Cl 87% | 1.51 | 1.37 | 1.25 | 1.38 |
| 23 | 2.30 | Cl 59% | 1.48 | 0.77 | 1.16 | 1.14 |
| 24 | 2.33 | Cl 61% | 1.66 | 1.23 | 0.94 | 1.28 |
| 25 | 2.37 | Cl 78% | 1.48 | 1.00 | 1.98 | 1.49 |
| 26 | 2.40 | Cl 89% | 2.84 | 1.57 | 1.30 | 1.90 |
| 27 | 2.54 | Cl 75% | 1.04 | 0.41 | 0.75 | 0.73 |
| 28 | 2.58 | Cl 85% | 0.59 | 0.79 | 0.84 | 0.74 |
| 29 | 2.59 | Cl 77% | 0.86 | 1.09 | 1.24 | 1.06 |
| 30 | 2.63 | Cl 69% | 0.60 | 0.01 | 0.34 | 0.32 |
| 31 | 2.75 | Cl 69% | 1.71 | 0.96 | 1.16 | 1.28 |
| 32 | 2.84 | Cl 67% | 0.64 | 1.12 | 0.79 | 0.85 |
| 33 | 2.97 | Cl 93% | 2.04 | 0.56 | 1.01 | 1.20 |
| 34 | 3.08 | Cl 96% | 1.07 | 0.84 | 1.03 | 0.98 |
| 35 | 3.12 | Cl 71% | 0.96 | 0.88 | 0.90 | 0.91 |
| 36 | 3.14 | Cl 93% | 1.48 | −0.06 | 0.67 | 0.70 |
| 37 | 3.19 | Cl 85% | 1.65 | 0.47 | 0.75 | 0.96 |
| 38 | 3.26 | Cl 92% | 1.32 | 0.80 | 0.94 | 1.02 |
| 39 | 3.27 | Cl 93% | 1.09 | 1.07 | 0.90 | 1.02 |
| 40 | 3.29 | Cl 95% | 0.56 | 0.87 | 1.15 | 0.86 |
| 41 | 3.30 | Cl 92% | 1.40 | 0.88 | 0.57 | 0.95 |
| 42 | 3.43 | Cl 91% | 1.16 | 0.98 | 0.83 | 0.99 |
| 43 | 3.48 | Cl 82% | 0.95 | 0.76 | 0.67 | 0.79 |
| 44 | 3.52 | Cl 97% | 1.35 | 0.80 | 0.70 | 0.95 |
| 45 | 3.53 | Cl 83% | 1.38 | 0.42 | 0.56 | 0.79 |
| 46 | 3.54 | Cl 76% | 0.73 | 0.71 | 0.59 | 0.68 |
| 47 | 3.66 | Cl 86% | 1.36 | 0.66 | 0.68 | 0.90 |
| 48 | 3.73 | Cl 94% | 1.21 | 1.00 | 0.63 | 0.94 |
| 49 | 3.78 | Cl 85% | 0.87 | 0.77 | 0.86 | 0.83 |
| 50 | 3.81 | Cl 89% | 1.78 | 0.45 | 0.28 | 0.84 |
| 51 | 3.81 | Cl 90% | 1.15 | 1.09 | 1.03 | 1.09 |
| 52 | 3.99 | Cl 84% | 1.60 | 0.57 | 0.50 | 0.89 |
| 53 | 4.03 | Cl 92% | 1.35 | 0.56 | 0.60 | 0.84 |
| 54 | 4.06 | Cl 85% | 1.31 | 1.11 | 0.69 | 1.04 |
| 55 | 4.19 | Cl 89% | 1.07 | 0.69 | 0.53 | 0.76 |
| 56 | 4.24 | Cl 90% | 1.46 | 0.68 | 0.53 | 0.89 |
| 57 | 4.30 | Cl 92% | 1.91 | 0.43 | 0.31 | 0.88 |
| 58 | 4.33 | Cl 86% | 1.64 | 0.77 | 0.51 | 0.97 |
| 59 | 4.38 | Cl 91% | 0.56 | 1.08 | 0.48 | 0.71 |
| 60 | 4.39 | Cl 85% | 0.96 | 0.84 | 0.63 | 0.81 |
| 61 | 4.46 | Cl 87% | 1.72 | 0.52 | 0.40 | 0.88 |
| 62 | 4.47 | Cl 90% | 1.72 | 0.52 | 0.40 | 0.88 |
| 63 | 4.51 | Cl 91% | 1.35 | 0.84 | 0.43 | 0.88 |
| 64 | 4.61 | Cl 83% | 1.24 | 0.84 | 0.57 | 0.88 |
| 65 | 4.64 | Cl 87% | 1.24 | 0.61 | 0.49 | 0.78 |
| 66 | 4.69 | Cl 79% | 1.09 | 0.60 | 0.45 | 0.72 |
| 67 | 4.79 | Cl 91% | 1.58 | 0.87 | 0.51 | 0.99 |
| 68 | 4.87 | Cl 95% | 1.52 | 1.07 | 0.53 | 1.04 |
| 69 | 4.90 | Cl 84% | 1.40 | 0.61 | 0.39 | 0.80 |
| 70 | 4.99 | Cl 93% | 1.26 | 0.74 | 0.51 | 0.84 |
| 71 | 5.05 | Cl 91% | 1.23 | 0.99 | 0.58 | 0.93 |
| 72 | 5.10 | Cl 92% | 1.47 | 0.86 | 0.60 | 0.98 |
| 73 | 5.26 | Cl 77% | 0.60 | 0.54 | 0.37 | 0.51 |
| 74 | 5.29 | Cl 81% | 0.45 | 0.68 | 0.53 | 0.55 |
| 75 | 5.48 | Cl 90% | 1.25 | 0.77 | 0.53 | 0.85 |
| 76 | 5.50 | Cl 76% | 0.59 | 0.54 | 0.32 | 0.48 |
| 77 | 5.72 | Cl 91% | 1.21 | 0.64 | 0.46 | 0.77 |
| 78 | 5.73 | Cl 92% | 1.09 | 0.80 | 0.58 | 0.82 |
| 79 | 5.74 | Cl 85% | 0.96 | 0.41 | 0.38 | 0.58 |
| 80 | 5.79 | Cl 74% | 0.67 | 0.50 | 0.39 | 0.52 |
| 81 | 5.84 | Cl 94% | 1.14 | 1.05 | 0.48 | 0.89 |
| 82 | 5.90 | Cl 93% | 1.31 | 0.64 | 0.39 | 0.78 |
| 83 | 5.91 | Cl 98% | 1.60 | 0.64 | 0.32 | 0.85 |
| 84 | 5.93 | Cl 86% | 1.05 | 0.82 | 0.53 | 0.80 |
| 85 | 5.97 | Cl 96% | 1.07 | 0.66 | 0.41 | 0.71 |
| 86 | 6.03 | Cl 85% | 1.10 | 0.75 | 0.54 | 0.80 |
| 87 | 6.05 | Cl 88% | 1.18 | 1.22 | 0.76 | 1.06 |
| 88 | 6.12 | Cl 90% | 0.68 | 0.69 | 0.48 | 0.61 |
| 89 | 6.16 | Cl 89% | 1.09 | 0.73 | 0.57 | 0.79 |
| 90 | 6.20 | Cl 89% | 1.36 | 0.91 | 0.53 | 0.93 |
| 91 | 6.22 | Cl 94% | 0.87 | 0.73 | 0.62 | 0.74 |
| 92 | 6.24 | Cl 90% | 0.81 | 0.62 | 0.45 | 0.63 |
| 93 | 6.27 | Cl 92% | 1.03 | 0.65 | 0.37 | 0.69 |
| 94 | 6.46 | Cl 78% | 0.63 | 0.27 | 0.19 | 0.36 |
| 95 | 6.58 | Cl 90% | 0.87 | 0.51 | 0.26 | 0.55 |
| 96 | 6.62 | Cl 74% | 0.61 | 0.09 | 0.12 | 0.27 |
| 97 | 6.65 | Cl 87% | 1.00 | 0.44 | 0.18 | 0.54 |
| 98 | 6.80 | Cl 84% | 0.65 | 0.70 | 0.47 | 0.61 |
| 99 | 6.86 | Cl 83% | 0.47 | 0.32 | 0.30 | 0.36 |
| 100 | 6.87 | Cl 90% | 0.47 | 0.32 | 0.30 | 0.36 |
| 101 | 6.98 | Cl 84% | 0.73 | 0.62 | 0.32 | 0.56 |
| 102 | 6.99 | Cl 77% | 0.24 | 0.32 | 0.31 | 0.29 |
| 103 | 7.03 | Cl 89% | 0.74 | 0.44 | 0.32 | 0.50 |
| 104 | 7.09 | Cl 88% | 0.78 | 0.23 | 0.18 | 0.40 |
| 105 | 7.14 | Cl 96% | 0.59 | 0.31 | 0.31 | 0.40 |
| 106 | 7.16 | Cl 92% | 0.72 | 0.25 | 0.21 | 0.39 |
| 107 | 7.21 | Cl 93% | 1.05 | 0.41 | 0.35 | 0.60 |
| 108 | 7.32 | Cl 96% | 0.76 | 0.34 | 0.23 | 0.44 |
| 109 | 7.33 | Cl 96% | 0.70 | 0.62 | 0.47 | 0.60 |
| 110 | 7.35 | Cl 94% | 0.50 | 0.17 | 0.27 | 0.31 |
| 111 | 7.46 | Cl 92% | 0.53 | 0.30 | 0.16 | 0.33 |
| 112 | 7.51 | Cl 94% | 0.63 | 0.24 | 0.24 | 0.37 |
| 113 | 7.56 | Cl 90% | 0.39 | 0.07 | 0.18 | 0.21 |
| 114 | 7.57 | Cl 87% | 0.20 | 0.30 | 0.24 | 0.25 |
| 115 | 7.58 | Cl 92% | 0.71 | 0.39 | 0.18 | 0.43 |
| 116 | 7.66 | Cl 98% | 0.82 | 0.41 | 0.29 | 0.51 |
| 117 | 7.74 | Cl 93% | 0.58 | 0.33 | 0.22 | 0.37 |
| 118 | 7.77 | Cl 87% | 0.37 | 0.34 | 0.25 | 0.32 |
| 119 | 7.78 | Cl 98% | 0.95 | 0.42 | 0.29 | 0.55 |
| 120 | 7.99 | Cl 82% | 0.30 | 0.20 | 0.15 | 0.22 |
| 121 | 8.09 | Cl 92% | −0.28 | 0.35 | 0.28 | 0.12 |
| 122 | 8.14 | Cl 94% | 0.08 | 0.22 | 0.26 | 0.19 |
| 123 | 8.17 | Cl 95% | 0.05 | −0.01 | 0.22 | 0.09 |
| 124 | 8.27 | Cl 94% | 0.46 | 0.12 | 0.13 | 0.24 |
| 125 | 8.30 | Cl 87% | 0.21 | 0.14 | 0.22 | 0.19 |
| 126 | 8.39 | Cl 91% | −0.03 | −0.20 | 0.13 | −0.03 |
| 127 | 8.54 | Cl 90% | 0.05 | −0.06 | 0.16 | 0.05 |
| 128 | 8.63 | Cl 91% | 0.28 | 0.22 | 0.20 | 0.24 |
| 129 | 8.90 | Cl 50% | 1.57 | 0.45 | 0.19 | 0.74 |
| 130 | 8.92 | Cl 51% | 2.08 | 0.39 | 0.25 | 0.91 |
| 131 | 9.11 | Cl 85% | 0.55 | 0.36 | 0.26 | 0.39 |
| 132 | 9.11 | Cl 89% | 0.55 | 0.36 | 0.26 | 0.39 |
| 133 | 9.16 | Cl 94% | 0.44 | 0.18 | 0.22 | 0.28 |
| 134 | 9.19 | Cl 93% | 0.48 | 0.21 | 0.27 | 0.32 |
| 135 | 9.29 | Cl 88% | 0.63 | 0.24 | 0.20 | 0.36 |
| 136 | 9.34 | Cl 79% | 0.77 | 0.39 | 0.29 | 0.48 |
| 137 | 9.35 | Cl 98% | 0.33 | 0.25 | 0.24 | 0.27 |
| 138 | 9.37 | Cl 78% | 0.76 | 0.31 | 0.26 | 0.44 |
| 139 | 9.38 | Cl 96% | 0.59 | 0.32 | 0.26 | 0.39 |
| 140 | 9.41 | Cl 78% | 0.97 | 0.32 | 0.21 | 0.50 |
| 141 | 9.45 | Cl 75% | 0.97 | 0.43 | 0.19 | 0.53 |
| 142 | 9.47 | Cl 94% | 0.42 | 0.42 | 0.21 | 0.35 |
| 143 | 9.55 | Cl 64% | 1.74 | 0.45 | 0.24 | 0.81 |
| 144 | 9.83 | Cl 53% | 1.55 | 0.36 | 0.26 | 0.72 |
| 145 | 10.04 | Al 53% | 1.34 | 0.09 | 0.03 | 0.49 |
| 146 | 10.06 | Al 54% | 1.14 | 0.10 | 0.03 | 0.43 |
| 147 | 10.16 | Al 55% | 1.09 | 0.32 | 0.18 | 0.53 |
| 148 | 10.35 | Al 65% | 0.49 | 0.60 | 0.37 | 0.48 |
| 149 | 10.59 | Al 55% | 0.57 | 0.69 | 0.41 | 0.55 |
| 150 | 10.66 | Al 58% | 0.16 | 0.57 | 0.37 | 0.36 |
| 151 | 10.70 | Al 61% | 1.04 | 0.26 | 0.27 | 0.52 |
| 152 | 11.09 | Al 65% | 0.42 | 0.44 | 0.19 | 0.35 |
| 153 | 11.18 | Al 62% | 0.55 | 0.54 | 0.35 | 0.48 |
| 154 | 11.75 | Al 70% | −0.04 | 0.33 | 0.30 | 0.20 |
| 155 | 11.93 | Al 71% | 0.85 | 0.27 | 0.17 | 0.43 |
| 156 | 11.96 | Al 72% | 0.09 | 0.31 | 0.26 | 0.22 |
| 157 | 12.07 | Al 73% | 0.70 | 0.10 | 0.04 | 0.28 |
| 158 | 12.13 | Al 74% | 0.82 | 0.04 | −0.02 | 0.28 |
| 159 | 12.27 | Al 71% | 0.06 | 0.55 | 0.39 | 0.33 |
| 160 | 12.51 | Al 74% | −0.01 | 0.53 | 0.34 | 0.29 |
| 161 | 12.61 | Al 75% | 0.92 | 0.15 | 0.03 | 0.37 |
| 162 | 12.75 | Al 76% | 1.14 | 0.23 | 0.14 | 0.50 |
| 163 | 12.82 | Al 77% | 0.74 | 0.11 | 0.22 | 0.36 |
| 164 | 12.90 | Al 74% | 0.17 | 0.70 | 0.40 | 0.42 |
| 165 | 13.14 | Al 79% | 0.66 | 0.34 | 0.14 | 0.38 |
| 166 | 13.23 | Al 78% | 0.62 | 0.41 | 0.22 | 0.42 |
| 167 | 13.57 | Al 76% | 0.49 | 0.27 | 0.18 | 0.31 |
| 168 | 13.91 | Al 77% | 0.56 | 0.39 | 0.16 | 0.37 |

Over the whole mesh, with the branches numbered by frequency at each wave vector:

| Branch | Range (THz) | Mean γ | Its standard deviation | Heat capacity at 300 K (k) | Mostly |
| --- | --- | --- | --- | --- | --- |
| 1 | 0.10i to 0.75 | 1.50 | 2.36 | 0.992 | Cl 52% |
| 2 | 0.20 to 0.81 | 1.22 | 0.95 | 0.999 | Cl 49% |
| 3 | 0.24 to 0.87 | 1.30 | 1.10 | 0.999 | Bi 51% |
| 4 | 0.69 to 0.90 | 1.05 | 0.60 | 0.999 | Bi 56% |
| 5 | 0.77 to 0.96 | 0.81 | 0.63 | 0.998 | Bi 58% |
| 6 | 0.87 to 1.01 | 0.65 | 0.55 | 0.998 | Bi 60% |
| 7 | 0.92 to 1.05 | 0.80 | 0.41 | 0.998 | Bi 62% |
| 8 | 0.98 to 1.16 | 0.63 | 0.37 | 0.998 | Bi 59% |
| 9 | 1.03 to 1.26 | 0.84 | 0.61 | 0.997 | Cl 57% |
| 10 | 1.15 to 1.38 | 1.82 | 0.84 | 0.997 | Cl 64% |
| 11 | 1.24 to 1.45 | 1.29 | 0.67 | 0.996 | Cl 65% |
| 12 | 1.34 to 1.57 | 1.69 | 0.84 | 0.995 | Cl 72% |
| 13 | 1.40 to 1.64 | 1.25 | 0.60 | 0.995 | Cl 73% |
| 14 | 1.56 to 1.70 | 0.82 | 0.62 | 0.994 | Cl 72% |
| 15 | 1.61 to 1.82 | 0.96 | 0.42 | 0.994 | Cl 76% |
| 16 | 1.63 to 1.87 | 0.91 | 0.43 | 0.993 | Cl 77% |
| 17 | 1.75 to 1.92 | 0.93 | 0.46 | 0.993 | Cl 78% |
| 18 | 1.81 to 1.98 | 0.81 | 0.34 | 0.993 | Cl 78% |
| 19 | 1.86 to 2.02 | 0.92 | 0.32 | 0.992 | Cl 78% |
| 20 | 1.92 to 2.10 | 1.18 | 0.32 | 0.991 | Cl 76% |
| 21 | 2.03 to 2.15 | 1.19 | 0.24 | 0.991 | Cl 74% |
| 22 | 2.07 to 2.19 | 1.20 | 0.27 | 0.990 | Cl 68% |
| 23 | 2.11 to 2.29 | 1.09 | 0.25 | 0.990 | Cl 67% |
| 24 | 2.20 to 2.33 | 1.15 | 0.27 | 0.989 | Cl 67% |
| 25 | 2.31 to 2.41 | 1.04 | 0.39 | 0.988 | Cl 67% |
| 26 | 2.38 to 2.47 | 1.14 | 0.34 | 0.988 | Cl 73% |
| 27 | 2.43 to 2.55 | 0.85 | 0.17 | 0.987 | Cl 70% |
| 28 | 2.50 to 2.63 | 0.94 | 0.13 | 0.986 | Cl 75% |
| 29 | 2.59 to 2.69 | 0.87 | 0.11 | 0.985 | Cl 75% |
| 30 | 2.66 to 2.74 | 0.90 | 0.16 | 0.985 | Cl 75% |
| 31 | 2.71 to 2.84 | 0.93 | 0.15 | 0.984 | Cl 75% |
| 32 | 2.79 to 2.96 | 0.96 | 0.14 | 0.983 | Cl 79% |
| 33 | 2.83 to 3.02 | 0.96 | 0.18 | 0.982 | Cl 84% |
| 34 | 2.90 to 3.08 | 0.92 | 0.16 | 0.981 | Cl 85% |
| 35 | 3.03 to 3.13 | 0.90 | 0.10 | 0.980 | Cl 86% |
| 36 | 3.06 to 3.19 | 0.91 | 0.11 | 0.979 | Cl 88% |
| 37 | 3.11 to 3.25 | 0.95 | 0.11 | 0.979 | Cl 89% |
| 38 | 3.19 to 3.28 | 0.95 | 0.11 | 0.978 | Cl 91% |
| 39 | 3.23 to 3.31 | 0.96 | 0.08 | 0.978 | Cl 91% |
| 40 | 3.27 to 3.36 | 1.02 | 0.08 | 0.977 | Cl 90% |
| 41 | 3.30 to 3.42 | 0.97 | 0.09 | 0.976 | Cl 91% |
| 42 | 3.34 to 3.49 | 0.99 | 0.10 | 0.976 | Cl 89% |
| 43 | 3.40 to 3.52 | 1.02 | 0.10 | 0.975 | Cl 89% |
| 44 | 3.44 to 3.57 | 1.02 | 0.10 | 0.974 | Cl 89% |
| 45 | 3.51 to 3.63 | 1.01 | 0.16 | 0.973 | Cl 89% |
| 46 | 3.60 to 3.67 | 0.93 | 0.15 | 0.972 | Cl 88% |
| 47 | 3.62 to 3.73 | 0.94 | 0.09 | 0.972 | Cl 89% |
| 48 | 3.70 to 3.78 | 0.94 | 0.07 | 0.971 | Cl 90% |
| 49 | 3.73 to 3.82 | 0.92 | 0.06 | 0.970 | Cl 88% |
| 50 | 3.78 to 3.88 | 0.95 | 0.07 | 0.969 | Cl 88% |
| 51 | 3.81 to 3.98 | 0.90 | 0.09 | 0.968 | Cl 86% |
| 52 | 3.91 to 4.07 | 0.88 | 0.07 | 0.967 | Cl 85% |
| 53 | 3.95 to 4.12 | 0.87 | 0.06 | 0.966 | Cl 88% |
| 54 | 4.02 to 4.18 | 0.92 | 0.08 | 0.965 | Cl 87% |
| 55 | 4.11 to 4.23 | 0.84 | 0.08 | 0.964 | Cl 87% |
| 56 | 4.22 to 4.28 | 0.86 | 0.04 | 0.963 | Cl 90% |
| 57 | 4.24 to 4.31 | 0.85 | 0.05 | 0.962 | Cl 87% |
| 58 | 4.28 to 4.39 | 0.92 | 0.08 | 0.961 | Cl 87% |
| 59 | 4.31 to 4.43 | 0.90 | 0.07 | 0.960 | Cl 89% |
| 60 | 4.34 to 4.46 | 0.85 | 0.08 | 0.960 | Cl 89% |
| 61 | 4.38 to 4.52 | 0.85 | 0.07 | 0.959 | Cl 89% |
| 62 | 4.42 to 4.56 | 0.76 | 0.06 | 0.958 | Cl 85% |
| 63 | 4.46 to 4.61 | 0.80 | 0.06 | 0.957 | Cl 89% |
| 64 | 4.51 to 4.66 | 0.81 | 0.09 | 0.956 | Cl 87% |
| 65 | 4.64 to 4.72 | 0.82 | 0.09 | 0.955 | Cl 90% |
| 66 | 4.67 to 4.76 | 0.80 | 0.10 | 0.954 | Cl 89% |
| 67 | 4.73 to 4.85 | 0.90 | 0.06 | 0.953 | Cl 92% |
| 68 | 4.79 to 4.90 | 0.94 | 0.08 | 0.952 | Cl 90% |
| 69 | 4.87 to 5.10 | 0.81 | 0.11 | 0.949 | Cl 87% |
| 70 | 4.92 to 5.21 | 0.86 | 0.12 | 0.948 | Cl 88% |
| 71 | 5.01 to 5.23 | 0.85 | 0.21 | 0.946 | Cl 86% |
| 72 | 5.07 to 5.29 | 0.89 | 0.21 | 0.945 | Cl 86% |
| 73 | 5.22 to 5.52 | 0.51 | 0.03 | 0.941 | Cl 79% |
| 74 | 5.31 to 5.56 | 0.60 | 0.04 | 0.939 | Cl 84% |
| 75 | 5.46 to 5.64 | 0.65 | 0.08 | 0.937 | Cl 85% |
| 76 | 5.50 to 5.66 | 0.70 | 0.09 | 0.936 | Cl 87% |
| 77 | 5.61 to 5.73 | 0.76 | 0.05 | 0.934 | Cl 89% |
| 78 | 5.68 to 5.79 | 0.68 | 0.09 | 0.933 | Cl 84% |
| 79 | 5.73 to 5.82 | 0.66 | 0.09 | 0.932 | Cl 83% |
| 80 | 5.76 to 5.87 | 0.76 | 0.09 | 0.931 | Cl 89% |
| 81 | 5.81 to 5.90 | 0.78 | 0.08 | 0.930 | Cl 92% |
| 82 | 5.87 to 5.93 | 0.79 | 0.05 | 0.929 | Cl 92% |
| 83 | 5.90 to 5.94 | 0.81 | 0.05 | 0.928 | Cl 92% |
| 84 | 5.92 to 6.01 | 0.80 | 0.06 | 0.928 | Cl 92% |
| 85 | 5.95 to 6.02 | 0.79 | 0.06 | 0.927 | Cl 92% |
| 86 | 6.00 to 6.07 | 0.83 | 0.06 | 0.926 | Cl 93% |
| 87 | 6.03 to 6.11 | 0.83 | 0.07 | 0.925 | Cl 92% |
| 88 | 6.09 to 6.14 | 0.80 | 0.09 | 0.924 | Cl 92% |
| 89 | 6.13 to 6.23 | 0.81 | 0.08 | 0.923 | Cl 89% |
| 90 | 6.15 to 6.26 | 0.75 | 0.09 | 0.922 | Cl 89% |
| 91 | 6.19 to 6.32 | 0.73 | 0.08 | 0.921 | Cl 90% |
| 92 | 6.23 to 6.34 | 0.76 | 0.14 | 0.920 | Cl 88% |
| 93 | 6.27 to 6.40 | 0.68 | 0.10 | 0.918 | Cl 89% |
| 94 | 6.40 to 6.50 | 0.48 | 0.09 | 0.916 | Cl 82% |
| 95 | 6.45 to 6.60 | 0.55 | 0.09 | 0.914 | Cl 83% |
| 96 | 6.55 to 6.70 | 0.61 | 0.09 | 0.912 | Cl 90% |
| 97 | 6.63 to 6.75 | 0.49 | 0.08 | 0.910 | Cl 86% |
| 98 | 6.73 to 6.82 | 0.53 | 0.09 | 0.907 | Cl 87% |
| 99 | 6.77 to 6.89 | 0.50 | 0.08 | 0.906 | Cl 86% |
| 100 | 6.85 to 6.95 | 0.42 | 0.08 | 0.905 | Cl 83% |
| 101 | 6.91 to 7.01 | 0.44 | 0.08 | 0.903 | Cl 85% |
| 102 | 6.94 to 7.04 | 0.44 | 0.07 | 0.902 | Cl 85% |
| 103 | 7.00 to 7.10 | 0.47 | 0.08 | 0.901 | Cl 87% |
| 104 | 7.04 to 7.14 | 0.42 | 0.07 | 0.899 | Cl 88% |
| 105 | 7.06 to 7.19 | 0.46 | 0.06 | 0.898 | Cl 90% |
| 106 | 7.07 to 7.24 | 0.45 | 0.06 | 0.897 | Cl 91% |
| 107 | 7.16 to 7.30 | 0.43 | 0.09 | 0.896 | Cl 90% |
| 108 | 7.20 to 7.34 | 0.42 | 0.06 | 0.895 | Cl 91% |
| 109 | 7.26 to 7.37 | 0.39 | 0.10 | 0.893 | Cl 91% |
| 110 | 7.30 to 7.44 | 0.32 | 0.10 | 0.892 | Cl 91% |
| 111 | 7.36 to 7.51 | 0.31 | 0.09 | 0.890 | Cl 92% |
| 112 | 7.42 to 7.53 | 0.27 | 0.12 | 0.889 | Cl 91% |
| 113 | 7.46 to 7.58 | 0.32 | 0.11 | 0.888 | Cl 91% |
| 114 | 7.52 to 7.65 | 0.34 | 0.09 | 0.886 | Cl 91% |
| 115 | 7.61 to 7.69 | 0.31 | 0.10 | 0.884 | Cl 92% |
| 116 | 7.66 to 7.72 | 0.34 | 0.09 | 0.883 | Cl 94% |
| 117 | 7.69 to 7.82 | 0.44 | 0.04 | 0.881 | Cl 95% |
| 118 | 7.72 to 7.88 | 0.37 | 0.06 | 0.879 | Cl 92% |
| 119 | 7.77 to 7.91 | 0.33 | 0.06 | 0.878 | Cl 90% |
| 120 | 7.91 to 8.01 | 0.24 | 0.05 | 0.875 | Cl 86% |
| 121 | 7.98 to 8.11 | 0.19 | 0.04 | 0.873 | Cl 93% |
| 122 | 8.02 to 8.17 | 0.22 | 0.04 | 0.872 | Cl 92% |
| 123 | 8.09 to 8.21 | 0.20 | 0.04 | 0.870 | Cl 92% |
| 124 | 8.13 to 8.27 | 0.17 | 0.03 | 0.868 | Cl 89% |
| 125 | 8.27 to 8.34 | 0.11 | 0.05 | 0.865 | Cl 90% |
| 126 | 8.32 to 8.46 | 0.09 | 0.09 | 0.863 | Cl 90% |
| 127 | 8.37 to 8.57 | 0.08 | 0.07 | 0.861 | Cl 91% |
| 128 | 8.42 to 8.66 | 0.15 | 0.08 | 0.858 | Cl 91% |
| 129 | 8.90 to 9.07 | 0.73 | 0.03 | 0.844 | Cl 58% |
| 130 | 8.92 to 9.11 | 0.72 | 0.17 | 0.843 | Cl 66% |
| 131 | 9.10 to 9.14 | 0.36 | 0.03 | 0.840 | Cl 89% |
| 132 | 9.12 to 9.17 | 0.36 | 0.04 | 0.839 | Cl 89% |
| 133 | 9.16 to 9.21 | 0.33 | 0.03 | 0.838 | Cl 89% |
| 134 | 9.17 to 9.24 | 0.37 | 0.08 | 0.838 | Cl 87% |
| 135 | 9.30 to 9.33 | 0.31 | 0.02 | 0.834 | Cl 96% |
| 136 | 9.32 to 9.35 | 0.43 | 0.05 | 0.833 | Cl 87% |
| 137 | 9.35 to 9.37 | 0.30 | 0.03 | 0.832 | Cl 97% |
| 138 | 9.37 to 9.41 | 0.47 | 0.13 | 0.831 | Cl 90% |
| 139 | 9.38 to 9.42 | 0.55 | 0.12 | 0.831 | Cl 82% |
| 140 | 9.42 to 9.44 | 0.46 | 0.04 | 0.830 | Cl 92% |
| 141 | 9.44 to 9.48 | 0.39 | 0.02 | 0.829 | Cl 92% |
| 142 | 9.45 to 9.73 | 0.58 | 0.06 | 0.825 | Cl 60% |
| 143 | 9.54 to 9.88 | 0.61 | 0.11 | 0.822 | Cl 58% |
| 144 | 9.85 to 10.10 | 0.64 | 0.09 | 0.812 | Al 51% |
| 145 | 10.02 to 10.15 | 0.50 | 0.04 | 0.809 | Al 54% |
| 146 | 10.04 to 10.25 | 0.56 | 0.10 | 0.806 | Al 55% |
| 147 | 10.12 to 10.39 | 0.56 | 0.06 | 0.803 | Al 57% |
| 148 | 10.39 to 10.62 | 0.48 | 0.04 | 0.795 | Al 58% |
| 149 | 10.50 to 10.69 | 0.44 | 0.05 | 0.792 | Al 58% |
| 150 | 10.58 to 10.90 | 0.38 | 0.05 | 0.788 | Al 61% |
| 151 | 10.74 to 11.25 | 0.42 | 0.04 | 0.778 | Al 63% |
| 152 | 11.09 to 11.36 | 0.39 | 0.04 | 0.769 | Al 65% |
| 153 | 11.19 to 11.69 | 0.45 | 0.04 | 0.762 | Al 66% |
| 154 | 11.70 to 11.94 | 0.26 | 0.05 | 0.748 | Al 71% |
| 155 | 11.85 to 12.02 | 0.33 | 0.07 | 0.744 | Al 71% |
| 156 | 11.94 to 12.07 | 0.31 | 0.05 | 0.742 | Al 72% |
| 157 | 12.04 to 12.15 | 0.28 | 0.02 | 0.739 | Al 73% |
| 158 | 12.10 to 12.40 | 0.36 | 0.05 | 0.734 | Al 73% |
| 159 | 12.20 to 12.55 | 0.37 | 0.03 | 0.730 | Al 73% |
| 160 | 12.29 to 12.64 | 0.35 | 0.04 | 0.724 | Al 74% |
| 161 | 12.49 to 12.71 | 0.35 | 0.03 | 0.720 | Al 75% |
| 162 | 12.63 to 12.85 | 0.36 | 0.04 | 0.716 | Al 76% |
| 163 | 12.69 to 12.96 | 0.37 | 0.04 | 0.712 | Al 76% |
| 164 | 12.90 to 13.09 | 0.37 | 0.03 | 0.707 | Al 76% |
| 165 | 13.02 to 13.21 | 0.37 | 0.02 | 0.702 | Al 78% |
| 166 | 13.15 to 13.39 | 0.39 | 0.03 | 0.697 | Al 77% |
| 167 | 13.28 to 13.54 | 0.38 | 0.04 | 0.692 | Al 77% |
| 168 | 13.50 to 14.58 | 0.37 | 0.01 | 0.667 | Al 76% |

#### Expansion to first order

Warming at a fixed cell builds up a thermal pressure, positive in compression, whose slope with temperature is Σ c·γᵢ/V over the modes, where c is a mode's heat capacity. Letting the cell yield turns that into α = S·Σ c·γ/V. At 300 K, Cv = 2.7177 k per atom and V = 24.610 Å³ per atom, so Cv/V = 1.5246 MPa/K.

| Direction | γ, weighted by heat capacity | Thermal pressure's slope (MPa/K) | α (10⁻⁶/K) |
| --- | --- | --- | --- |
| xx | 0.838 | 1.277 | 16.94 |
| yy | 0.603 | 0.920 | 18.18 |
| zz | 0.668 | 1.018 | 34.59 |
| yz | −0.091 | −0.138 | −44.75 |
| xz | −0.012 | −0.018 | −9.20 |
| xy | 0.076 | 0.116 | 18.80 |

The first three add up to a volume coefficient of 69.7×10⁻⁶/K, and the shears are engineering strains. The tensor's principal values are 0.8, 16.3, 52.6×10⁻⁶/K. Zero-point motion alone swells the static cell by 0.70% in volume. The heat capacity at constant pressure adds T·V·α·C·α, which is 0.0439 k per atom at 300 K.

| T (K) | γ = αBV/Cv | α along a (10⁻⁶/K) | along b | along c | α volume | Volume over the static one (%) | Cp (J/(K mol of atoms)) |
| --- | --- | --- | --- | --- | --- | --- | --- |
| 30 | 1.654 | 0.46 | 4.23 | 21.76 | 22.72 | 0.732 | 3.167 |
| 40 | 1.442 | 1.88 | 5.43 | 26.75 | 29.69 | 0.758 | 4.749 |
| 50 | 1.286 | 3.44 | 6.59 | 30.29 | 35.51 | 0.791 | 6.371 |
| 75 | 1.045 | 7.04 | 9.11 | 35.73 | 46.34 | 0.894 | 10.251 |
| 100 | 0.917 | 9.83 | 10.93 | 38.77 | 53.53 | 1.020 | 13.510 |
| 125 | 0.844 | 11.87 | 12.18 | 40.65 | 58.42 | 1.160 | 16.044 |
| 150 | 0.799 | 13.34 | 13.05 | 41.90 | 61.82 | 1.311 | 17.961 |
| 200 | 0.749 | 15.23 | 14.12 | 43.36 | 66.01 | 1.631 | 20.501 |
| 250 | 0.724 | 16.29 | 14.70 | 44.15 | 68.32 | 1.968 | 22.007 |
| 300 | 0.710 | 16.94 | 15.05 | 44.61 | 69.71 | 2.313 | 22.961 |
| 350 | 0.701 | 17.35 | 15.27 | 44.90 | 70.60 | 2.664 | 23.605 |
| 400 | 0.696 | 17.63 | 15.42 | 45.10 | 71.20 | 3.018 | 24.065 |
| 450 | 0.692 | 17.83 | 15.52 | 45.24 | 71.62 | 3.376 | 24.411 |
| 500 | 0.689 | 17.98 | 15.60 | 45.34 | 71.93 | 3.734 | 24.683 |
| 600 | 0.685 | 18.17 | 15.70 | 45.47 | 72.34 | 4.456 | 25.091 |

Under 30 K the mesh is too coarse for the few modes that count. By 700 K the strain from warming has passed 1.7% in the mean or 3% in one direction, and a theory of first order gives no value.

#### The quasi-harmonic approximation over volume

At each of these volumes the cell's shape and the atoms were relaxed in the static potential, and the phonons were calculated again. Energies are in meV per atom, the static one being measured from the static minimum.

| Change (%) | Volume (Å³/atom) | Static energy | Static pressure (GPa) | Lowest mode (THz) | Mean (THz) | Phonons' free energy at 0 K | 300 K | 600 K | 900 K | In the fit |
| --- | --- | --- | --- | --- | --- | --- | --- | --- | --- | --- |
| −3.5 | 23.749 | 1.67 | 0.664 | 0.13 | 6.281 | 38.96 | −10.35 | −134.36 | −297.62 | yes |
| −2.0 | 24.118 | 0.52 | 0.349 | 0.11 | 6.230 | 38.65 | −11.30 | −136.18 | −300.33 | yes |
| −1.0 | 24.364 | 0.12 | 0.165 | 0.05i | 6.199 | 38.46 | −11.89 | −137.31 | −302.00 | yes |
| 0.0 | 24.610 | 0.00 | 0.000 | 0.11i | 6.171 | 38.28 | −12.45 | −138.40 | −303.63 | yes |
| 1.0 | 24.857 | 0.11 | −0.146 | 0.15i | 6.145 | 38.12 | −12.96 | −139.36 | −305.05 | yes |
| 2.0 | 25.103 | 0.44 | −0.276 | 0.17i | 6.122 | 37.98 | −13.42 | −140.25 | −306.37 | yes |
| 3.5 | 25.472 | 1.27 | −0.439 | 0.21i | 6.092 | 37.79 | −14.10 | −141.57 | −308.33 | yes |
| 5.0 | 25.841 | 2.44 | −0.567 | 0.24i | 6.066 | 37.63 | −14.68 | −142.66 | −309.94 | yes |
| 7.0 | 26.333 | 4.38 | −0.689 | 0.28i | 6.041 | 37.48 | −15.38 | −144.03 | −311.98 | yes |
| 9.5 | 26.948 | 7.21 | −0.772 | 0.30i | 6.021 | 37.35 | −16.05 | −145.33 | −313.91 | yes |

Modes that are imaginary or under 0.1 THz are left out of the sums, and take their entropy with them. So the fit uses the longest run of volumes round the static one in which a real lowest mode keeps a third of its frequency, the share that is left out changes by under 0.05%, the cell relaxed, and the results lie on smooth curves.

The static energy is fitted by a third-order Birch–Murnaghan curve, which gives the calculated pressures within 0.02 GPa, and the phonons' free energy by a parabola, which misses it at 300 K by at most 0.023 meV per atom. Their sum F is least at the equilibrium volume. There B = V·∂²F/∂V², α = (∂s/∂V)/B with s the entropy, and Cp = Cv + T·V·B·α².

| T (K) | Volume (Å³/atom) | B (GPa) | α volume (10⁻⁶/K) | The same to first order | Cp (J/(K mol of atoms)) |
| --- | --- | --- | --- | --- | --- |
| 0 | 24.7745 | 15.3 | 0.0 | 0.0 | 0.000 |
| 50 | 24.7953 | 15.2 | 33.6 | 35.5 | 6.408 |
| 75 | 24.8201 | 15.1 | 44.0 | 46.3 | 10.288 |
| 100 | 24.8497 | 14.9 | 50.9 | 53.5 | 13.541 |
| 125 | 24.8825 | 14.8 | 55.5 | 58.4 | 16.067 |
| 150 | 24.9185 | 14.7 | 58.6 | 61.8 | 17.973 |
| 200 | 24.9936 | 14.4 | 62.3 | 66.0 | 20.488 |
| 250 | 25.0728 | 14.2 | 64.1 | 68.3 | 21.966 |
| 300 | 25.1544 | 14.0 | 64.9 | 69.7 | 22.889 |
| 350 | 25.2360 | 13.8 | 65.0 | 70.6 | 23.500 |
| 400 | 25.3184 | 13.6 | 64.8 | 71.2 | 23.924 |
| 450 | 25.4000 | 13.4 | 64.3 | 71.6 | 24.232 |
| 500 | 25.4816 | 13.3 | 63.6 | 71.9 | 24.461 |
| 600 | 25.6415 | 13.1 | 61.8 | 72.3 | 24.775 |
| 700 | 25.7975 | 12.9 | 59.4 | none | 24.971 |
| 800 | 25.9479 | 12.8 | 56.7 | none | 25.097 |
| 900 | 26.0918 | 12.8 | 53.7 | none | 25.178 |
| 1000 | 26.2278 | 12.9 | 50.6 | none | 25.229 |

#### Error bars

The first-order calculation was repeated with a supercell of 728 atoms, a mesh of 6×6×4 and strains of ±1.0%. Its lowest mode is 0.17i THz. At 300 K the two runs give the following.

| Run | α along a (10⁻⁶/K) | along b | along c | α volume | γ = αBV/Cv | Static B (GPa) | Cp (J/(K mol of atoms)) | Entropy (J/(K mol of atoms)) |
| --- | --- | --- | --- | --- | --- | --- | --- | --- |
| Main | 16.94 | 15.05 | 44.61 | 69.71 | 0.71 | 15.53 | 22.96 | 31.48 |
| Repeated | 17.44 | 14.83 | 44.48 | 69.60 | 0.71 | 15.57 | 22.96 | 31.48 |

The fit over volume was repeated without an outer volume.

| Fit | B (GPa) | α volume (10⁻⁶/K) |
| --- | --- | --- |
| All volumes | 13.98 | 64.85 |
| Without the smallest | 14.02 | 64.44 |
| Without the largest | 14.09 | 64.21 |

The potential was tested against r²SCAN+rVV10 in a cell of 56 atoms of ordering F2-2, at rest and with every atom moved at random by about 0.06 Å along each axis, one way and then the opposite way. The part of the forces that changes sign is harmonic, and the part that keeps its sign is anharmonic.

| Part | DFT's rms force (eV/Å) | The potential's over DFT's, by least squares | Rms miss |
| --- | --- | --- | --- |
| Harmonic | 0.5698 | 0.99 | 5% |
| Anharmonic | 0.1501 | 1.00 | 3% |

Scaling each set of constants to match DFT gives a further row. The expansion goes as the cubic constants over the square of the harmonic ones, γ as their plain ratio, B as the harmonic ones, and the entropy as −1.5R times their logarithm.

| Value | Source | Arithmetic | Change |
| --- | --- | --- | --- |
| Volume expansion, first order (10⁻⁶/K) | supercell, mesh and strain | 69.60 − 69.71 | −0.11 |
| Volume expansion, first order (10⁻⁶/K) | the two theories | 64.85 − 69.71 | −4.86 |
| Volume expansion, first order (10⁻⁶/K) | the potential against DFT | 69.71 × (0.99²/1.00 − 1) | −1.39 |
| Volume expansion, quasi-harmonic over volume (10⁻⁶/K) | the two theories | 69.71 − 64.85 | 4.86 |
| Volume expansion, quasi-harmonic over volume (10⁻⁶/K) | the fit's range | 64.21 − 64.85 | −0.64 |
| Volume expansion, quasi-harmonic over volume (10⁻⁶/K) | the potential against DFT | 64.85 × (0.99²/1.00 − 1) | −1.29 |
| Grüneisen parameter, αBV/Cv | supercell, mesh and strain | 0.71 − 0.71 | 0.00 |
| Grüneisen parameter, αBV/Cv | the two theories | −4.86 × 0.0102, which is BV/Cv in 10⁶ K | −0.05 |
| Grüneisen parameter, αBV/Cv | the potential against DFT | 0.71 × (0.99/1.00 − 1) | −0.01 |
| Cp (J/(K mol of atoms)) | supercell, mesh and strain | 22.96 − 22.96 | 0.00 |
| Cp (J/(K mol of atoms)) | the expansion's bar | 2 × 5.06/69.71 × 0.37, which is Cp − Cv | 0.05 |
| Vibrational entropy (J/(K mol of atoms)) | supercell, mesh and strain | 31.48 − 31.48 | 0.00 |
| Vibrational entropy (J/(K mol of atoms)) | the potential against DFT | 1.5R × ln 0.99 | −0.13 |
| Static bulk modulus (GPa) | supercell, mesh and strain | 15.57 − 15.53 | 0.04 |
| Static bulk modulus (GPa) | the potential against DFT | 15.53 × (1/0.99 − 1) | 0.16 |
| Bulk modulus, quasi-harmonic over volume (GPa) | the fit's range | 14.09 − 13.98 | 0.11 |
| Bulk modulus, quasi-harmonic over volume (GPa) | the potential against DFT | 13.98 × (1/0.99 − 1) | 0.14 |

A value's bar is the root of the sum of the squares of its changes, and at least one in the last place that is printed.

### The polymorph's values

| At 300 K | Value | Error bar | The bar covers | Spread among orderings |
| --- | --- | --- | --- | --- |
| Volume expansion, first order (10⁻⁶/K) | 69.4 | ±4.2 | supercell, mesh and strain; the two theories; the potential against DFT | 0.9 |
| Volume expansion, quasi-harmonic over volume (10⁻⁶/K) | 66.3 | ±4.1 | the two theories; the fit's range; the potential against DFT | 1.3 |
| Grüneisen parameter, αBV/Cv | 0.70 | ±0.04 | supercell, mesh and strain; the two theories; the potential against DFT | 0.02 |
| Cp (J/(K mol of atoms)) | 22.98 | ±0.04 | supercell, mesh and strain; the expansion's bar | 0.02 |
| Vibrational entropy (J/(K mol of atoms)) | 31.42 | ±0.22 | supercell, mesh and strain; the potential against DFT | 0.04 |
| Static bulk modulus (GPa) | 15.5 | ±0.3 | supercell, mesh and strain; the potential against DFT | 0.2 |
| Bulk modulus, quasi-harmonic over volume (GPa) | 13.9 | ±0.3 | the fit's range; the potential against DFT | 0.2 |
| Cp (J/(g K)) | 0.496 | ±0.001 | supercell, mesh and strain; the expansion's bar | 0.000 |
| Debye temperature of the hot limit, from the mean square frequency (K) | 433 | not calculated | nothing | 2 |

The linear expansion of ordering F2-22 at 300 K, to first order and in 10⁻⁶/K, is:

| Run | Along a | Along b | Along c | Least principal value | Middle | Greatest |
| --- | --- | --- | --- | --- | --- | --- |
| Main | 10.0 | 25.8 | 42.5 | 5.2 | 20.0 | 44.7 |
| Repeated with other settings | 10.3 | 24.7 | 44.7 | 5.2 | 19.5 | 46.4 |

As a test, six supercells were drawn from the harmonic phonons' own distribution of displacements, with zero-point motion. This is the rms force that the harmonic constants miss in them, as a share of the whole, at the first of 100, 300 and 600 K where it passes 40%. The test's supercell is smaller than the phonons', and has harmonic constants of its own. A large share need not shift an element's mean frequency much.

| T (K) | All atoms of ordering F2-22 | Al | Bi | Cl |
| --- | --- | --- | --- | --- |
| 600 | 39% | 42% | 35% | 37% |

| T (K) | All atoms of ordering F2-1 | Al | Cl | Bi |
| --- | --- | --- | --- | --- |
| 600 | 37% | 39% | 36% | 41% |

| T (K) | All atoms of ordering F2-2 | Al | Cl | Bi |
| --- | --- | --- | --- | --- |
| 600 | 38% | 37% | 38% | 43% |

Each error bar is the weighted mean of the orderings' own. No bar covers anharmonicity beyond the quasi-harmonic level or the functional's error. The test against DFT enters only as overall ratios of the forces in a fixed cell, and strains nothing, so the potential's error can be far over these bars, most of all in the bulk modulus. For these phonons DFT's structure of ordering F2-1 was relaxed afresh in the learned potential, which changed it by −0.6% in volume and up to 0.39 Å in an atom's place. The phonons are those of the result, which can differ from the search's structure too. With the force constants interpolated between the supercell's own wave vectors, ordering F2-1 has imaginary modes down to 0.14i THz, which are left out of any sum that meets them. At q = (−1/20, 1/5, −2/5) in the conventional cell's reciprocal axes, interpolation gives 0.14i THz, and a supercell that holds that wave vector gives 0.26 THz. So that mode is an artefact of the interpolation. With the force constants interpolated between the supercell's own wave vectors, ordering F2-2 has imaginary modes down to 0.19i THz, which are left out of any sum that meets them. At q = (−1/18, 2/9, −4/9) in the conventional cell's reciprocal axes, interpolation gives 0.19i THz, and a supercell that holds that wave vector gives 0.28 THz. So that mode is an artefact of the interpolation. For Al in ordering F2-22 42% of the rms force isn't harmonic at 600 K, so that element's motion is rough from there. For Bi in ordering F2-1 41% of the rms force isn't harmonic at 600 K, so that element's motion is rough from there. For Bi in ordering F2-2 43% of the rms force isn't harmonic at 600 K, so that element's motion is rough from there. No separate long-range electric term is added to the phonons, so the splitting of longitudinal from transverse optical modes is missing at Γ and rough near it. Values above room temperature assume that the phase survives.

## Thermal conductivity of the lattice of polymorph F2

The phonons here are calculated in the learned interatomic potential that was used for the structure search.

Phonons carry heat in two ways. Each mode travels as a particle until it is scattered, which gives κ = Σ c·v·v·τ/V from its heat capacity c, group velocity v and lifetime τ. Where branches lie closer together than their widths, heat also passes between them like a wave. That second part, the coherence, comes from the terms of the Green–Kubo formula that join two different branches at one wave vector, each weighted by a Lorentzian of their difference in frequency with the sum of their widths. It is negligible in simple crystals, but its share grows with temperature, and it can dominate in large or soft cells. Both need the modes' widths, and so the cubic part of the energy.

Polymorph F2 is an ensemble of orderings. The values are for ordering F2-22 (P1, 56 atoms), ordering F2-1 (P-1, 56 atoms) and ordering F2-2 (P-1, 56 atoms), which stand for 74%, 19% and 8% of its weight at 300 K, each for itself and for any uncalculated orderings that are assigned to it. Its values are their averages with those weights, scaled to add up to one, at every temperature, and a spread is their weighted standard deviation. Each is a periodic ordering, so disorder within a crystal isn't included.

### Ordering F2-22

The structure (56 atoms in the primitive cell) is at rest in the potential, and its harmonic constants come from a supercell of 1680 atoms.

#### How anharmonic it is

Six supercells were drawn at each temperature from the harmonic phonons' own distribution of displacements, with zero-point motion and without modes under 0.3 THz. The measure is the rms of the force that the harmonic constants miss, over the rms of the whole force. The test's supercell is smaller than the phonons', and has harmonic constants of its own. Perturbation theory is taken here to be rough where that passes 0.4.

| T (K) | All atoms | Al | Bi | Cl |
| --- | --- | --- | --- | --- |
| 100 | 0.204 | 0.207 | 0.183 | 0.205 |
| 300 | 0.297 | 0.316 | 0.283 | 0.290 |
| 600 | 0.387 | 0.424 | 0.354 | 0.375 |

#### Third-order force constants

Each atom of the primitive cell was moved by ±0.03 Å along each axis, together with each atom within 6.39 Å of it, in a supercell of 112 atoms. That took 90,072 supercells. From the force F on a third atom, Φ = −[F(+,+) − F(+,−) − F(−,+) + F(−,−)]/(4h²), where h is the step. The constants were kept for the 58,952 ordered sets of three atoms, the first in the primitive cell, that all lie within that range of one another. They should not depend on the order of the three, and averaging over the orders changed them by 0.69%. They should also sum to zero over any one atom, since moving the whole crystal costs nothing. The cut-off breaks that rule slightly, and restoring it changed them by 0.99%.

#### Widths

A mode decays into two others, or merges with one, at a rate given by the golden rule, and its width is that rate over 2π. The sum runs over a mesh of 64 wave vectors, of which 36 are distinct, with tetrahedra for the conservation of energy. Natural isotopes add a width that doesn't depend on temperature. Widths here are full widths in THz, and a lifetime is τ = 1/(2π × width). These are the optical modes at Γ. The rule fails for a mode that is wider than its frequency, and overstates the isotopes' width in a flat branch. No separate long-range electric term is added to the phonons, so the splitting of longitudinal from transverse optical modes is missing at Γ and rough near it.

| Mode | THz | Width at 100 K | 300 K | 600 K | From isotopes | Lifetime at 300 K (ps) |
| --- | --- | --- | --- | --- | --- | --- |
| 4 | 0.86 | 0.0068 | 0.0225 | 0.0455 | 0.0000 | 7.07 |
| 5 | 0.90 | 0.0066 | 0.0220 | 0.0445 | 0.0000 | 7.24 |
| 6 | 0.97 | 0.0043 | 0.0147 | 0.0300 | 0.0000 | 10.8 |
| 7 | 1.00 | 0.0089 | 0.0293 | 0.0592 | 0.0001 | 5.42 |
| 8 | 1.06 | 0.0067 | 0.0226 | 0.0457 | 0.0000 | 7.03 |
| 9 | 1.21 | 0.0082 | 0.0279 | 0.0568 | 0.0000 | 5.69 |
| 10 | 1.25 | 0.0141 | 0.0466 | 0.0943 | 0.0001 | 3.41 |
| 11 | 1.40 | 0.0120 | 0.0403 | 0.0818 | 0.0001 | 3.94 |
| 12 | 1.52 | 0.0116 | 0.0391 | 0.0795 | 0.0001 | 4.06 |
| 13 | 1.58 | 0.0153 | 0.0501 | 0.1015 | 0.0002 | 3.16 |
| 14 | 1.66 | 0.0105 | 0.0376 | 0.0770 | 0.0001 | 4.23 |
| 15 | 1.70 | 0.0138 | 0.0459 | 0.0932 | 0.0002 | 3.45 |
| 16 | 1.80 | 0.0156 | 0.0535 | 0.1091 | 0.0006 | 2.94 |
| 17 | 1.82 | 0.0121 | 0.0434 | 0.0891 | 0.0003 | 3.64 |
| 18 | 1.87 | 0.0161 | 0.0564 | 0.1154 | 0.0006 | 2.80 |
| 19 | 1.91 | 0.0148 | 0.0511 | 0.1043 | 0.0002 | 3.10 |
| 20 | 2.09 | 0.0203 | 0.0685 | 0.1393 | 0.0006 | 2.30 |
| 21 | 2.18 | 0.0138 | 0.0478 | 0.0976 | 0.0003 | 3.31 |
| 22 | 2.19 | 0.0222 | 0.0741 | 0.1503 | 0.0015 | 2.11 |
| 23 | 2.37 | 0.0193 | 0.0672 | 0.1371 | 0.0112 | 2.03 |
| 24 | 2.43 | 0.0219 | 0.0754 | 0.1536 | 0.0035 | 2.02 |
| 25 | 2.50 | 0.0203 | 0.0707 | 0.1443 | 0.0070 | 2.05 |
| 26 | 2.60 | 0.0175 | 0.0681 | 0.1413 | 0.0002 | 2.33 |
| 27 | 2.65 | 0.0239 | 0.0946 | 0.1963 | 0.0024 | 1.64 |
| 28 | 2.78 | 0.0191 | 0.0769 | 0.1602 | 0.0018 | 2.02 |
| 29 | 2.85 | 0.0223 | 0.0859 | 0.1784 | 0.0006 | 1.84 |
| 30 | 2.88 | 0.0212 | 0.0830 | 0.1723 | 0.0029 | 1.85 |
| 31 | 2.91 | 0.0223 | 0.0875 | 0.1828 | 0.0007 | 1.81 |
| 32 | 2.96 | 0.0183 | 0.0752 | 0.1568 | 0.0002 | 2.11 |
| 33 | 2.99 | 0.0219 | 0.0856 | 0.1779 | 0.0089 | 1.68 |
| 34 | 3.07 | 0.0193 | 0.0755 | 0.1574 | 0.0036 | 2.01 |
| 35 | 3.11 | 0.0253 | 0.1050 | 0.2201 | 0.0042 | 1.46 |
| 36 | 3.16 | 0.0249 | 0.0912 | 0.1876 | 0.0059 | 1.64 |
| 37 | 3.19 | 0.0208 | 0.0836 | 0.1748 | 0.0038 | 1.82 |
| 38 | 3.22 | 0.0267 | 0.1049 | 0.2184 | 0.0054 | 1.44 |
| 39 | 3.29 | 0.0230 | 0.0955 | 0.2001 | 0.0003 | 1.66 |
| 40 | 3.38 | 0.0259 | 0.1046 | 0.2181 | 0.0070 | 1.43 |
| 41 | 3.41 | 0.0227 | 0.1010 | 0.2131 | 0.0000 | 1.58 |
| 42 | 3.43 | 0.0214 | 0.0918 | 0.1935 | 0.0066 | 1.62 |
| 43 | 3.46 | 0.0287 | 0.1094 | 0.2265 | 0.0038 | 1.41 |
| 44 | 3.52 | 0.0230 | 0.0946 | 0.1977 | 0.0000 | 1.68 |
| 45 | 3.60 | 0.0231 | 0.0905 | 0.1879 | 0.0064 | 1.64 |
| 46 | 3.62 | 0.0203 | 0.0838 | 0.1751 | 0.0007 | 1.88 |
| 47 | 3.65 | 0.0243 | 0.1033 | 0.2167 | 0.0036 | 1.49 |
| 48 | 3.70 | 0.0197 | 0.0795 | 0.1657 | 0.0038 | 1.91 |
| 49 | 3.76 | 0.0261 | 0.0997 | 0.2062 | 0.0027 | 1.55 |
| 50 | 3.82 | 0.0269 | 0.1026 | 0.2120 | 0.0092 | 1.42 |
| 51 | 3.89 | 0.0233 | 0.0934 | 0.1948 | 0.0040 | 1.63 |
| 52 | 3.90 | 0.0274 | 0.1147 | 0.2399 | 0.0051 | 1.33 |
| 53 | 3.95 | 0.0226 | 0.0957 | 0.2007 | 0.0017 | 1.63 |
| 54 | 4.04 | 0.0303 | 0.1181 | 0.2453 | 0.0005 | 1.34 |
| 55 | 4.08 | 0.0234 | 0.0955 | 0.1991 | 0.0035 | 1.61 |
| 56 | 4.17 | 0.0241 | 0.0928 | 0.1925 | 0.0041 | 1.64 |
| 57 | 4.23 | 0.0299 | 0.1175 | 0.2448 | 0.0049 | 1.30 |
| 58 | 4.29 | 0.0535 | 0.1981 | 0.4077 | 0.0032 | 0.791 |
| 59 | 4.35 | 0.0250 | 0.0988 | 0.2058 | 0.0071 | 1.50 |
| 60 | 4.38 | 0.0249 | 0.0947 | 0.1960 | 0.0120 | 1.49 |
| 61 | 4.50 | 0.0278 | 0.1059 | 0.2191 | 0.0021 | 1.47 |
| 62 | 4.53 | 0.0425 | 0.1599 | 0.3296 | 0.0254 | 0.859 |
| 63 | 4.56 | 0.0328 | 0.1199 | 0.2465 | 0.0007 | 1.32 |
| 64 | 4.68 | 0.0340 | 0.1237 | 0.2547 | 0.0060 | 1.23 |
| 65 | 4.77 | 0.0435 | 0.1798 | 0.3755 | 0.0061 | 0.856 |
| 66 | 4.84 | 0.0267 | 0.0940 | 0.1925 | 0.0068 | 1.58 |
| 67 | 4.94 | 0.0359 | 0.1471 | 0.3078 | 0.0026 | 1.06 |
| 68 | 4.97 | 0.0389 | 0.1531 | 0.3185 | 0.0036 | 1.02 |
| 69 | 5.09 | 0.0332 | 0.1397 | 0.2937 | 0.0011 | 1.13 |
| 70 | 5.11 | 0.0435 | 0.1798 | 0.3762 | 0.0025 | 0.873 |
| 71 | 5.15 | 0.0403 | 0.1613 | 0.3370 | 0.0047 | 0.958 |
| 72 | 5.31 | 0.0393 | 0.1679 | 0.3527 | 0.0055 | 0.918 |
| 73 | 5.40 | 0.0362 | 0.1554 | 0.3272 | 0.0057 | 0.988 |
| 74 | 5.45 | 0.0318 | 0.1346 | 0.2830 | 0.0084 | 1.11 |
| 75 | 5.50 | 0.0477 | 0.2085 | 0.4388 | 0.0089 | 0.732 |
| 76 | 5.52 | 0.0356 | 0.1510 | 0.3179 | 0.0058 | 1.02 |
| 77 | 5.58 | 0.0425 | 0.1836 | 0.3868 | 0.0045 | 0.846 |
| 78 | 5.60 | 0.0369 | 0.1491 | 0.3118 | 0.0053 | 1.03 |
| 79 | 5.67 | 0.0477 | 0.1995 | 0.4181 | 0.0053 | 0.777 |
| 80 | 5.72 | 0.0436 | 0.1609 | 0.3323 | 0.0030 | 0.971 |
| 81 | 5.75 | 0.0426 | 0.1847 | 0.3896 | 0.0085 | 0.824 |
| 82 | 5.79 | 0.0374 | 0.1581 | 0.3324 | 0.0057 | 0.971 |
| 83 | 5.85 | 0.0500 | 0.2056 | 0.4300 | 0.0112 | 0.734 |
| 84 | 5.89 | 0.0435 | 0.1917 | 0.4044 | 0.0157 | 0.767 |
| 85 | 5.93 | 0.0407 | 0.1800 | 0.3797 | 0.0097 | 0.839 |
| 86 | 5.98 | 0.0464 | 0.1892 | 0.3955 | 0.0137 | 0.785 |
| 87 | 6.03 | 0.0481 | 0.1881 | 0.3918 | 0.0036 | 0.830 |
| 88 | 6.04 | 0.0425 | 0.1784 | 0.3746 | 0.0071 | 0.858 |
| 89 | 6.14 | 0.0494 | 0.1978 | 0.4130 | 0.0187 | 0.735 |
| 90 | 6.19 | 0.0502 | 0.2113 | 0.4445 | 0.0188 | 0.692 |
| 91 | 6.23 | 0.0480 | 0.1839 | 0.3823 | 0.0000 | 0.865 |
| 92 | 6.30 | 0.0570 | 0.2144 | 0.4446 | 0.0059 | 0.722 |
| 93 | 6.38 | 0.0463 | 0.1715 | 0.3545 | 0.0066 | 0.894 |
| 94 | 6.41 | 0.0454 | 0.1681 | 0.3474 | 0.0032 | 0.929 |
| 95 | 6.45 | 0.0487 | 0.1882 | 0.3912 | 0.0051 | 0.824 |
| 96 | 6.55 | 0.0469 | 0.1809 | 0.3759 | 0.0046 | 0.858 |
| 97 | 6.63 | 0.0431 | 0.1655 | 0.3441 | 0.0020 | 0.950 |
| 98 | 6.69 | 0.0586 | 0.2324 | 0.4857 | 0.0055 | 0.669 |
| 99 | 6.71 | 0.0558 | 0.1999 | 0.4123 | 0.0104 | 0.757 |
| 100 | 6.77 | 0.0603 | 0.2233 | 0.4626 | 0.0093 | 0.684 |
| 101 | 6.83 | 0.0596 | 0.2094 | 0.4313 | 0.0046 | 0.744 |
| 102 | 7.00 | 0.0506 | 0.2052 | 0.4305 | 0.0152 | 0.722 |
| 103 | 7.00 | 0.0563 | 0.2089 | 0.4332 | 0.0105 | 0.725 |
| 104 | 7.09 | 0.1011 | 0.3003 | 0.6048 | 0.1027 | 0.395 |
| 105 | 7.12 | 0.0833 | 0.2433 | 0.4882 | 0.0422 | 0.557 |
| 106 | 7.21 | 0.0589 | 0.2032 | 0.4173 | 0.0211 | 0.710 |
| 107 | 7.22 | 0.0462 | 0.1741 | 0.3616 | 0.0081 | 0.874 |
| 108 | 7.27 | 0.0488 | 0.1732 | 0.3572 | 0.0101 | 0.868 |
| 109 | 7.33 | 0.0514 | 0.1700 | 0.3474 | 0.0075 | 0.896 |
| 110 | 7.41 | 0.0508 | 0.1745 | 0.3584 | 0.0133 | 0.847 |
| 111 | 7.46 | 0.0586 | 0.1892 | 0.3854 | 0.0069 | 0.812 |
| 112 | 7.51 | 0.0611 | 0.1895 | 0.3835 | 0.0144 | 0.781 |
| 113 | 7.53 | 0.0570 | 0.1780 | 0.3607 | 0.0221 | 0.795 |
| 114 | 7.61 | 0.0679 | 0.2030 | 0.4090 | 0.0341 | 0.671 |
| 115 | 7.63 | 0.0580 | 0.1909 | 0.3896 | 0.0051 | 0.812 |
| 116 | 7.72 | 0.0569 | 0.1755 | 0.3551 | 0.0001 | 0.907 |
| 117 | 7.81 | 0.0725 | 0.2153 | 0.4331 | 0.0104 | 0.705 |
| 118 | 7.85 | 0.0658 | 0.1974 | 0.3979 | 0.0885 | 0.557 |
| 119 | 7.89 | 0.0640 | 0.1823 | 0.3644 | 0.0630 | 0.649 |
| 120 | 7.99 | 0.0676 | 0.1857 | 0.3694 | 0.1620 | 0.458 |
| 121 | 8.05 | 0.0681 | 0.1944 | 0.3893 | 0.0870 | 0.566 |
| 122 | 8.17 | 0.0793 | 0.2099 | 0.4154 | 0.0543 | 0.602 |
| 123 | 8.21 | 0.0964 | 0.2496 | 0.4923 | 0.0355 | 0.558 |
| 124 | 8.25 | 0.0866 | 0.2334 | 0.4629 | 0.1679 | 0.397 |
| 125 | 8.34 | 0.1123 | 0.2831 | 0.5558 | 0.0038 | 0.555 |
| 126 | 8.38 | 0.1053 | 0.2643 | 0.5185 | 0.0075 | 0.585 |
| 127 | 8.40 | 0.0773 | 0.2090 | 0.4152 | 0.1342 | 0.464 |
| 128 | 8.43 | 0.1001 | 0.2485 | 0.4868 | 0.2294 | 0.333 |
| 129 | 8.91 | 0.1058 | 0.2827 | 0.5605 | 0.0703 | 0.451 |
| 130 | 8.96 | 0.1018 | 0.2647 | 0.5227 | 0.1255 | 0.408 |
| 131 | 9.05 | 0.1235 | 0.3174 | 0.6257 | the rule fails | none |
| 132 | 9.09 | 0.1247 | 0.3158 | 0.6212 | 0.2790 | 0.268 |
| 133 | 9.10 | 0.0905 | 0.2306 | 0.4539 | 0.0008 | 0.688 |
| 134 | 9.13 | 0.1012 | 0.2596 | 0.5118 | 0.2416 | 0.318 |
| 135 | 9.14 | 0.0937 | 0.2414 | 0.4764 | 0.1172 | 0.444 |
| 136 | 9.17 | 0.0999 | 0.2526 | 0.4967 | 0.4178 | 0.237 |
| 137 | 9.28 | 0.1263 | 0.3820 | 0.7720 | 0.0316 | 0.385 |
| 138 | 9.31 | 0.0970 | 0.2522 | 0.4985 | 0.0144 | 0.597 |
| 139 | 9.36 | 0.1200 | 0.3523 | 0.7092 | 0.0106 | 0.439 |
| 140 | 9.48 | 0.1594 | 0.4638 | 0.9321 | 0.0107 | 0.335 |
| 141 | 9.56 | 0.1674 | 0.4617 | 0.9207 | 0.0246 | 0.327 |
| 142 | 9.61 | 0.1603 | 0.4796 | 0.9671 | 0.0147 | 0.322 |
| 143 | 9.71 | 0.1382 | 0.4079 | 0.8208 | 0.0120 | 0.379 |
| 144 | 9.71 | 0.1615 | 0.4623 | 0.9265 | 0.0109 | 0.336 |
| 145 | 9.77 | 0.1545 | 0.4397 | 0.8808 | 0.0082 | 0.355 |
| 146 | 10.00 | 0.1935 | 0.4723 | 0.9238 | 0.0238 | 0.321 |
| 147 | 10.16 | 0.1826 | 0.4683 | 0.9237 | 0.0003 | 0.340 |
| 148 | 10.24 | 0.1423 | 0.3784 | 0.7504 | 0.0021 | 0.418 |
| 149 | 10.67 | 0.1836 | 0.4358 | 0.8485 | 0.0008 | 0.365 |
| 150 | 10.72 | 0.2502 | 0.5639 | 1.0891 | 0.0033 | 0.281 |
| 151 | 10.82 | 0.1751 | 0.4069 | 0.7894 | 0.0042 | 0.387 |
| 152 | 10.99 | 0.2682 | 0.5888 | 1.1325 | 0.0062 | 0.267 |
| 153 | 11.02 | 0.1991 | 0.4576 | 0.8861 | 0.0051 | 0.344 |
| 154 | 11.18 | 0.2103 | 0.4700 | 0.9063 | 0.0018 | 0.337 |
| 155 | 11.47 | 0.2497 | 0.5528 | 1.0641 | 0.0017 | 0.287 |
| 156 | 11.57 | 0.2278 | 0.4996 | 0.9602 | 0.0029 | 0.317 |
| 157 | 11.74 | 0.2282 | 0.4964 | 0.9527 | 0.0064 | 0.317 |
| 158 | 11.91 | 0.2574 | 0.5446 | 1.0406 | 0.0088 | 0.288 |
| 159 | 12.00 | 0.2386 | 0.5126 | 0.9815 | 0.0019 | 0.309 |
| 160 | 12.17 | 0.2354 | 0.5005 | 0.9567 | 0.0065 | 0.314 |
| 161 | 12.32 | 0.2793 | 0.5898 | 1.1255 | 0.0041 | 0.268 |
| 162 | 12.54 | 0.3297 | 0.6931 | 1.3213 | 0.0010 | 0.229 |
| 163 | 12.59 | 0.3170 | 0.6609 | 1.2583 | 0.0034 | 0.240 |
| 164 | 12.67 | 0.4248 | 0.8889 | 1.6928 | 0.0007 | 0.179 |
| 165 | 12.78 | 0.3853 | 0.8041 | 1.5303 | 0.0011 | 0.198 |
| 166 | 12.98 | 0.3448 | 0.7070 | 1.3416 | 0.0031 | 0.224 |
| 167 | 13.14 | 0.3606 | 0.7312 | 1.3848 | 0.0015 | 0.217 |
| 168 | 13.24 | 0.3166 | 0.6395 | 1.2102 | 0.0020 | 0.248 |

Over the whole mesh at 300 K, with the branches numbered by frequency and the means weighted by heat capacity:

| Branch | Mean THz | Heat capacity (kJ/(m³ K)) | Mean speed (km/s) | Mean width (THz) | Particle conductivity (mW/(m K)) |
| --- | --- | --- | --- | --- | --- |
| 1 | 0.51 | 9.9 | 0.971 | 0.0122 | 81.7 |
| 2 | 0.62 | 9.9 | 0.914 | 0.0137 | 81.3 |
| 3 | 0.73 | 9.9 | 0.614 | 0.0169 | 51.3 |
| 4 | 0.81 | 10.0 | 0.520 | 0.0182 | 13.6 |
| 5 | 0.88 | 10.0 | 0.484 | 0.0193 | 12.1 |
| 6 | 0.95 | 10.0 | 0.392 | 0.0205 | 16.4 |
| 7 | 1.01 | 10.0 | 0.374 | 0.0228 | 4.7 |
| 8 | 1.07 | 10.0 | 0.663 | 0.0245 | 16.6 |
| 9 | 1.16 | 10.0 | 0.677 | 0.0309 | 12.8 |
| 10 | 1.24 | 10.0 | 0.517 | 0.0312 | 7.8 |
| 11 | 1.32 | 10.0 | 0.495 | 0.0341 | 5.9 |
| 12 | 1.41 | 10.0 | 0.723 | 0.0347 | 12.2 |
| 13 | 1.50 | 10.0 | 0.607 | 0.0382 | 8.2 |
| 14 | 1.58 | 10.0 | 0.585 | 0.0421 | 5.6 |
| 15 | 1.67 | 10.0 | 0.546 | 0.0450 | 5.2 |
| 16 | 1.76 | 10.0 | 0.642 | 0.0490 | 7.5 |
| 17 | 1.82 | 10.0 | 0.348 | 0.0556 | 3.0 |
| 18 | 1.89 | 10.0 | 0.373 | 0.0569 | 2.0 |
| 19 | 1.97 | 10.0 | 0.553 | 0.0565 | 4.0 |
| 20 | 2.08 | 10.0 | 0.419 | 0.0630 | 2.5 |
| 21 | 2.18 | 9.9 | 0.444 | 0.0616 | 2.3 |
| 22 | 2.28 | 9.9 | 0.426 | 0.0665 | 2.0 |
| 23 | 2.36 | 9.9 | 0.315 | 0.0726 | 1.1 |
| 24 | 2.42 | 9.9 | 0.261 | 0.0759 | 0.7 |
| 25 | 2.49 | 9.9 | 0.273 | 0.0718 | 0.8 |
| 26 | 2.57 | 9.9 | 0.235 | 0.0719 | 0.6 |
| 27 | 2.63 | 9.9 | 0.374 | 0.0742 | 1.6 |
| 28 | 2.72 | 9.9 | 0.290 | 0.0732 | 0.8 |
| 29 | 2.79 | 9.9 | 0.245 | 0.0788 | 0.6 |
| 30 | 2.88 | 9.9 | 0.258 | 0.0830 | 0.6 |
| 31 | 2.94 | 9.9 | 0.193 | 0.0912 | 0.3 |
| 32 | 2.99 | 9.9 | 0.153 | 0.0911 | 0.2 |
| 33 | 3.04 | 9.9 | 0.169 | 0.0945 | 0.2 |
| 34 | 3.08 | 9.8 | 0.200 | 0.0990 | 0.3 |
| 35 | 3.12 | 9.8 | 0.194 | 0.1005 | 0.3 |
| 36 | 3.16 | 9.8 | 0.141 | 0.0987 | 0.2 |
| 37 | 3.20 | 9.8 | 0.174 | 0.0971 | 0.2 |
| 38 | 3.23 | 9.8 | 0.135 | 0.0976 | 0.1 |
| 39 | 3.27 | 9.8 | 0.200 | 0.0921 | 0.3 |
| 40 | 3.34 | 9.8 | 0.203 | 0.0996 | 0.3 |
| 41 | 3.38 | 9.8 | 0.192 | 0.1040 | 0.3 |
| 42 | 3.43 | 9.8 | 0.164 | 0.1070 | 0.2 |
| 43 | 3.48 | 9.8 | 0.144 | 0.0987 | 0.2 |
| 44 | 3.55 | 9.8 | 0.186 | 0.1000 | 0.3 |
| 45 | 3.60 | 9.8 | 0.163 | 0.0968 | 0.2 |
| 46 | 3.66 | 9.8 | 0.276 | 0.0986 | 0.6 |
| 47 | 3.71 | 9.8 | 0.208 | 0.0930 | 0.3 |
| 48 | 3.76 | 9.8 | 0.268 | 0.0966 | 0.6 |
| 49 | 3.80 | 9.7 | 0.218 | 0.0990 | 0.3 |
| 50 | 3.84 | 9.7 | 0.196 | 0.0981 | 0.3 |
| 51 | 3.90 | 9.7 | 0.291 | 0.0986 | 0.6 |
| 52 | 3.93 | 9.7 | 0.260 | 0.1007 | 0.5 |
| 53 | 4.00 | 9.7 | 0.230 | 0.1041 | 0.4 |
| 54 | 4.09 | 9.7 | 0.200 | 0.1129 | 0.2 |
| 55 | 4.15 | 9.7 | 0.363 | 0.1143 | 0.8 |
| 56 | 4.21 | 9.7 | 0.224 | 0.1088 | 0.4 |
| 57 | 4.26 | 9.7 | 0.166 | 0.1159 | 0.2 |
| 58 | 4.31 | 9.7 | 0.143 | 0.1500 | 0.1 |
| 59 | 4.36 | 9.7 | 0.157 | 0.1307 | 0.1 |
| 60 | 4.40 | 9.6 | 0.216 | 0.1389 | 0.3 |
| 61 | 4.47 | 9.6 | 0.304 | 0.1326 | 0.6 |
| 62 | 4.53 | 9.6 | 0.153 | 0.1394 | 0.1 |
| 63 | 4.58 | 9.6 | 0.144 | 0.1399 | 0.1 |
| 64 | 4.67 | 9.6 | 0.254 | 0.1453 | 0.3 |
| 65 | 4.75 | 9.6 | 0.228 | 0.1442 | 0.2 |
| 66 | 4.80 | 9.6 | 0.222 | 0.1371 | 0.3 |
| 67 | 4.87 | 9.6 | 0.323 | 0.1470 | 0.5 |
| 68 | 4.95 | 9.5 | 0.299 | 0.1683 | 0.4 |
| 69 | 5.05 | 9.5 | 0.274 | 0.1557 | 0.4 |
| 70 | 5.14 | 9.5 | 0.388 | 0.1660 | 0.8 |
| 71 | 5.19 | 9.5 | 0.424 | 0.1693 | 0.8 |
| 72 | 5.29 | 9.5 | 0.442 | 0.1831 | 0.9 |
| 73 | 5.35 | 9.5 | 0.377 | 0.1729 | 0.6 |
| 74 | 5.42 | 9.4 | 0.213 | 0.1719 | 0.2 |
| 75 | 5.47 | 9.4 | 0.195 | 0.1754 | 0.2 |
| 76 | 5.51 | 9.4 | 0.277 | 0.1673 | 0.3 |
| 77 | 5.56 | 9.4 | 0.194 | 0.1757 | 0.1 |
| 78 | 5.61 | 9.4 | 0.185 | 0.1652 | 0.2 |
| 79 | 5.66 | 9.4 | 0.175 | 0.1814 | 0.1 |
| 80 | 5.71 | 9.4 | 0.198 | 0.1836 | 0.1 |
| 81 | 5.76 | 9.4 | 0.213 | 0.1865 | 0.2 |
| 82 | 5.80 | 9.4 | 0.207 | 0.1984 | 0.2 |
| 83 | 5.85 | 9.3 | 0.197 | 0.1816 | 0.2 |
| 84 | 5.89 | 9.3 | 0.189 | 0.1747 | 0.1 |
| 85 | 5.93 | 9.3 | 0.154 | 0.1851 | 0.1 |
| 86 | 5.97 | 9.3 | 0.145 | 0.1922 | 0.1 |
| 87 | 6.01 | 9.3 | 0.198 | 0.1917 | 0.2 |
| 88 | 6.07 | 9.3 | 0.270 | 0.1827 | 0.3 |
| 89 | 6.14 | 9.3 | 0.189 | 0.2011 | 0.1 |
| 90 | 6.18 | 9.3 | 0.204 | 0.1948 | 0.2 |
| 91 | 6.28 | 9.2 | 0.316 | 0.1883 | 0.3 |
| 92 | 6.33 | 9.2 | 0.238 | 0.1878 | 0.2 |
| 93 | 6.40 | 9.2 | 0.285 | 0.1957 | 0.3 |
| 94 | 6.47 | 9.2 | 0.317 | 0.2096 | 0.3 |
| 95 | 6.52 | 9.2 | 0.256 | 0.2128 | 0.2 |
| 96 | 6.58 | 9.2 | 0.234 | 0.1973 | 0.2 |
| 97 | 6.66 | 9.1 | 0.237 | 0.2024 | 0.2 |
| 98 | 6.71 | 9.1 | 0.255 | 0.2062 | 0.3 |
| 99 | 6.77 | 9.1 | 0.253 | 0.2032 | 0.2 |
| 100 | 6.85 | 9.1 | 0.263 | 0.2166 | 0.2 |
| 101 | 6.92 | 9.1 | 0.303 | 0.2158 | 0.3 |
| 102 | 6.99 | 9.1 | 0.295 | 0.2357 | 0.2 |
| 103 | 7.04 | 9.0 | 0.244 | 0.2436 | 0.2 |
| 104 | 7.10 | 9.0 | 0.256 | 0.2765 | 0.2 |
| 105 | 7.17 | 9.0 | 0.372 | 0.2296 | 0.4 |
| 106 | 7.22 | 9.0 | 0.217 | 0.2246 | 0.1 |
| 107 | 7.26 | 9.0 | 0.239 | 0.2233 | 0.2 |
| 108 | 7.30 | 9.0 | 0.235 | 0.2044 | 0.2 |
| 109 | 7.36 | 9.0 | 0.150 | 0.2091 | 0.1 |
| 110 | 7.42 | 8.9 | 0.234 | 0.1971 | 0.2 |
| 111 | 7.47 | 8.9 | 0.219 | 0.2094 | 0.1 |
| 112 | 7.52 | 8.9 | 0.188 | 0.2145 | 0.1 |
| 113 | 7.56 | 8.9 | 0.190 | 0.2201 | 0.1 |
| 114 | 7.62 | 8.9 | 0.238 | 0.2244 | 0.2 |
| 115 | 7.69 | 8.9 | 0.185 | 0.2106 | 0.1 |
| 116 | 7.74 | 8.9 | 0.167 | 0.2299 | 0.1 |
| 117 | 7.79 | 8.8 | 0.179 | 0.2285 | 0.1 |
| 118 | 7.85 | 8.8 | 0.088 | 0.2442 | 0.0 |
| 119 | 7.90 | 8.8 | 0.118 | 0.2396 | 0.0 |
| 120 | 8.00 | 8.8 | 0.094 | 0.2738 | 0.0 |
| 121 | 8.05 | 8.8 | 0.089 | 0.2598 | 0.0 |
| 122 | 8.16 | 8.7 | 0.126 | 0.2373 | 0.0 |
| 123 | 8.22 | 8.7 | 0.078 | 0.4107 | 0.0 |
| 124 | 8.25 | 8.7 | 0.062 | 0.3808 | 0.0 |
| 125 | 8.31 | 8.7 | 0.097 | 0.3535 | 0.0 |
| 126 | 8.37 | 8.7 | 0.116 | 0.2882 | 0.0 |
| 127 | 8.40 | 8.7 | 0.068 | 0.3827 | 0.0 |
| 128 | 8.43 | 8.7 | 0.093 | 0.3605 | 0.0 |
| 129 | 8.92 | 8.5 | 0.053 | 0.4532 | 0.0 |
| 130 | 8.97 | 8.5 | 0.074 | 0.3758 | 0.0 |
| 131 | 9.05 | 8.5 | 0.025 | the rule fails | 0.0 |
| 132 | 9.09 | 8.5 | 0.049 | 0.4803 | 0.0 |
| 133 | 9.12 | 8.4 | 0.061 | 0.3527 | 0.0 |
| 134 | 9.13 | 8.4 | 0.054 | 0.4270 | 0.0 |
| 135 | 9.15 | 8.4 | 0.051 | 0.4380 | 0.0 |
| 136 | 9.17 | 8.4 | 0.038 | 0.5155 | 0.0 |
| 137 | 9.29 | 8.4 | 0.086 | 0.5178 | 0.0 |
| 138 | 9.32 | 8.4 | 0.078 | 0.4569 | 0.0 |
| 139 | 9.39 | 8.4 | 0.289 | 0.4385 | 0.2 |
| 140 | 9.50 | 8.3 | 0.108 | 0.4682 | 0.0 |
| 141 | 9.56 | 8.3 | 0.167 | 0.4689 | 0.0 |
| 142 | 9.63 | 8.3 | 0.221 | 0.4619 | 0.1 |
| 143 | 9.71 | 8.3 | 0.280 | 0.4452 | 0.1 |
| 144 | 9.78 | 8.2 | 0.362 | 0.4464 | 0.2 |
| 145 | 9.89 | 8.2 | 0.330 | 0.4742 | 0.2 |
| 146 | 10.01 | 8.1 | 0.288 | 0.4861 | 0.1 |
| 147 | 10.29 | 8.1 | 0.470 | 0.4546 | 0.3 |
| 148 | 10.47 | 8.0 | 0.710 | 0.4138 | 0.7 |
| 149 | 10.70 | 7.9 | 0.206 | 0.4686 | 0.1 |
| 150 | 10.79 | 7.9 | 0.287 | 0.4635 | 0.1 |
| 151 | 10.93 | 7.8 | 0.301 | 0.4957 | 0.1 |
| 152 | 11.02 | 7.8 | 0.330 | 0.5047 | 0.1 |
| 153 | 11.15 | 7.8 | 0.408 | 0.5063 | 0.2 |
| 154 | 11.31 | 7.7 | 0.515 | 0.5092 | 0.3 |
| 155 | 11.51 | 7.6 | 0.609 | 0.5512 | 0.4 |
| 156 | 11.66 | 7.6 | 0.311 | 0.5620 | 0.1 |
| 157 | 11.79 | 7.5 | 0.447 | 0.5579 | 0.2 |
| 158 | 11.94 | 7.5 | 0.263 | 0.5643 | 0.1 |
| 159 | 12.06 | 7.4 | 0.453 | 0.5770 | 0.2 |
| 160 | 12.17 | 7.4 | 0.354 | 0.5913 | 0.2 |
| 161 | 12.34 | 7.3 | 0.371 | 0.6129 | 0.1 |
| 162 | 12.46 | 7.3 | 0.529 | 0.6752 | 0.2 |
| 163 | 12.59 | 7.2 | 0.328 | 0.7011 | 0.1 |
| 164 | 12.72 | 7.2 | 0.271 | 0.7563 | 0.1 |
| 165 | 12.83 | 7.2 | 0.343 | 0.7819 | 0.1 |
| 166 | 12.96 | 7.1 | 0.462 | 0.6967 | 0.2 |
| 167 | 13.19 | 7.0 | 0.943 | 0.6883 | 0.6 |
| 168 | 13.51 | 6.9 | 1.027 | 0.6538 | 0.8 |

The heat capacity comes to 1.53 MJ/(m³ K), and the last column to 0.396 W/(m K). The mean mode moves at 0.29 km/s and has a width of 0.22 THz, against a mean spacing between branches of 13.79/168 = 0.082 THz. Weighted by the particle conductivity, the median speed is 1.45 km/s, the median lifetime 11 ps and the median mean free path 19 nm.

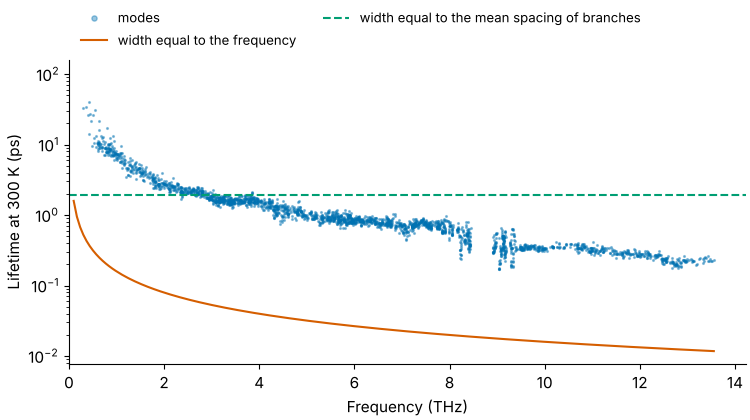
The lifetimes at 300 K of 2,500 modes of ordering F2-22, picked at random from the mesh's distinct wave vectors. Modes below the dashed line overlap their neighbours, as do some above it where branches crowd. Below the solid line a mode would hardly oscillate, and none of those drawn lies there. The short lifetimes in flat branches from 9.1 THz up are probably artefacts of the rule for isotopes, which fails there.

#### The conductivity

Conductivities are in W/(m K). x, y and z are the Cartesian axes in which the conventional cell's unit vectors are a = (1.000, 0.000, 0.000), b = (−0.147, 0.989, 0.000), c = (−0.141, −0.292, 0.946).

| T (K) | xx | yy | zz | yz | xz | xy | Mean as particles | Mean between branches | Mean in total | Width ÷ frequency, capped at 100%, mean by heat capacity |
| --- | --- | --- | --- | --- | --- | --- | --- | --- | --- | --- |
| 50 | 2.632 | 3.097 | 2.508 | 0.969 | 0.110 | 0.024 | 2.704 | 0.042 | 2.746 | 0.3% |
| 100 | 1.356 | 1.601 | 1.219 | 0.559 | 0.034 | −0.016 | 1.242 | 0.150 | 1.392 | 0.8% |
| 150 | 1.029 | 1.214 | 0.879 | 0.454 | 0.011 | −0.029 | 0.806 | 0.235 | 1.041 | 1.4% |
| 200 | 0.891 | 1.045 | 0.728 | 0.407 | 0.001 | −0.034 | 0.598 | 0.290 | 0.888 | 2.0% |
| 300 | 0.772 | 0.886 | 0.589 | 0.362 | −0.008 | −0.036 | 0.396 | 0.353 | 0.749 | 3.1% |
| 400 | 0.721 | 0.808 | 0.523 | 0.337 | −0.011 | −0.036 | 0.296 | 0.387 | 0.684 | 4.2% |
| 500 | 0.694 | 0.761 | 0.485 | 0.319 | −0.012 | −0.035 | 0.237 | 0.410 | 0.646 | 5.3% |
| 600 | 0.679 | 0.728 | 0.460 | 0.306 | −0.012 | −0.033 | 0.197 | 0.425 | 0.623 | 6.3% |
| 750 | 0.667 | 0.695 | 0.438 | 0.289 | −0.012 | −0.031 | 0.158 | 0.442 | 0.600 | 7.9% |
| 900 | 0.661 | 0.672 | 0.426 | 0.275 | −0.011 | −0.028 | 0.132 | 0.455 | 0.586 | 9.5% |

At 300 K the principal values are 0.346, 0.769 and 1.13, and the terms between branches give 47% of the mean. From 300 to 600 K the mean goes as T to the power −0.27, where particles with a classical heat capacity would give −1. The value at 50 K hangs on few modes, and is the least sure.

With the heat capacity C, the mean conductivity gives the diffusivity κ/C, which sets how fast a change of temperature spreads, and the effusivity √(κC), which sets how much heat a surface takes up.

| T (K) | κ (W/(m K)) | C (MJ/(m³ K)) | Diffusivity (mm²/s) | Effusivity (W √s/(m² K)) |
| --- | --- | --- | --- | --- |
| 100 | 1.39 | 0.909 | 1.53 | 1120 |
| 300 | 0.749 | 1.53 | 0.489 | 1070 |
| 600 | 0.623 | 1.65 | 0.379 | 1010 |

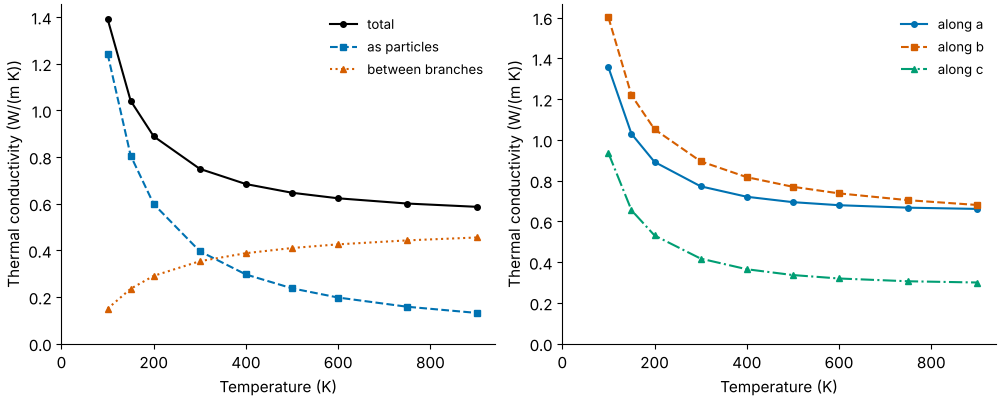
The lattice's thermal conductivity of ordering F2-22, from the first run (on a mesh, with Lorentzian lines), as the mean over directions with its two parts (left), and in total along the conventional cell's axes (right).

#### Which phonons carry it

| Frequency (THz) | Particle conductivity at 300 K (mW/(m K)) |
| --- | --- |
| 0.00 to 0.69 | 208.0 |
| 0.69 to 1.38 | 97.6 |
| 1.38 to 2.07 | 47.8 |
| 2.07 to 2.76 | 11.0 |
| 2.76 to 3.45 | 4.1 |
| 3.45 to 4.14 | 4.9 |
| 4.14 to 4.83 | 3.2 |
| 4.83 to 5.52 | 5.0 |
| 5.52 to 6.21 | 2.2 |
| 6.21 to 6.90 | 2.6 |
| 6.90 to 7.59 | 2.4 |
| 7.59 to 8.28 | 0.7 |
| 8.28 to 8.97 | 0.1 |
| 8.97 to 9.66 | 0.4 |
| 9.66 to 10.35 | 0.9 |
| 10.35 to 11.04 | 1.0 |
| 11.04 to 11.73 | 1.0 |
| 11.73 to 12.42 | 0.9 |
| 12.42 to 13.11 | 0.7 |
| 13.11 to 13.80 | 1.3 |

| Mean free path up to (nm) | Share of the particle conductivity |
| --- | --- |
| 0.12 | 0.3% |
| 0.24 | 1.6% |
| 0.48 | 4.8% |
| 0.96 | 8.1% |
| 1.9 | 11.6% |
| 3.9 | 21.2% |
| 7.7 | 34.4% |
| 15 | 47.4% |
| 31 | 61.4% |
| 62 | 78.9% |

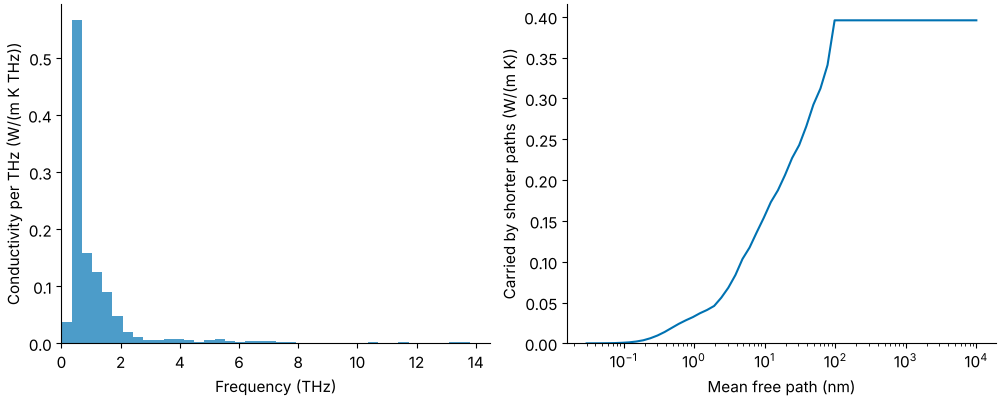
Which phonons of ordering F2-22 carry the particle part of the conductivity at 300 K, by frequency (left) and accumulated over mean free path (right). Half of it comes from under 0.7 THz, and half from paths shorter than 19 nm.

Walls a distance L apart add a rate of about v/L to each mode. This is the mean conductivity with them, taking the terms between branches as unchanged, beside that of an isotopically pure crystal.

| T (K) | Large crystal | L = 10 nm | L = 30 nm | L = 100 nm | L = 1,000 nm | No isotopes |
| --- | --- | --- | --- | --- | --- | --- |
| 100 | 1.39 | 0.440 | 0.642 | 0.904 | 1.28 | 1.41 |
| 300 | 0.749 | 0.524 | 0.597 | 0.671 | 0.737 | 0.751 |
| 600 | 0.623 | 0.535 | 0.570 | 0.600 | 0.620 | 0.623 |

#### Convergence

At 300 K, as means over directions in W/(m K):

| Run | Wave vectors | Range of the constants (Å) | As particles | Between branches | Total |
| --- | --- | --- | --- | --- | --- |
| Main | 64 | 6.39 | 0.396 | 0.353 | 0.749 |
| Coarser mesh | 27 | 6.39 | 0.337 | 0.356 | 0.693 |
| Coarser mesh and shorter range | 27 | 5.24 | 0.290 | 0.364 | 0.653 |

The bar below also uses the test against r²SCAN+rVV10 that was made for the thermal expansion, in which the potential's harmonic forces were 0.98 times DFT's, and its anharmonic ones 1.00 times.

The runs' differences give an error bar on the mean at 300 K. Where the finer mesh gives more, what a mesh misses is taken to go as its spacing. The particle part goes as the harmonic constants to the power 3.5, over the square of the cubic ones, and the coherence roughly as the root of the harmonic ones. Scaling each set to match DFT's forces gives the last two rows.

| Source | Arithmetic | Change (W/(m K)) |
| --- | --- | --- |
| Mesh, carried on to an endless one | (0.749 − 0.693)/(∛(64/27) − 1) | 0.168 |
| Range of the constants | 0.653 − 0.693 | −0.040 |
| The potential against DFT, in the particle part | 0.396 × (1.00²/0.98^3.5 − 1) | 0.029 |
| The potential against DFT, in the coherence | 0.353 × (1/√0.98 − 1) | 0.004 |

The root of the sum of their squares is 0.175 W/(m K).

A finite mesh misses the longest sound waves, and relaxation times treat collisions that keep the crystal momentum as if they resisted the flow. Both tend to make the value too low, and leaving out four-phonon scattering and defects makes it too high.

### Ordering F2-1

The structure (56 atoms in the primitive cell) is at rest in the potential, and its harmonic constants come from a supercell of 1792 atoms.

#### How anharmonic it is

Six supercells were drawn at each temperature from the harmonic phonons' own distribution of displacements, with zero-point motion and without modes under 0.3 THz. The measure is the rms of the force that the harmonic constants miss, over the rms of the whole force. The test's supercell is smaller than the phonons', and has harmonic constants of its own. Perturbation theory is taken here to be rough where that passes 0.4.

| T (K) | All atoms | Al | Cl | Bi |
| --- | --- | --- | --- | --- |
| 100 | 0.199 | 0.193 | 0.204 | 0.199 |
| 300 | 0.287 | 0.303 | 0.276 | 0.315 |
| 600 | 0.374 | 0.392 | 0.362 | 0.406 |

#### Third-order force constants

Each atom of the primitive cell was moved by ±0.03 Å along each axis, together with each atom within 6.39 Å of it, in a supercell of 168 atoms. That took 93,600 supercells. From the force F on a third atom, Φ = −[F(+,+) − F(+,−) − F(−,+) + F(−,−)]/(4h²), where h is the step. The constants were kept for the 58,448 ordered sets of three atoms, the first in the primitive cell, that all lie within that range of one another. They should not depend on the order of the three, and averaging over the orders changed them by 0.69%. They should also sum to zero over any one atom, since moving the whole crystal costs nothing. The cut-off breaks that rule slightly, and restoring it changed them by 1.10%.

#### Widths

A mode decays into two others, or merges with one, at a rate given by the golden rule, and its width is that rate over 2π. The sum runs over a mesh of 80 wave vectors, of which 42 are distinct, with tetrahedra for the conservation of energy. Natural isotopes add a width that doesn't depend on temperature. Widths here are full widths in THz, and a lifetime is τ = 1/(2π × width). These are the optical modes at Γ. The rule fails for a mode that is wider than its frequency, and overstates the isotopes' width in a flat branch. No separate long-range electric term is added to the phonons, so the splitting of longitudinal from transverse optical modes is missing at Γ and rough near it.

| Mode | THz | Width at 100 K | 300 K | 600 K | From isotopes | Lifetime at 300 K (ps) |
| --- | --- | --- | --- | --- | --- | --- |
| 4 | 0.79 | 0.0147 | 0.0471 | 0.0950 | 0.0000 | 3.37 |
| 5 | 0.94 | 0.0212 | 0.0675 | 0.1360 | 0.0001 | 2.35 |
| 6 | 1.00 | 0.0221 | 0.0695 | 0.1399 | 0.0000 | 2.29 |
| 7 | 1.04 | 0.0070 | 0.0268 | 0.0553 | 0.0000 | 5.93 |
| 8 | 1.06 | 0.0096 | 0.0322 | 0.0653 | 0.0000 | 4.94 |
| 9 | 1.21 | 0.0110 | 0.0370 | 0.0752 | 0.0000 | 4.30 |
| 10 | 1.22 | 0.0088 | 0.0289 | 0.0583 | 0.0000 | 5.51 |
| 11 | 1.37 | 0.0393 | 0.1313 | 0.2665 | 0.0001 | 1.21 |
| 12 | 1.52 | 0.0248 | 0.0834 | 0.1694 | 0.0006 | 1.89 |
| 13 | 1.58 | 0.0139 | 0.0473 | 0.0964 | 0.0005 | 3.33 |
| 14 | 1.60 | 0.0209 | 0.0707 | 0.1435 | 0.0006 | 2.23 |
| 15 | 1.68 | 0.0103 | 0.0357 | 0.0730 | 0.0003 | 4.42 |
| 16 | 1.71 | 0.0239 | 0.0787 | 0.1593 | 0.0002 | 2.02 |
| 17 | 1.78 | 0.0223 | 0.0757 | 0.1538 | 0.0004 | 2.09 |
| 18 | 1.83 | 0.0262 | 0.0950 | 0.1949 | 0.0008 | 1.66 |
| 19 | 1.92 | 0.0182 | 0.0624 | 0.1272 | 0.0005 | 2.53 |
| 20 | 2.00 | 0.0237 | 0.0761 | 0.1536 | 0.0004 | 2.08 |
| 21 | 2.03 | 0.0224 | 0.0796 | 0.1627 | 0.0004 | 1.99 |
| 22 | 2.20 | 0.0126 | 0.0464 | 0.0956 | 0.0004 | 3.40 |
| 23 | 2.25 | 0.0212 | 0.0721 | 0.1470 | 0.0007 | 2.19 |
| 24 | 2.34 | 0.0295 | 0.0984 | 0.1996 | 0.0015 | 1.59 |
| 25 | 2.42 | 0.0304 | 0.1029 | 0.2093 | 0.0002 | 1.54 |
| 26 | 2.42 | 0.0204 | 0.0709 | 0.1447 | 0.0009 | 2.22 |
| 27 | 2.47 | 0.0275 | 0.0928 | 0.1886 | 0.0005 | 1.71 |
| 28 | 2.64 | 0.0133 | 0.0524 | 0.1097 | 0.0007 | 3.00 |
| 29 | 2.77 | 0.0254 | 0.0868 | 0.1770 | 0.0013 | 1.81 |
| 30 | 2.88 | 0.0218 | 0.0813 | 0.1678 | 0.0016 | 1.92 |
| 31 | 2.92 | 0.0198 | 0.0762 | 0.1589 | 0.0020 | 2.04 |
| 32 | 2.92 | 0.0255 | 0.0954 | 0.1973 | 0.0016 | 1.64 |
| 33 | 2.97 | 0.0209 | 0.0755 | 0.1552 | 0.0014 | 2.07 |
| 34 | 3.02 | 0.0195 | 0.0736 | 0.1525 | 0.0010 | 2.13 |
| 35 | 3.14 | 0.0248 | 0.0936 | 0.1941 | 0.0023 | 1.66 |
| 36 | 3.19 | 0.0200 | 0.0800 | 0.1667 | 0.0008 | 1.97 |
| 37 | 3.23 | 0.0291 | 0.1032 | 0.2114 | 0.0055 | 1.46 |
| 38 | 3.33 | 0.0237 | 0.0989 | 0.2068 | 0.0019 | 1.58 |
| 39 | 3.40 | 0.0290 | 0.1116 | 0.2316 | 0.0019 | 1.40 |
| 40 | 3.47 | 0.0341 | 0.1212 | 0.2486 | 0.0017 | 1.29 |
| 41 | 3.49 | 0.0152 | 0.0738 | 0.1587 | 0.0097 | 1.91 |
| 42 | 3.49 | 0.0315 | 0.1187 | 0.2451 | 0.0065 | 1.27 |
| 43 | 3.60 | 0.0325 | 0.1132 | 0.2310 | 0.0006 | 1.40 |
| 44 | 3.60 | 0.0167 | 0.0708 | 0.1493 | 0.0022 | 2.18 |
| 45 | 3.67 | 0.0225 | 0.0886 | 0.1838 | 0.0030 | 1.74 |
| 46 | 3.69 | 0.0339 | 0.1288 | 0.2661 | 0.0029 | 1.21 |
| 47 | 3.71 | 0.0370 | 0.1372 | 0.2829 | 0.0024 | 1.14 |
| 48 | 3.76 | 0.0462 | 0.1639 | 0.3356 | 0.0040 | 0.948 |
| 49 | 3.85 | 0.0345 | 0.1221 | 0.2502 | 0.0056 | 1.25 |
| 50 | 3.90 | 0.0233 | 0.0938 | 0.1967 | 0.0003 | 1.69 |
| 51 | 3.96 | 0.0194 | 0.0775 | 0.1615 | 0.0011 | 2.02 |
| 52 | 4.02 | 0.0187 | 0.0744 | 0.1552 | 0.0039 | 2.03 |
| 53 | 4.07 | 0.0330 | 0.1221 | 0.2513 | 0.0070 | 1.23 |
| 54 | 4.10 | 0.0244 | 0.0916 | 0.1892 | 0.0032 | 1.68 |
| 55 | 4.14 | 0.0668 | 0.2435 | 0.4998 | 0.0043 | 0.642 |
| 56 | 4.20 | 0.0148 | 0.0586 | 0.1217 | 0.0044 | 2.53 |
| 57 | 4.33 | 0.0218 | 0.0799 | 0.1648 | 0.0055 | 1.86 |
| 58 | 4.34 | 0.0225 | 0.0837 | 0.1729 | 0.0043 | 1.81 |
| 59 | 4.42 | 0.0268 | 0.1002 | 0.2070 | 0.0078 | 1.47 |
| 60 | 4.46 | 0.0208 | 0.0786 | 0.1627 | 0.0383 | 1.36 |
| 61 | 4.47 | 0.0172 | 0.0641 | 0.1325 | 0.0062 | 2.26 |
| 62 | 4.50 | 0.0468 | 0.1656 | 0.3388 | 0.0069 | 0.923 |
| 63 | 4.53 | 0.0517 | 0.1803 | 0.3680 | 0.0050 | 0.859 |
| 64 | 4.70 | 0.0318 | 0.1210 | 0.2511 | 0.0027 | 1.29 |
| 65 | 4.72 | 0.0308 | 0.1138 | 0.2352 | 0.0137 | 1.25 |
| 66 | 4.74 | 0.0662 | 0.2299 | 0.4700 | 0.0013 | 0.689 |
| 67 | 4.80 | 0.0450 | 0.1531 | 0.3119 | 0.0058 | 1.00 |
| 68 | 4.93 | 0.0241 | 0.0872 | 0.1795 | 0.0115 | 1.61 |
| 69 | 4.95 | 0.0512 | 0.1761 | 0.3604 | 0.0034 | 0.887 |
| 70 | 5.02 | 0.0319 | 0.1061 | 0.2160 | 0.0026 | 1.46 |
| 71 | 5.20 | 0.0467 | 0.1760 | 0.3644 | 0.0048 | 0.880 |
| 72 | 5.30 | 0.0520 | 0.1986 | 0.4122 | 0.0066 | 0.776 |
| 73 | 5.35 | 0.0422 | 0.1532 | 0.3165 | 0.0004 | 1.04 |
| 74 | 5.45 | 0.0392 | 0.1548 | 0.3227 | 0.0054 | 0.993 |
| 75 | 5.49 | 0.0463 | 0.1705 | 0.3522 | 0.0107 | 0.879 |
| 76 | 5.51 | 0.0593 | 0.2106 | 0.4328 | 0.0181 | 0.696 |
| 77 | 5.60 | 0.0739 | 0.2739 | 0.5668 | 0.0216 | 0.539 |
| 78 | 5.62 | 0.0537 | 0.2204 | 0.4626 | 0.0004 | 0.721 |
| 79 | 5.66 | 0.0483 | 0.1916 | 0.4005 | 0.0045 | 0.811 |
| 80 | 5.71 | 0.0591 | 0.2380 | 0.4969 | 0.0078 | 0.648 |
| 81 | 5.78 | 0.0453 | 0.1665 | 0.3446 | 0.0050 | 0.928 |
| 82 | 5.81 | 0.0696 | 0.2516 | 0.5192 | 0.0073 | 0.615 |
| 83 | 5.86 | 0.0647 | 0.2265 | 0.4660 | 0.0117 | 0.668 |
| 84 | 5.92 | 0.0569 | 0.2242 | 0.4684 | 0.0226 | 0.645 |
| 85 | 5.97 | 0.0430 | 0.1492 | 0.3058 | 0.0111 | 0.993 |
| 86 | 6.02 | 0.0460 | 0.2015 | 0.4262 | 0.0145 | 0.737 |
| 87 | 6.02 | 0.0487 | 0.2304 | 0.4917 | 0.0052 | 0.675 |
| 88 | 6.10 | 0.0459 | 0.1832 | 0.3831 | 0.0077 | 0.834 |
| 89 | 6.11 | 0.0536 | 0.1948 | 0.4022 | 0.0163 | 0.754 |
| 90 | 6.13 | 0.0487 | 0.1854 | 0.3855 | 0.0041 | 0.840 |
| 91 | 6.18 | 0.0469 | 0.1745 | 0.3618 | 0.0091 | 0.867 |
| 92 | 6.24 | 0.0438 | 0.1772 | 0.3719 | 0.0122 | 0.840 |
| 93 | 6.28 | 0.0328 | 0.1227 | 0.2543 | 0.0078 | 1.22 |
| 94 | 6.36 | 0.0465 | 0.1720 | 0.3568 | 0.0013 | 0.919 |
| 95 | 6.48 | 0.1110 | 0.3609 | 0.7353 | 0.0120 | 0.427 |
| 96 | 6.50 | 0.1219 | 0.3906 | 0.7938 | 0.0151 | 0.392 |
| 97 | 6.62 | 0.0548 | 0.1885 | 0.3875 | 0.0102 | 0.801 |
| 98 | 6.68 | 0.0595 | 0.2075 | 0.4262 | 0.0014 | 0.762 |
| 99 | 6.81 | 0.0920 | 0.2967 | 0.6047 | 0.0083 | 0.522 |
| 100 | 6.82 | 0.0389 | 0.1360 | 0.2802 | 0.0195 | 1.02 |
| 101 | 6.86 | 0.0468 | 0.1644 | 0.3386 | 0.0045 | 0.943 |
| 102 | 7.05 | 0.0642 | 0.2106 | 0.4298 | 0.0091 | 0.725 |
| 103 | 7.08 | 0.0847 | 0.2815 | 0.5745 | 0.0276 | 0.515 |
| 104 | 7.16 | 0.0489 | 0.1777 | 0.3675 | 0.0093 | 0.851 |
| 105 | 7.21 | 0.0834 | 0.2563 | 0.5187 | 0.0114 | 0.595 |
| 106 | 7.22 | 0.0861 | 0.2620 | 0.5288 | 0.0109 | 0.583 |
| 107 | 7.25 | 0.0632 | 0.1964 | 0.3973 | 0.0154 | 0.751 |
| 108 | 7.34 | 0.0661 | 0.2192 | 0.4479 | 0.0104 | 0.693 |
| 109 | 7.47 | 0.0450 | 0.1584 | 0.3267 | 0.0051 | 0.973 |
| 110 | 7.48 | 0.0705 | 0.2123 | 0.4275 | 0.0053 | 0.731 |
| 111 | 7.54 | 0.0635 | 0.1963 | 0.3972 | 0.0114 | 0.766 |
| 112 | 7.54 | 0.0656 | 0.2053 | 0.4161 | 0.0235 | 0.696 |
| 113 | 7.58 | 0.0733 | 0.2266 | 0.4578 | 0.0261 | 0.630 |
| 114 | 7.60 | 0.0605 | 0.1894 | 0.3839 | 0.0158 | 0.776 |
| 115 | 7.65 | 0.0438 | 0.1506 | 0.3096 | 0.0116 | 0.981 |
| 116 | 7.74 | 0.0758 | 0.2265 | 0.4559 | 0.0165 | 0.655 |
| 117 | 7.77 | 0.0514 | 0.1576 | 0.3187 | 0.0126 | 0.935 |
| 118 | 7.87 | 0.0672 | 0.2012 | 0.4047 | 0.0277 | 0.695 |
| 119 | 7.89 | 0.0638 | 0.1825 | 0.3649 | 0.0210 | 0.782 |
| 120 | 8.01 | 0.0690 | 0.1908 | 0.3796 | 0.0226 | 0.746 |
| 121 | 8.09 | 0.0551 | 0.1634 | 0.3288 | 0.0140 | 0.897 |
| 122 | 8.13 | 0.0737 | 0.2016 | 0.4009 | 0.0000 | 0.789 |
| 123 | 8.29 | 0.1001 | 0.2621 | 0.5171 | 0.0783 | 0.468 |
| 124 | 8.41 | 0.1016 | 0.2662 | 0.5259 | 0.0262 | 0.544 |
| 125 | 8.46 | 0.0679 | 0.1921 | 0.3841 | 0.0067 | 0.800 |
| 126 | 8.52 | 0.0694 | 0.1873 | 0.3715 | 0.0000 | 0.850 |
| 127 | 8.59 | 0.1008 | 0.2585 | 0.5083 | 0.0068 | 0.600 |
| 128 | 8.65 | 0.1228 | 0.3180 | 0.6261 | 0.0000 | 0.500 |
| 129 | 8.93 | 0.1452 | 0.3845 | 0.7604 | 0.3144 | 0.228 |
| 130 | 8.95 | 0.1336 | 0.3525 | 0.6969 | 0.0156 | 0.432 |
| 131 | 9.05 | 0.1027 | 0.3826 | 0.7926 | 0.0036 | 0.412 |
| 132 | 9.15 | 0.0848 | 0.2484 | 0.4998 | 0.0263 | 0.579 |
| 133 | 9.18 | 0.0822 | 0.2215 | 0.4400 | 0.1178 | 0.469 |
| 134 | 9.21 | 0.0980 | 0.3150 | 0.6419 | 0.0177 | 0.478 |
| 135 | 9.32 | 0.0959 | 0.2497 | 0.4938 | 0.1877 | 0.364 |
| 136 | 9.32 | 0.0608 | 0.1534 | 0.3017 | 0.4164 | 0.279 |
| 137 | 9.37 | 0.0989 | 0.2507 | 0.4936 | 0.0011 | 0.632 |
| 138 | 9.37 | 0.0903 | 0.2357 | 0.4663 | 0.2181 | 0.351 |
| 139 | 9.41 | 0.0749 | 0.2012 | 0.3997 | 0.3717 | 0.278 |
| 140 | 9.45 | 0.1060 | 0.2735 | 0.5402 | 0.0920 | 0.435 |
| 141 | 9.55 | 0.0853 | 0.2575 | 0.5201 | 0.0067 | 0.602 |
| 142 | 9.65 | 0.1149 | 0.3693 | 0.7517 | 0.0310 | 0.398 |
| 143 | 9.97 | 0.1496 | 0.4356 | 0.8741 | 0.0209 | 0.349 |
| 144 | 10.00 | 0.1682 | 0.4734 | 0.9451 | 0.0363 | 0.312 |
| 145 | 10.03 | 0.1400 | 0.3957 | 0.7912 | 0.0036 | 0.399 |
| 146 | 10.19 | 0.1595 | 0.4195 | 0.8300 | 0.0056 | 0.374 |
| 147 | 10.30 | 0.1484 | 0.3996 | 0.7928 | 0.0072 | 0.391 |
| 148 | 10.58 | 0.1248 | 0.3163 | 0.6219 | 0.0078 | 0.491 |
| 149 | 10.70 | 0.1312 | 0.3422 | 0.6760 | 0.0000 | 0.465 |
| 150 | 10.77 | 0.1393 | 0.3530 | 0.6943 | 0.0020 | 0.448 |
| 151 | 11.00 | 0.1667 | 0.3887 | 0.7548 | 0.0017 | 0.408 |
| 152 | 11.11 | 0.1949 | 0.4506 | 0.8735 | 0.0077 | 0.347 |
| 153 | 11.29 | 0.2151 | 0.4734 | 0.9109 | 0.0120 | 0.328 |
| 154 | 11.39 | 0.2443 | 0.5321 | 1.0221 | 0.0100 | 0.294 |
| 155 | 11.48 | 0.2167 | 0.4960 | 0.9596 | 0.0019 | 0.320 |
| 156 | 11.82 | 0.2323 | 0.5252 | 1.0137 | 0.0022 | 0.302 |
| 157 | 12.05 | 0.2792 | 0.5925 | 1.1323 | 0.0003 | 0.268 |
| 158 | 12.30 | 0.2641 | 0.5620 | 1.0739 | 0.0041 | 0.281 |
| 159 | 12.32 | 0.2610 | 0.5526 | 1.0554 | 0.0038 | 0.286 |
| 160 | 12.56 | 0.2478 | 0.5198 | 0.9908 | 0.0019 | 0.305 |
| 161 | 12.59 | 0.3748 | 0.7926 | 1.5121 | 0.0023 | 0.200 |
| 162 | 12.68 | 0.2683 | 0.5573 | 1.0605 | 0.0038 | 0.284 |
| 163 | 12.78 | 0.2702 | 0.5658 | 1.0775 | 0.0013 | 0.281 |
| 164 | 12.89 | 0.3221 | 0.6627 | 1.2585 | 0.0017 | 0.240 |
| 165 | 13.14 | 0.2656 | 0.5434 | 1.0305 | 0.0017 | 0.292 |
| 166 | 13.24 | 0.2882 | 0.5844 | 1.1067 | 0.0037 | 0.271 |
| 167 | 13.49 | 0.3092 | 0.6212 | 1.1743 | 0.0000 | 0.256 |
| 168 | 13.83 | 0.3510 | 0.7046 | 1.3308 | 0.0004 | 0.226 |

Over the whole mesh at 300 K, with the branches numbered by frequency and the means weighted by heat capacity:

| Branch | Mean THz | Heat capacity (kJ/(m³ K)) | Mean speed (km/s) | Mean width (THz) | Particle conductivity (mW/(m K)) |
| --- | --- | --- | --- | --- | --- |
| 1 | 0.52 | 9.6 | 1.387 | 0.0243 | 79.1 |
| 2 | 0.65 | 9.9 | 1.236 | 0.0262 | 64.7 |
| 3 | 0.78 | 9.9 | 0.920 | 0.0279 | 35.0 |
| 4 | 0.84 | 10.0 | 0.477 | 0.0321 | 5.7 |
| 5 | 0.91 | 10.0 | 0.344 | 0.0419 | 2.4 |
| 6 | 0.96 | 10.0 | 0.308 | 0.0394 | 2.2 |
| 7 | 1.02 | 10.0 | 0.407 | 0.0308 | 4.2 |
| 8 | 1.07 | 10.0 | 0.375 | 0.0321 | 3.0 |
| 9 | 1.15 | 10.0 | 0.629 | 0.0359 | 7.8 |
| 10 | 1.26 | 10.0 | 0.488 | 0.0388 | 4.8 |
| 11 | 1.34 | 10.0 | 0.469 | 0.0501 | 3.4 |
| 12 | 1.46 | 10.0 | 0.474 | 0.0550 | 3.2 |
| 13 | 1.52 | 10.0 | 0.426 | 0.0663 | 3.0 |
| 14 | 1.57 | 10.0 | 0.418 | 0.0662 | 2.0 |
| 15 | 1.62 | 10.0 | 0.408 | 0.0702 | 2.4 |
| 16 | 1.69 | 10.0 | 0.489 | 0.0740 | 2.5 |
| 17 | 1.76 | 10.0 | 0.532 | 0.0713 | 2.9 |
| 18 | 1.85 | 9.9 | 0.522 | 0.0852 | 2.6 |
| 19 | 1.90 | 9.9 | 0.461 | 0.0944 | 1.8 |
| 20 | 1.97 | 9.9 | 0.415 | 0.0824 | 1.8 |
| 21 | 2.08 | 9.9 | 0.885 | 0.0591 | 9.8 |
| 22 | 2.13 | 9.9 | 0.640 | 0.0642 | 5.6 |
| 23 | 2.21 | 9.9 | 0.684 | 0.0698 | 6.1 |
| 24 | 2.31 | 9.9 | 0.580 | 0.0755 | 3.3 |
| 25 | 2.38 | 9.9 | 0.433 | 0.0930 | 1.6 |
| 26 | 2.45 | 9.9 | 0.578 | 0.0885 | 3.3 |
| 27 | 2.52 | 9.9 | 0.630 | 0.0789 | 4.2 |
| 28 | 2.67 | 9.9 | 0.331 | 0.0721 | 1.1 |
| 29 | 2.74 | 9.9 | 0.675 | 0.0814 | 4.6 |
| 30 | 2.82 | 9.9 | 0.398 | 0.0867 | 1.6 |
| 31 | 2.88 | 9.8 | 0.386 | 0.0910 | 1.3 |
| 32 | 2.94 | 9.8 | 0.344 | 0.0845 | 0.9 |
| 33 | 2.99 | 9.8 | 0.372 | 0.0820 | 1.1 |
| 34 | 3.07 | 9.8 | 0.367 | 0.0845 | 1.1 |
| 35 | 3.13 | 9.8 | 0.340 | 0.0967 | 0.9 |
| 36 | 3.22 | 9.8 | 0.391 | 0.1001 | 1.2 |
| 37 | 3.26 | 9.8 | 0.322 | 0.1041 | 0.8 |
| 38 | 3.33 | 9.8 | 0.474 | 0.1109 | 1.3 |
| 39 | 3.39 | 9.8 | 0.323 | 0.1068 | 0.8 |
| 40 | 3.44 | 9.8 | 0.244 | 0.1245 | 0.3 |
| 41 | 3.49 | 9.8 | 0.278 | 0.1068 | 0.5 |
| 42 | 3.52 | 9.8 | 0.312 | 0.1118 | 0.6 |
| 43 | 3.57 | 9.8 | 0.282 | 0.0997 | 0.6 |
| 44 | 3.61 | 9.7 | 0.280 | 0.0858 | 0.6 |
| 45 | 3.67 | 9.7 | 0.275 | 0.1100 | 0.5 |
| 46 | 3.72 | 9.7 | 0.258 | 0.1193 | 0.4 |
| 47 | 3.76 | 9.7 | 0.321 | 0.1225 | 0.6 |
| 48 | 3.81 | 9.7 | 0.307 | 0.1290 | 0.5 |
| 49 | 3.86 | 9.7 | 0.358 | 0.1165 | 0.7 |
| 50 | 3.93 | 9.7 | 0.367 | 0.1000 | 0.9 |
| 51 | 3.99 | 9.7 | 0.293 | 0.0892 | 0.6 |
| 52 | 4.04 | 9.7 | 0.227 | 0.0932 | 0.4 |
| 53 | 4.09 | 9.7 | 0.281 | 0.1134 | 0.6 |
| 54 | 4.14 | 9.7 | 0.291 | 0.0939 | 0.7 |
| 55 | 4.18 | 9.7 | 0.394 | 0.1359 | 0.8 |
| 56 | 4.22 | 9.6 | 0.244 | 0.1187 | 0.3 |
| 57 | 4.32 | 9.6 | 0.353 | 0.1076 | 0.7 |
| 58 | 4.37 | 9.6 | 0.207 | 0.1024 | 0.3 |
| 59 | 4.41 | 9.6 | 0.366 | 0.1088 | 1.0 |
| 60 | 4.45 | 9.6 | 0.302 | 0.1041 | 0.8 |
| 61 | 4.49 | 9.6 | 0.294 | 0.1163 | 0.5 |
| 62 | 4.52 | 9.6 | 0.381 | 0.1373 | 0.7 |
| 63 | 4.58 | 9.6 | 0.385 | 0.1583 | 0.6 |
| 64 | 4.67 | 9.6 | 0.306 | 0.2389 | 0.3 |
| 65 | 4.72 | 9.6 | 0.504 | 0.1430 | 1.3 |
| 66 | 4.78 | 9.5 | 0.441 | 0.1519 | 1.0 |
| 67 | 4.83 | 9.5 | 0.473 | 0.1965 | 0.9 |
| 68 | 4.90 | 9.5 | 0.430 | 0.1751 | 0.8 |
| 69 | 4.97 | 9.5 | 0.498 | 0.1726 | 0.9 |
| 70 | 5.06 | 9.5 | 0.393 | 0.1653 | 0.6 |
| 71 | 5.21 | 9.5 | 0.480 | 0.1915 | 0.8 |
| 72 | 5.29 | 9.4 | 0.351 | 0.2111 | 0.4 |
| 73 | 5.39 | 9.4 | 0.417 | 0.1965 | 0.6 |
| 74 | 5.46 | 9.4 | 0.415 | 0.2030 | 0.6 |
| 75 | 5.50 | 9.4 | 0.376 | 0.2076 | 0.5 |
| 76 | 5.55 | 9.4 | 0.306 | 0.2068 | 0.3 |
| 77 | 5.59 | 9.4 | 0.297 | 0.2238 | 0.3 |
| 78 | 5.64 | 9.4 | 0.264 | 0.2241 | 0.2 |
| 79 | 5.69 | 9.4 | 0.319 | 0.2170 | 0.4 |
| 80 | 5.74 | 9.3 | 0.363 | 0.1953 | 0.5 |
| 81 | 5.80 | 9.3 | 0.336 | 0.1874 | 0.4 |
| 82 | 5.84 | 9.3 | 0.316 | 0.2091 | 0.3 |
| 83 | 5.88 | 9.3 | 0.241 | 0.2295 | 0.2 |
| 84 | 5.92 | 9.3 | 0.239 | 0.2156 | 0.2 |
| 85 | 5.97 | 9.3 | 0.198 | 0.2113 | 0.1 |
| 86 | 6.00 | 9.3 | 0.212 | 0.2018 | 0.2 |
| 87 | 6.04 | 9.3 | 0.246 | 0.2083 | 0.2 |
| 88 | 6.07 | 9.3 | 0.265 | 0.2119 | 0.2 |
| 89 | 6.11 | 9.3 | 0.170 | 0.2030 | 0.1 |
| 90 | 6.15 | 9.2 | 0.231 | 0.1916 | 0.2 |
| 91 | 6.20 | 9.2 | 0.304 | 0.2022 | 0.3 |
| 92 | 6.25 | 9.2 | 0.321 | 0.2033 | 0.4 |
| 93 | 6.35 | 9.2 | 0.436 | 0.2364 | 0.6 |
| 94 | 6.44 | 9.2 | 0.542 | 0.2289 | 0.9 |
| 95 | 6.52 | 9.2 | 0.385 | 0.3289 | 0.3 |
| 96 | 6.58 | 9.1 | 0.275 | 0.2914 | 0.2 |
| 97 | 6.64 | 9.1 | 0.319 | 0.2541 | 0.3 |
| 98 | 6.73 | 9.1 | 0.381 | 0.2219 | 0.4 |
| 99 | 6.79 | 9.1 | 0.355 | 0.2293 | 0.3 |
| 100 | 6.84 | 9.1 | 0.278 | 0.2342 | 0.2 |
| 101 | 6.89 | 9.1 | 0.308 | 0.2450 | 0.2 |
| 102 | 6.99 | 9.0 | 0.403 | 0.2206 | 0.4 |
| 103 | 7.05 | 9.0 | 0.276 | 0.2492 | 0.2 |
| 104 | 7.09 | 9.0 | 0.355 | 0.2432 | 0.3 |
| 105 | 7.15 | 9.0 | 0.345 | 0.2174 | 0.3 |
| 106 | 7.22 | 9.0 | 0.428 | 0.2130 | 0.7 |
| 107 | 7.29 | 9.0 | 0.436 | 0.2441 | 0.5 |
| 108 | 7.35 | 8.9 | 0.396 | 0.2338 | 0.4 |
| 109 | 7.40 | 8.9 | 0.254 | 0.2041 | 0.2 |
| 110 | 7.44 | 8.9 | 0.263 | 0.2205 | 0.2 |
| 111 | 7.50 | 8.9 | 0.277 | 0.2577 | 0.2 |
| 112 | 7.55 | 8.9 | 0.264 | 0.2280 | 0.2 |
| 113 | 7.60 | 8.9 | 0.307 | 0.2375 | 0.3 |
| 114 | 7.66 | 8.9 | 0.289 | 0.2194 | 0.3 |
| 115 | 7.71 | 8.8 | 0.273 | 0.2199 | 0.2 |
| 116 | 7.79 | 8.8 | 0.240 | 0.2015 | 0.2 |
| 117 | 7.83 | 8.8 | 0.281 | 0.2157 | 0.3 |
| 118 | 7.88 | 8.8 | 0.294 | 0.2116 | 0.3 |
| 119 | 7.92 | 8.8 | 0.201 | 0.2248 | 0.1 |
| 120 | 7.98 | 8.8 | 0.202 | 0.2409 | 0.1 |
| 121 | 8.03 | 8.7 | 0.275 | 0.2034 | 0.2 |
| 122 | 8.10 | 8.7 | 0.352 | 0.2049 | 0.4 |
| 123 | 8.27 | 8.7 | 0.394 | 0.2603 | 0.6 |
| 124 | 8.34 | 8.7 | 0.491 | 0.2213 | 0.6 |
| 125 | 8.39 | 8.6 | 0.307 | 0.2337 | 0.3 |
| 126 | 8.48 | 8.6 | 0.096 | 0.3776 | 0.0 |
| 127 | 8.56 | 8.6 | 0.124 | 0.3683 | 0.0 |
| 128 | 8.67 | 8.6 | 0.083 | 0.4722 | 0.0 |
| 129 | 8.92 | 8.5 | 0.079 | 0.6268 | 0.0 |
| 130 | 8.96 | 8.5 | 0.079 | 0.5285 | 0.0 |
| 131 | 9.12 | 8.4 | 0.266 | 0.4109 | 0.2 |
| 132 | 9.17 | 8.4 | 0.067 | 0.4025 | 0.0 |
| 133 | 9.22 | 8.4 | 0.198 | 0.3596 | 0.1 |
| 134 | 9.26 | 8.4 | 0.149 | 0.3380 | 0.0 |
| 135 | 9.32 | 8.4 | 0.051 | 0.3981 | 0.0 |
| 136 | 9.34 | 8.3 | 0.100 | 0.3004 | 0.0 |
| 137 | 9.38 | 8.3 | 0.052 | 0.4250 | 0.0 |
| 138 | 9.39 | 8.3 | 0.063 | 0.3907 | 0.0 |
| 139 | 9.41 | 8.3 | 0.029 | 0.7983 | 0.0 |
| 140 | 9.46 | 8.3 | 0.068 | 0.4915 | 0.0 |
| 141 | 9.63 | 8.3 | 0.225 | 0.3458 | 0.1 |
| 142 | 9.70 | 8.2 | 0.231 | 0.3855 | 0.1 |
| 143 | 9.99 | 8.1 | 0.189 | 0.4803 | 0.0 |
| 144 | 10.03 | 8.1 | 0.156 | 0.4688 | 0.0 |
| 145 | 10.17 | 8.1 | 0.485 | 0.4040 | 0.4 |
| 146 | 10.31 | 8.0 | 0.483 | 0.3863 | 0.3 |
| 147 | 10.43 | 8.0 | 0.411 | 0.3935 | 0.3 |
| 148 | 10.56 | 7.9 | 0.328 | 0.3462 | 0.2 |
| 149 | 10.86 | 7.8 | 0.525 | 0.3910 | 0.4 |
| 150 | 10.98 | 7.8 | 0.494 | 0.4345 | 0.3 |
| 151 | 11.11 | 7.8 | 0.319 | 0.4496 | 0.1 |
| 152 | 11.24 | 7.7 | 0.477 | 0.4555 | 0.3 |
| 153 | 11.35 | 7.7 | 0.367 | 0.4625 | 0.2 |
| 154 | 11.50 | 7.6 | 0.651 | 0.4818 | 0.5 |
| 155 | 11.70 | 7.5 | 1.102 | 0.4965 | 2.2 |
| 156 | 11.88 | 7.5 | 0.598 | 0.5694 | 0.4 |
| 157 | 12.14 | 7.4 | 0.554 | 0.6258 | 0.3 |
| 158 | 12.29 | 7.3 | 0.580 | 0.5856 | 0.3 |
| 159 | 12.39 | 7.3 | 0.627 | 0.6004 | 0.3 |
| 160 | 12.52 | 7.2 | 0.561 | 0.6123 | 0.3 |
| 161 | 12.63 | 7.2 | 0.433 | 0.6552 | 0.1 |
| 162 | 12.72 | 7.2 | 0.522 | 0.6504 | 0.2 |
| 163 | 12.85 | 7.1 | 0.564 | 0.6454 | 0.2 |
| 164 | 12.95 | 7.1 | 0.479 | 0.6295 | 0.2 |
| 165 | 13.08 | 7.0 | 0.489 | 0.6070 | 0.2 |
| 166 | 13.19 | 7.0 | 0.475 | 0.5999 | 0.2 |
| 167 | 13.32 | 7.0 | 0.815 | 0.6218 | 0.5 |
| 168 | 14.00 | 6.7 | 2.178 | 0.6089 | 3.1 |

The heat capacity comes to 1.52 MJ/(m³ K), and the last column to 0.335 W/(m K). The mean mode moves at 0.38 km/s and has a width of 0.22 THz, against a mean spacing between branches of 14.54/168 = 0.087 THz. Weighted by the particle conductivity, the median speed is 1.43 km/s, the median lifetime 5.6 ps and the median mean free path 6.5 nm.

#### The conductivity

Conductivities are in W/(m K). x, y and z are the Cartesian axes in which the conventional cell's unit vectors are a = (1.000, 0.001, −0.001), b = (−0.182, 0.983, 0.000), c = (−0.131, −0.175, 0.976).

| T (K) | xx | yy | zz | yz | xz | xy | Mean as particles | Mean between branches | Mean in total | Width ÷ frequency, capped at 100%, mean by heat capacity |
| --- | --- | --- | --- | --- | --- | --- | --- | --- | --- | --- |
| 50 | 2.858 | 1.793 | 1.506 | 0.479 | −0.070 | −0.213 | 1.996 | 0.056 | 2.052 | 0.4% |
| 100 | 1.670 | 1.017 | 0.791 | 0.335 | −0.018 | −0.078 | 0.993 | 0.166 | 1.160 | 1.0% |
| 150 | 1.326 | 0.805 | 0.596 | 0.291 | −0.002 | −0.037 | 0.663 | 0.246 | 0.909 | 1.6% |
| 200 | 1.166 | 0.717 | 0.512 | 0.275 | 0.005 | −0.017 | 0.499 | 0.299 | 0.798 | 2.2% |
| 300 | 1.006 | 0.642 | 0.439 | 0.262 | 0.012 | 0.002 | 0.335 | 0.360 | 0.696 | 3.3% |
| 400 | 0.924 | 0.610 | 0.408 | 0.257 | 0.015 | 0.011 | 0.253 | 0.395 | 0.647 | 4.5% |
| 500 | 0.873 | 0.593 | 0.393 | 0.254 | 0.017 | 0.016 | 0.203 | 0.417 | 0.620 | 5.6% |
| 600 | 0.837 | 0.583 | 0.385 | 0.251 | 0.017 | 0.018 | 0.169 | 0.433 | 0.602 | 6.8% |
| 750 | 0.801 | 0.574 | 0.380 | 0.246 | 0.017 | 0.020 | 0.136 | 0.449 | 0.585 | 8.5% |
| 900 | 0.774 | 0.569 | 0.380 | 0.241 | 0.017 | 0.020 | 0.113 | 0.461 | 0.574 | 10.2% |

At 300 K the principal values are 0.259, 0.822 and 1.01, and the terms between branches give 52% of the mean. From 300 to 600 K the mean goes as T to the power −0.21, where particles with a classical heat capacity would give −1. The value at 50 K hangs on few modes, and is the least sure.

With the heat capacity C, the mean conductivity gives the diffusivity κ/C, which sets how fast a change of temperature spreads, and the effusivity √(κC), which sets how much heat a surface takes up.

| T (K) | κ (W/(m K)) | C (MJ/(m³ K)) | Diffusivity (mm²/s) | Effusivity (W √s/(m² K)) |
| --- | --- | --- | --- | --- |
| 100 | 1.16 | 0.902 | 1.29 | 1020 |
| 300 | 0.696 | 1.52 | 0.457 | 1030 |
| 600 | 0.602 | 1.64 | 0.367 | 990 |

#### Which phonons carry it

| Frequency (THz) | Particle conductivity at 300 K (mW/(m K)) |
| --- | --- |
| 0.00 to 0.73 | 150.0 |
| 0.73 to 1.46 | 64.1 |
| 1.46 to 2.19 | 34.9 |
| 2.19 to 2.91 | 27.9 |
| 2.91 to 3.64 | 10.8 |
| 3.64 to 4.37 | 7.9 |
| 4.37 to 5.10 | 9.1 |
| 5.10 to 5.83 | 5.5 |
| 5.83 to 6.56 | 4.0 |
| 6.56 to 7.28 | 4.0 |
| 7.28 to 8.01 | 3.1 |
| 8.01 to 8.74 | 2.1 |
| 8.74 to 9.47 | 0.3 |
| 9.47 to 10.20 | 0.6 |
| 10.20 to 10.93 | 1.3 |
| 10.93 to 11.66 | 1.7 |
| 11.66 to 12.38 | 2.9 |
| 12.38 to 13.11 | 1.5 |
| 13.11 to 13.84 | 2.0 |
| 13.84 to 14.57 | 1.7 |

| Mean free path up to (nm) | Share of the particle conductivity |
| --- | --- |
| 0.12 | 0.3% |
| 0.24 | 2.1% |
| 0.48 | 6.9% |
| 0.96 | 16.1% |
| 1.9 | 25.2% |
| 3.9 | 39.8% |
| 7.7 | 52.3% |
| 15 | 61.6% |
| 31 | 76.0% |

Walls a distance L apart add a rate of about v/L to each mode. This is the mean conductivity with them, taking the terms between branches as unchanged, beside that of an isotopically pure crystal.

| T (K) | Large crystal | L = 10 nm | L = 30 nm | L = 100 nm | L = 1,000 nm | No isotopes |
| --- | --- | --- | --- | --- | --- | --- |
| 100 | 1.16 | 0.501 | 0.683 | 0.884 | 1.11 | 1.19 |
| 300 | 0.696 | 0.551 | 0.608 | 0.656 | 0.691 | 0.699 |
| 600 | 0.602 | 0.549 | 0.574 | 0.591 | 0.601 | 0.603 |

#### Convergence

At 300 K, as means over directions in W/(m K):

| Run | Wave vectors | Range of the constants (Å) | As particles | Between branches | Total |
| --- | --- | --- | --- | --- | --- |
| Main | 80 | 6.39 | 0.335 | 0.360 | 0.696 |
| Coarser mesh | 27 | 6.39 | 0.310 | 0.362 | 0.672 |
| Coarser mesh and shorter range | 27 | 5.24 | 0.264 | 0.365 | 0.629 |

The bar below also uses the test against r²SCAN+rVV10 that was made for the thermal expansion, in which the potential's harmonic forces were 0.99 times DFT's, and its anharmonic ones 1.00 times.

The runs' differences give an error bar on the mean at 300 K. Where the finer mesh gives more, what a mesh misses is taken to go as its spacing. The particle part goes as the harmonic constants to the power 3.5, over the square of the cubic ones, and the coherence roughly as the root of the harmonic ones. Scaling each set to match DFT's forces gives the last two rows.

| Source | Arithmetic | Change (W/(m K)) |
| --- | --- | --- |
| Mesh, carried on to an endless one | (0.696 − 0.672)/(∛(80/27) − 1) | 0.055 |
| Range of the constants | 0.629 − 0.672 | −0.043 |
| The potential against DFT, in the particle part | 0.335 × (1.00²/0.99^3.5 − 1) | 0.012 |
| The potential against DFT, in the coherence | 0.360 × (1/√0.99 − 1) | 0.002 |

The root of the sum of their squares is 0.071 W/(m K).

A finite mesh misses the longest sound waves, and relaxation times treat collisions that keep the crystal momentum as if they resisted the flow. Both tend to make the value too low, and leaving out four-phonon scattering and defects makes it too high.

### Ordering F2-2

The structure (56 atoms in the primitive cell) is at rest in the potential, and its harmonic constants come from a supercell of 1568 atoms.

#### How anharmonic it is

Six supercells were drawn at each temperature from the harmonic phonons' own distribution of displacements, with zero-point motion and without modes under 0.3 THz. The measure is the rms of the force that the harmonic constants miss, over the rms of the whole force. The test's supercell is smaller than the phonons', and has harmonic constants of its own. Perturbation theory is taken here to be rough where that passes 0.4.

| T (K) | All atoms | Al | Cl | Bi |
| --- | --- | --- | --- | --- |
| 100 | 0.202 | 0.194 | 0.203 | 0.223 |
| 300 | 0.286 | 0.283 | 0.278 | 0.352 |
| 600 | 0.381 | 0.373 | 0.376 | 0.434 |

#### Third-order force constants

Each atom of the primitive cell was moved by ±0.03 Å along each axis, together with each atom within 6.38 Å of it, in a supercell of 112 atoms. That took 92,232 supercells. From the force F on a third atom, Φ = −[F(+,+) − F(+,−) − F(−,+) + F(−,−)]/(4h²), where h is the step. The constants were kept for the 61,682 ordered sets of three atoms, the first in the primitive cell, that all lie within that range of one another. They should not depend on the order of the three, and averaging over the orders changed them by 0.69%. They should also sum to zero over any one atom, since moving the whole crystal costs nothing. The cut-off breaks that rule slightly, and restoring it changed them by 1.04%.

#### Widths

A mode decays into two others, or merges with one, at a rate given by the golden rule, and its width is that rate over 2π. The sum runs over a mesh of 80 wave vectors, of which 42 are distinct, with tetrahedra for the conservation of energy. Natural isotopes add a width that doesn't depend on temperature. Widths here are full widths in THz, and a lifetime is τ = 1/(2π × width). These are the optical modes at Γ. The rule fails for a mode that is wider than its frequency, and overstates the isotopes' width in a flat branch. No separate long-range electric term is added to the phonons, so the splitting of longitudinal from transverse optical modes is missing at Γ and rough near it.

| Mode | THz | Width at 100 K | 300 K | 600 K | From isotopes | Lifetime at 300 K (ps) |
| --- | --- | --- | --- | --- | --- | --- |
| 4 | 0.86 | 0.0154 | 0.0501 | 0.1011 | 0.0001 | 3.17 |
| 5 | 0.90 | 0.0119 | 0.0392 | 0.0793 | 0.0000 | 4.06 |
| 6 | 0.94 | 0.0154 | 0.0502 | 0.1013 | 0.0000 | 3.17 |
| 7 | 0.96 | 0.0097 | 0.0362 | 0.0745 | 0.0000 | 4.40 |
| 8 | 0.99 | 0.0163 | 0.0524 | 0.1057 | 0.0001 | 3.03 |
| 9 | 1.20 | 0.0110 | 0.0380 | 0.0773 | 0.0001 | 4.18 |
| 10 | 1.25 | 0.0096 | 0.0312 | 0.0630 | 0.0001 | 5.09 |
| 11 | 1.45 | 0.0261 | 0.0941 | 0.1925 | 0.0001 | 1.69 |
| 12 | 1.51 | 0.0150 | 0.0504 | 0.1023 | 0.0001 | 3.15 |
| 13 | 1.62 | 0.0261 | 0.0839 | 0.1692 | 0.0003 | 1.89 |
| 14 | 1.65 | 0.0404 | 0.1315 | 0.2659 | 0.0007 | 1.20 |
| 15 | 1.73 | 0.0140 | 0.0478 | 0.0973 | 0.0003 | 3.31 |
| 16 | 1.77 | 0.0204 | 0.0685 | 0.1389 | 0.0006 | 2.30 |
| 17 | 1.85 | 0.0298 | 0.0949 | 0.1914 | 0.0029 | 1.63 |
| 18 | 1.89 | 0.0415 | 0.1474 | 0.3010 | 0.0028 | 1.06 |
| 19 | 1.94 | 0.0293 | 0.0961 | 0.1944 | 0.0005 | 1.65 |
| 20 | 2.03 | 0.0233 | 0.0823 | 0.1690 | 0.0006 | 1.92 |
| 21 | 2.07 | 0.0240 | 0.0820 | 0.1669 | 0.0022 | 1.89 |
| 22 | 2.15 | 0.0327 | 0.1134 | 0.2311 | 0.0018 | 1.38 |
| 23 | 2.30 | 0.0185 | 0.0636 | 0.1297 | 0.0002 | 2.49 |
| 24 | 2.33 | 0.0195 | 0.0639 | 0.1294 | 0.0000 | 2.49 |
| 25 | 2.37 | 0.0245 | 0.0846 | 0.1727 | 0.0005 | 1.87 |
| 26 | 2.40 | 0.0255 | 0.0881 | 0.1796 | 0.0008 | 1.79 |
| 27 | 2.54 | 0.0157 | 0.0554 | 0.1134 | 0.0005 | 2.85 |
| 28 | 2.58 | 0.0194 | 0.0687 | 0.1409 | 0.0015 | 2.27 |
| 29 | 2.59 | 0.0179 | 0.0629 | 0.1286 | 0.0014 | 2.48 |
| 30 | 2.63 | 0.0298 | 0.0968 | 0.1961 | 0.0009 | 1.63 |
| 31 | 2.75 | 0.0488 | 0.1597 | 0.3232 | 0.0016 | 0.987 |
| 32 | 2.84 | 0.0285 | 0.1056 | 0.2178 | 0.0005 | 1.50 |
| 33 | 2.97 | 0.0391 | 0.1317 | 0.2684 | 0.0022 | 1.19 |
| 34 | 3.08 | 0.0350 | 0.1240 | 0.2547 | 0.0020 | 1.26 |
| 35 | 3.12 | 0.0263 | 0.0918 | 0.1874 | 0.0010 | 1.72 |
| 36 | 3.14 | 0.0339 | 0.1175 | 0.2398 | 0.0031 | 1.32 |
| 37 | 3.19 | 0.0481 | 0.1813 | 0.3740 | 0.0016 | 0.870 |
| 38 | 3.26 | 0.0322 | 0.1225 | 0.2539 | 0.0053 | 1.25 |
| 39 | 3.27 | 0.0245 | 0.0973 | 0.2032 | 0.0086 | 1.50 |
| 40 | 3.29 | 0.0596 | 0.2064 | 0.4213 | 0.0037 | 0.757 |
| 41 | 3.30 | 0.0242 | 0.0982 | 0.2053 | 0.0041 | 1.56 |
| 42 | 3.43 | 0.0492 | 0.1815 | 0.3748 | 0.0015 | 0.870 |
| 43 | 3.48 | 0.0156 | 0.0679 | 0.1431 | 0.0035 | 2.23 |
| 44 | 3.52 | 0.0262 | 0.0979 | 0.2025 | 0.0052 | 1.54 |
| 45 | 3.53 | 0.0309 | 0.1153 | 0.2378 | 0.0037 | 1.34 |
| 46 | 3.54 | 0.0263 | 0.1077 | 0.2251 | 0.0016 | 1.46 |
| 47 | 3.66 | 0.0413 | 0.1444 | 0.2952 | 0.0011 | 1.09 |
| 48 | 3.73 | 0.0186 | 0.0787 | 0.1662 | 0.0152 | 1.70 |
| 49 | 3.78 | 0.0372 | 0.1299 | 0.2656 | 0.0085 | 1.15 |
| 50 | 3.81 | 0.0248 | 0.0895 | 0.1843 | 0.0018 | 1.74 |
| 51 | 3.81 | 0.0264 | 0.0959 | 0.1973 | 0.0023 | 1.62 |
| 52 | 3.99 | 0.0173 | 0.0695 | 0.1452 | 0.0039 | 2.17 |
| 53 | 4.03 | 0.0502 | 0.1715 | 0.3497 | 0.0040 | 0.907 |
| 54 | 4.06 | 0.0254 | 0.0973 | 0.2016 | 0.0036 | 1.58 |
| 55 | 4.19 | 0.0197 | 0.0791 | 0.1655 | 0.0110 | 1.77 |
| 56 | 4.24 | 0.0250 | 0.0961 | 0.1992 | 0.0147 | 1.44 |
| 57 | 4.30 | 0.0366 | 0.1321 | 0.2712 | 0.0049 | 1.16 |
| 58 | 4.33 | 0.0334 | 0.1242 | 0.2566 | 0.0052 | 1.23 |
| 59 | 4.38 | 0.0191 | 0.0773 | 0.1621 | 0.0124 | 1.77 |
| 60 | 4.39 | 0.0350 | 0.1399 | 0.2923 | 0.0041 | 1.11 |
| 61 | 4.46 | 0.0395 | 0.1435 | 0.2949 | 0.0074 | 1.05 |
| 62 | 4.47 | 0.0687 | 0.2311 | 0.4698 | 0.0064 | 0.670 |
| 63 | 4.51 | 0.0258 | 0.0999 | 0.2069 | 0.0039 | 1.53 |
| 64 | 4.61 | 0.0542 | 0.2022 | 0.4174 | 0.0067 | 0.762 |
| 65 | 4.64 | 0.0360 | 0.1276 | 0.2616 | 0.0005 | 1.24 |
| 66 | 4.69 | 0.0320 | 0.1190 | 0.2460 | 0.0029 | 1.31 |
| 67 | 4.79 | 0.0696 | 0.2382 | 0.4862 | 0.0035 | 0.659 |
| 68 | 4.87 | 0.0543 | 0.1831 | 0.3727 | 0.0050 | 0.846 |
| 69 | 4.90 | 0.0821 | 0.2844 | 0.5811 | 0.0008 | 0.558 |
| 70 | 4.99 | 0.0338 | 0.1234 | 0.2539 | 0.0068 | 1.22 |
| 71 | 5.05 | 0.0437 | 0.1442 | 0.2930 | 0.0084 | 1.04 |
| 72 | 5.10 | 0.0256 | 0.0915 | 0.1879 | 0.0080 | 1.60 |
| 73 | 5.26 | 0.0458 | 0.1811 | 0.3786 | 0.0025 | 0.867 |
| 74 | 5.29 | 0.0325 | 0.1254 | 0.2611 | 0.0005 | 1.26 |
| 75 | 5.48 | 0.0451 | 0.1592 | 0.3269 | 0.0038 | 0.977 |
| 76 | 5.50 | 0.0342 | 0.1376 | 0.2880 | 0.0060 | 1.11 |
| 77 | 5.72 | 0.0765 | 0.2668 | 0.5468 | 0.0142 | 0.566 |
| 78 | 5.73 | 0.0549 | 0.2209 | 0.4609 | 0.0096 | 0.690 |
| 79 | 5.74 | 0.0386 | 0.1530 | 0.3200 | 0.0088 | 0.984 |
| 80 | 5.79 | 0.0352 | 0.1620 | 0.3454 | 0.0091 | 0.931 |
| 81 | 5.84 | 0.0580 | 0.2272 | 0.4735 | 0.0127 | 0.664 |
| 82 | 5.90 | 0.0458 | 0.2068 | 0.4385 | 0.0288 | 0.676 |
| 83 | 5.91 | 0.0516 | 0.2447 | 0.5219 | 0.0122 | 0.619 |
| 84 | 5.93 | 0.0547 | 0.1846 | 0.3775 | 0.0046 | 0.841 |
| 85 | 5.97 | 0.0544 | 0.2565 | 0.5470 | 0.0177 | 0.580 |
| 86 | 6.03 | 0.0522 | 0.2004 | 0.4167 | 0.0075 | 0.766 |
| 87 | 6.05 | 0.0960 | 0.3062 | 0.6201 | 0.0060 | 0.510 |
| 88 | 6.12 | 0.0735 | 0.2837 | 0.5908 | 0.0224 | 0.520 |
| 89 | 6.16 | 0.0767 | 0.2493 | 0.5068 | 0.0053 | 0.625 |
| 90 | 6.20 | 0.0759 | 0.2687 | 0.5522 | 0.0124 | 0.566 |
| 91 | 6.22 | 0.0505 | 0.1906 | 0.3958 | 0.0074 | 0.804 |
| 92 | 6.24 | 0.0369 | 0.1330 | 0.2744 | 0.0094 | 1.12 |
| 93 | 6.27 | 0.0598 | 0.2360 | 0.4919 | 0.0118 | 0.642 |
| 94 | 6.46 | 0.0403 | 0.1689 | 0.3566 | 0.0165 | 0.859 |
| 95 | 6.58 | 0.0888 | 0.3152 | 0.6505 | 0.0059 | 0.496 |
| 96 | 6.62 | 0.0635 | 0.2045 | 0.4169 | 0.0096 | 0.743 |
| 97 | 6.65 | 0.0692 | 0.2382 | 0.4884 | 0.0035 | 0.659 |
| 98 | 6.80 | 0.1370 | 0.3986 | 0.7990 | 0.0127 | 0.387 |
| 99 | 6.86 | 0.0927 | 0.2818 | 0.5688 | 0.0086 | 0.548 |
| 100 | 6.87 | 0.0897 | 0.2975 | 0.6064 | 0.0103 | 0.517 |
| 101 | 6.98 | 0.1090 | 0.3247 | 0.6528 | 0.0188 | 0.463 |
| 102 | 6.99 | 0.0470 | 0.1611 | 0.3316 | 0.0105 | 0.928 |
| 103 | 7.03 | 0.0596 | 0.2039 | 0.4179 | 0.0128 | 0.735 |
| 104 | 7.09 | 0.0827 | 0.2455 | 0.4938 | 0.0697 | 0.505 |
| 105 | 7.14 | 0.1006 | 0.2991 | 0.6011 | 0.0187 | 0.501 |
| 106 | 7.16 | 0.0535 | 0.1761 | 0.3593 | 0.0175 | 0.822 |
| 107 | 7.21 | 0.0811 | 0.2441 | 0.4914 | 0.0177 | 0.608 |
| 108 | 7.32 | 0.0498 | 0.1714 | 0.3516 | 0.0162 | 0.848 |
| 109 | 7.33 | 0.0719 | 0.2369 | 0.4837 | 0.0192 | 0.622 |
| 110 | 7.35 | 0.1063 | 0.3090 | 0.6191 | 0.0238 | 0.478 |
| 111 | 7.46 | 0.0767 | 0.2307 | 0.4646 | 0.0373 | 0.594 |
| 112 | 7.51 | 0.0617 | 0.1966 | 0.3995 | 0.0287 | 0.706 |
| 113 | 7.56 | 0.0557 | 0.1830 | 0.3728 | 0.0102 | 0.824 |
| 114 | 7.57 | 0.0614 | 0.1948 | 0.3955 | 0.0101 | 0.777 |
| 115 | 7.58 | 0.0737 | 0.2230 | 0.4500 | 0.0137 | 0.672 |
| 116 | 7.66 | 0.0649 | 0.2057 | 0.4178 | 0.0071 | 0.748 |
| 117 | 7.74 | 0.0639 | 0.1925 | 0.3881 | 0.0136 | 0.772 |
| 118 | 7.77 | 0.0636 | 0.1811 | 0.3620 | 0.0144 | 0.814 |
| 119 | 7.78 | 0.0662 | 0.2108 | 0.4287 | 0.0162 | 0.701 |
| 120 | 7.99 | 0.0450 | 0.1357 | 0.2733 | 0.0084 | 1.10 |
| 121 | 8.09 | 0.0664 | 0.1880 | 0.3754 | 0.0118 | 0.797 |
| 122 | 8.14 | 0.1050 | 0.2774 | 0.5478 | 0.0465 | 0.491 |
| 123 | 8.17 | 0.1372 | 0.3608 | 0.7118 | 0.0343 | 0.403 |
| 124 | 8.27 | 0.1047 | 0.2707 | 0.5331 | 0.0000 | 0.588 |
| 125 | 8.30 | 0.0726 | 0.2037 | 0.4062 | 0.0270 | 0.690 |
| 126 | 8.39 | 0.0910 | 0.2499 | 0.4961 | 0.0267 | 0.575 |
| 127 | 8.54 | 0.0898 | 0.2405 | 0.4760 | 0.0062 | 0.645 |
| 128 | 8.63 | 0.0674 | 0.1829 | 0.3633 | 0.0120 | 0.816 |
| 129 | 8.90 | 0.1156 | 0.4243 | 0.8776 | 0.0000 | 0.375 |
| 130 | 8.92 | 0.0921 | 0.3426 | 0.7101 | 0.0098 | 0.452 |
| 131 | 9.11 | 0.1170 | 0.3149 | 0.6251 | 0.0922 | 0.391 |
| 132 | 9.11 | 0.0967 | 0.2613 | 0.5190 | 0.0927 | 0.450 |
| 133 | 9.16 | 0.1319 | 0.3443 | 0.6804 | 0.0000 | 0.462 |
| 134 | 9.19 | 0.1029 | 0.2709 | 0.5361 | 0.2362 | 0.314 |
| 135 | 9.29 | 0.0790 | 0.2087 | 0.4134 | 0.0000 | 0.763 |
| 136 | 9.34 | 0.0715 | 0.2245 | 0.4559 | 0.3215 | 0.291 |
| 137 | 9.35 | 0.0714 | 0.1792 | 0.3522 | 0.0678 | 0.644 |
| 138 | 9.37 | 0.0916 | 0.2781 | 0.5626 | 0.0279 | 0.520 |
| 139 | 9.38 | 0.1037 | 0.2585 | 0.5075 | 0.0441 | 0.526 |
| 140 | 9.41 | 0.1165 | 0.3218 | 0.6424 | 0.0444 | 0.435 |
| 141 | 9.45 | 0.0909 | 0.2576 | 0.5158 | 0.0318 | 0.550 |
| 142 | 9.47 | 0.1073 | 0.2674 | 0.5250 | 0.1497 | 0.382 |
| 143 | 9.55 | 0.0998 | 0.3216 | 0.6547 | 0.0119 | 0.477 |
| 144 | 9.83 | 0.1363 | 0.4115 | 0.8303 | 0.0011 | 0.386 |
| 145 | 10.04 | 0.1936 | 0.5019 | 0.9906 | 0.0218 | 0.304 |
| 146 | 10.06 | 0.1923 | 0.4839 | 0.9507 | 0.0323 | 0.308 |
| 147 | 10.16 | 0.1639 | 0.4338 | 0.8592 | 0.0045 | 0.363 |
| 148 | 10.35 | 0.1553 | 0.4110 | 0.8149 | 0.0020 | 0.385 |
| 149 | 10.59 | 0.1619 | 0.3981 | 0.7793 | 0.0048 | 0.395 |
| 150 | 10.66 | 0.1327 | 0.3305 | 0.6482 | 0.0037 | 0.476 |
| 151 | 10.70 | 0.1211 | 0.3127 | 0.6169 | 0.0016 | 0.506 |
| 152 | 11.09 | 0.1787 | 0.4326 | 0.8446 | 0.0007 | 0.367 |
| 153 | 11.18 | 0.1639 | 0.3930 | 0.7665 | 0.0041 | 0.401 |
| 154 | 11.75 | 0.2344 | 0.5108 | 0.9807 | 0.0026 | 0.310 |
| 155 | 11.93 | 0.3230 | 0.6899 | 1.3200 | 0.0054 | 0.229 |
| 156 | 11.96 | 0.3006 | 0.6347 | 1.2125 | 0.0042 | 0.249 |
| 157 | 12.07 | 0.2682 | 0.5840 | 1.1199 | 0.0096 | 0.268 |
| 158 | 12.13 | 0.2571 | 0.5515 | 1.0553 | 0.0010 | 0.288 |
| 159 | 12.27 | 0.4341 | 0.9275 | 1.7732 | 0.0012 | 0.171 |
| 160 | 12.51 | 0.2752 | 0.5808 | 1.1081 | 0.0032 | 0.273 |
| 161 | 12.61 | 0.2831 | 0.5963 | 1.1368 | 0.0024 | 0.266 |
| 162 | 12.75 | 0.3223 | 0.6737 | 1.2827 | 0.0019 | 0.236 |
| 163 | 12.82 | 0.2774 | 0.5720 | 1.0867 | 0.0016 | 0.277 |
| 164 | 12.90 | 0.2580 | 0.5327 | 1.0125 | 0.0009 | 0.298 |
| 165 | 13.14 | 0.2764 | 0.5576 | 1.0552 | 0.0016 | 0.285 |
| 166 | 13.23 | 0.2943 | 0.5985 | 1.1339 | 0.0025 | 0.265 |
| 167 | 13.57 | 0.4459 | 0.8942 | 1.6891 | 0.0000 | 0.178 |
| 168 | 13.91 | 0.3031 | 0.6049 | 1.1411 | 0.0005 | 0.263 |

Over the whole mesh at 300 K, with the branches numbered by frequency and the means weighted by heat capacity:

| Branch | Mean THz | Heat capacity (kJ/(m³ K)) | Mean speed (km/s) | Mean width (THz) | Particle conductivity (mW/(m K)) |
| --- | --- | --- | --- | --- | --- |
| 1 | 0.52 | 9.6 | 1.240 | 0.0219 | 93.3 |
| 2 | 0.65 | 9.9 | 0.996 | 0.0247 | 63.2 |
| 3 | 0.76 | 9.9 | 0.832 | 0.0281 | 37.7 |
| 4 | 0.82 | 10.0 | 0.446 | 0.0352 | 5.0 |
| 5 | 0.88 | 10.0 | 0.512 | 0.0333 | 6.2 |
| 6 | 0.94 | 10.0 | 0.399 | 0.0379 | 4.0 |
| 7 | 0.99 | 10.0 | 0.320 | 0.0365 | 2.5 |
| 8 | 1.06 | 10.0 | 0.499 | 0.0382 | 4.7 |
| 9 | 1.17 | 10.0 | 0.578 | 0.0399 | 6.3 |
| 10 | 1.27 | 10.0 | 0.566 | 0.0393 | 6.5 |
| 11 | 1.37 | 10.0 | 0.704 | 0.0489 | 9.2 |
| 12 | 1.46 | 10.0 | 0.699 | 0.0504 | 6.9 |
| 13 | 1.55 | 10.0 | 0.716 | 0.0659 | 5.9 |
| 14 | 1.63 | 10.0 | 0.495 | 0.0969 | 2.4 |
| 15 | 1.70 | 10.0 | 0.614 | 0.0779 | 4.1 |
| 16 | 1.76 | 10.0 | 0.506 | 0.0861 | 2.3 |
| 17 | 1.82 | 9.9 | 0.529 | 0.0902 | 2.6 |
| 18 | 1.88 | 9.9 | 0.468 | 0.1056 | 1.8 |
| 19 | 1.94 | 9.9 | 0.574 | 0.0915 | 3.5 |
| 20 | 2.02 | 9.9 | 0.540 | 0.0885 | 2.8 |
| 21 | 2.07 | 9.9 | 0.546 | 0.0831 | 3.4 |
| 22 | 2.13 | 9.9 | 0.580 | 0.0819 | 3.4 |
| 23 | 2.20 | 9.9 | 0.610 | 0.0760 | 3.4 |
| 24 | 2.27 | 9.9 | 0.476 | 0.0786 | 2.1 |
| 25 | 2.36 | 9.9 | 0.389 | 0.1069 | 1.1 |
| 26 | 2.43 | 9.9 | 0.359 | 0.1206 | 0.8 |
| 27 | 2.49 | 9.9 | 0.494 | 0.0877 | 2.1 |
| 28 | 2.58 | 9.9 | 0.506 | 0.0856 | 2.1 |
| 29 | 2.64 | 9.9 | 0.463 | 0.0941 | 2.0 |
| 30 | 2.70 | 9.9 | 0.356 | 0.0981 | 1.2 |
| 31 | 2.77 | 9.9 | 0.356 | 0.1040 | 0.9 |
| 32 | 2.87 | 9.8 | 0.455 | 0.1176 | 1.4 |
| 33 | 2.93 | 9.8 | 0.632 | 0.1126 | 2.7 |
| 34 | 3.01 | 9.8 | 0.470 | 0.1141 | 1.5 |
| 35 | 3.08 | 9.8 | 0.469 | 0.0989 | 1.9 |
| 36 | 3.14 | 9.8 | 0.283 | 0.1065 | 0.6 |
| 37 | 3.18 | 9.8 | 0.304 | 0.1178 | 0.5 |
| 38 | 3.24 | 9.8 | 0.277 | 0.1168 | 0.5 |
| 39 | 3.27 | 9.8 | 0.379 | 0.1249 | 0.9 |
| 40 | 3.31 | 9.8 | 0.289 | 0.1382 | 0.4 |
| 41 | 3.36 | 9.8 | 0.328 | 0.1223 | 0.6 |
| 42 | 3.41 | 9.8 | 0.466 | 0.1320 | 1.1 |
| 43 | 3.47 | 9.8 | 0.419 | 0.1323 | 0.9 |
| 44 | 3.51 | 9.8 | 0.311 | 0.1514 | 0.5 |
| 45 | 3.56 | 9.8 | 0.341 | 0.1645 | 0.5 |
| 46 | 3.63 | 9.7 | 0.408 | 0.1396 | 0.9 |
| 47 | 3.69 | 9.7 | 0.267 | 0.1211 | 0.4 |
| 48 | 3.73 | 9.7 | 0.285 | 0.1158 | 0.5 |
| 49 | 3.78 | 9.7 | 0.230 | 0.1131 | 0.3 |
| 50 | 3.83 | 9.7 | 0.393 | 0.1102 | 0.9 |
| 51 | 3.90 | 9.7 | 0.403 | 0.1317 | 1.0 |
| 52 | 3.97 | 9.7 | 0.468 | 0.1225 | 1.2 |
| 53 | 4.03 | 9.7 | 0.561 | 0.1320 | 2.2 |
| 54 | 4.09 | 9.7 | 0.424 | 0.1236 | 1.0 |
| 55 | 4.18 | 9.7 | 0.516 | 0.1045 | 1.6 |
| 56 | 4.24 | 9.6 | 0.107 | 0.1189 | 0.1 |
| 57 | 4.27 | 9.6 | 0.116 | 0.1081 | 0.1 |
| 58 | 4.34 | 9.6 | 0.291 | 0.1139 | 0.5 |
| 59 | 4.37 | 9.6 | 0.331 | 0.1317 | 0.5 |
| 60 | 4.41 | 9.6 | 0.319 | 0.1088 | 0.7 |
| 61 | 4.45 | 9.6 | 0.423 | 0.1580 | 0.8 |
| 62 | 4.50 | 9.6 | 0.659 | 0.1371 | 2.5 |
| 63 | 4.55 | 9.6 | 0.458 | 0.1515 | 1.0 |
| 64 | 4.60 | 9.6 | 0.478 | 0.1882 | 0.9 |
| 65 | 4.67 | 9.6 | 0.309 | 0.1679 | 0.4 |
| 66 | 4.72 | 9.6 | 0.274 | 0.1475 | 0.4 |
| 67 | 4.78 | 9.5 | 0.353 | 0.1712 | 0.6 |
| 68 | 4.84 | 9.5 | 0.376 | 0.2012 | 0.7 |
| 69 | 4.98 | 9.5 | 0.728 | 0.1809 | 2.0 |
| 70 | 5.02 | 9.5 | 1.281 | 0.1751 | 8.0 |
| 71 | 5.11 | 9.5 | 0.352 | 0.2050 | 0.4 |
| 72 | 5.18 | 9.5 | 0.543 | 0.2401 | 0.8 |
| 73 | 5.38 | 9.4 | 1.213 | 0.1353 | 7.0 |
| 74 | 5.46 | 9.4 | 0.605 | 0.1586 | 2.3 |
| 75 | 5.54 | 9.4 | 0.544 | 0.1514 | 2.1 |
| 76 | 5.59 | 9.4 | 0.420 | 0.1837 | 0.8 |
| 77 | 5.68 | 9.4 | 0.271 | 0.2407 | 0.2 |
| 78 | 5.73 | 9.3 | 0.387 | 0.1933 | 0.6 |
| 79 | 5.77 | 9.3 | 0.316 | 0.1776 | 0.4 |
| 80 | 5.81 | 9.3 | 0.313 | 0.1991 | 0.3 |
| 81 | 5.86 | 9.3 | 0.252 | 0.1960 | 0.2 |
| 82 | 5.90 | 9.3 | 0.188 | 0.2213 | 0.1 |
| 83 | 5.92 | 9.3 | 0.167 | 0.2245 | 0.1 |
| 84 | 5.96 | 9.3 | 0.274 | 0.2323 | 0.2 |
| 85 | 5.99 | 9.3 | 0.250 | 0.2071 | 0.2 |
| 86 | 6.04 | 9.3 | 0.317 | 0.2295 | 0.3 |
| 87 | 6.08 | 9.3 | 0.219 | 0.2411 | 0.2 |
| 88 | 6.12 | 9.3 | 0.202 | 0.2283 | 0.1 |
| 89 | 6.17 | 9.2 | 0.251 | 0.2533 | 0.2 |
| 90 | 6.21 | 9.2 | 0.227 | 0.2449 | 0.1 |
| 91 | 6.25 | 9.2 | 0.327 | 0.2529 | 0.3 |
| 92 | 6.29 | 9.2 | 0.333 | 0.2963 | 0.2 |
| 93 | 6.35 | 9.2 | 0.319 | 0.2464 | 0.3 |
| 94 | 6.45 | 9.2 | 0.352 | 0.1962 | 0.4 |
| 95 | 6.52 | 9.2 | 0.379 | 0.2394 | 0.4 |
| 96 | 6.61 | 9.1 | 0.384 | 0.3972 | 0.3 |
| 97 | 6.68 | 9.1 | 0.357 | 0.3297 | 0.3 |
| 98 | 6.78 | 9.1 | 0.383 | 0.3139 | 0.3 |
| 99 | 6.84 | 9.1 | 0.399 | 0.2495 | 0.4 |
| 100 | 6.89 | 9.1 | 0.373 | 0.2272 | 0.4 |
| 101 | 6.96 | 9.0 | 0.329 | 0.2555 | 0.3 |
| 102 | 7.00 | 9.0 | 0.357 | 0.2165 | 0.4 |
| 103 | 7.05 | 9.0 | 0.384 | 0.2494 | 0.4 |
| 104 | 7.09 | 9.0 | 0.346 | 0.2642 | 0.4 |
| 105 | 7.14 | 9.0 | 0.353 | 0.2572 | 0.4 |
| 106 | 7.17 | 9.0 | 0.310 | 0.2557 | 0.3 |
| 107 | 7.22 | 9.0 | 0.356 | 0.2238 | 0.4 |
| 108 | 7.27 | 9.0 | 0.329 | 0.2242 | 0.3 |
| 109 | 7.32 | 8.9 | 0.271 | 0.2460 | 0.2 |
| 110 | 7.37 | 8.9 | 0.341 | 0.2546 | 0.3 |
| 111 | 7.42 | 8.9 | 0.345 | 0.2583 | 0.4 |
| 112 | 7.47 | 8.9 | 0.316 | 0.2567 | 0.2 |
| 113 | 7.52 | 8.9 | 0.256 | 0.2430 | 0.2 |
| 114 | 7.59 | 8.9 | 0.322 | 0.2221 | 0.3 |
| 115 | 7.64 | 8.9 | 0.270 | 0.2417 | 0.2 |
| 116 | 7.69 | 8.8 | 0.161 | 0.2519 | 0.1 |
| 117 | 7.76 | 8.8 | 0.279 | 0.2216 | 0.2 |
| 118 | 7.81 | 8.8 | 0.425 | 0.1971 | 0.6 |
| 119 | 7.85 | 8.8 | 0.357 | 0.1692 | 0.5 |
| 120 | 7.96 | 8.8 | 0.287 | 0.1977 | 0.3 |
| 121 | 8.04 | 8.7 | 0.366 | 0.2666 | 0.3 |
| 122 | 8.08 | 8.7 | 0.357 | 0.2651 | 0.3 |
| 123 | 8.14 | 8.7 | 0.283 | 0.2810 | 0.2 |
| 124 | 8.20 | 8.7 | 0.338 | 0.2347 | 0.3 |
| 125 | 8.31 | 8.7 | 0.242 | 0.2923 | 0.1 |
| 126 | 8.38 | 8.6 | 0.356 | 0.2840 | 0.3 |
| 127 | 8.45 | 8.6 | 0.375 | 0.2846 | 0.3 |
| 128 | 8.53 | 8.6 | 0.450 | 0.2620 | 0.6 |
| 129 | 8.99 | 8.5 | 0.314 | 0.4389 | 0.1 |
| 130 | 9.03 | 8.4 | 0.358 | 0.3620 | 0.2 |
| 131 | 9.12 | 8.4 | 0.076 | 0.3868 | 0.0 |
| 132 | 9.14 | 8.4 | 0.076 | 0.3922 | 0.0 |
| 133 | 9.18 | 8.4 | 0.084 | 0.4492 | 0.0 |
| 134 | 9.20 | 8.4 | 0.141 | 0.4460 | 0.0 |
| 135 | 9.31 | 8.4 | 0.057 | 0.3546 | 0.0 |
| 136 | 9.34 | 8.3 | 0.055 | 0.3964 | 0.0 |
| 137 | 9.36 | 8.3 | 0.049 | 0.3560 | 0.0 |
| 138 | 9.39 | 8.3 | 0.061 | 0.3678 | 0.0 |
| 139 | 9.40 | 8.3 | 0.088 | 0.3874 | 0.0 |
| 140 | 9.43 | 8.3 | 0.058 | 0.3939 | 0.0 |
| 141 | 9.46 | 8.3 | 0.069 | 0.3953 | 0.0 |
| 142 | 9.60 | 8.3 | 0.427 | 0.3508 | 0.3 |
| 143 | 9.69 | 8.2 | 0.644 | 0.3558 | 0.7 |
| 144 | 9.99 | 8.1 | 0.503 | 0.4469 | 0.4 |
| 145 | 10.08 | 8.1 | 0.242 | 0.4892 | 0.1 |
| 146 | 10.15 | 8.1 | 0.409 | 0.4679 | 0.3 |
| 147 | 10.26 | 8.0 | 0.602 | 0.4103 | 0.6 |
| 148 | 10.49 | 8.0 | 0.481 | 0.3797 | 0.4 |
| 149 | 10.58 | 7.9 | 0.466 | 0.3829 | 0.3 |
| 150 | 10.70 | 7.9 | 0.670 | 0.4008 | 0.7 |
| 151 | 10.99 | 7.8 | 0.944 | 0.3642 | 1.1 |
| 152 | 11.23 | 7.7 | 0.633 | 0.4068 | 0.5 |
| 153 | 11.45 | 7.6 | 0.943 | 0.4243 | 1.2 |
| 154 | 11.82 | 7.5 | 0.461 | 0.5364 | 0.2 |
| 155 | 11.94 | 7.5 | 0.294 | 0.6062 | 0.1 |
| 156 | 12.01 | 7.4 | 0.385 | 0.6092 | 0.1 |
| 157 | 12.09 | 7.4 | 0.314 | 0.5843 | 0.1 |
| 158 | 12.22 | 7.4 | 0.548 | 0.6697 | 0.3 |
| 159 | 12.35 | 7.3 | 0.770 | 0.6590 | 0.5 |
| 160 | 12.49 | 7.3 | 0.715 | 0.6250 | 0.4 |
| 161 | 12.60 | 7.2 | 0.432 | 0.6060 | 0.2 |
| 162 | 12.72 | 7.2 | 0.672 | 0.5945 | 0.4 |
| 163 | 12.82 | 7.1 | 0.821 | 0.5957 | 0.6 |
| 164 | 12.97 | 7.1 | 0.558 | 0.6028 | 0.2 |
| 165 | 13.11 | 7.0 | 0.594 | 0.5725 | 0.3 |
| 166 | 13.25 | 7.0 | 0.539 | 0.5901 | 0.2 |
| 167 | 13.38 | 6.9 | 0.965 | 0.6348 | 0.7 |
| 168 | 14.05 | 6.7 | 2.161 | 0.5960 | 3.1 |

The heat capacity comes to 1.52 MJ/(m³ K), and the last column to 0.379 W/(m K). The mean mode moves at 0.43 km/s and has a width of 0.23 THz, against a mean spacing between branches of 14.58/168 = 0.087 THz. Weighted by the particle conductivity, the median speed is 1.53 km/s, the median lifetime 6.0 ps and the median mean free path 6.8 nm.

#### The conductivity

Conductivities are in W/(m K). x, y and z are the Cartesian axes in which the conventional cell's unit vectors are a = (1.000, 0.000, 0.000), b = (−0.168, 0.986, 0.000), c = (−0.130, −0.217, 0.967).

| T (K) | xx | yy | zz | yz | xz | xy | Mean as particles | Mean between branches | Mean in total | Width ÷ frequency, capped at 100%, mean by heat capacity |
| --- | --- | --- | --- | --- | --- | --- | --- | --- | --- | --- |
| 50 | 2.975 | 2.201 | 1.809 | 0.600 | −0.093 | −0.099 | 2.259 | 0.069 | 2.328 | 0.5% |
| 100 | 1.901 | 1.142 | 0.876 | 0.352 | −0.036 | −0.041 | 1.115 | 0.191 | 1.306 | 1.1% |
| 150 | 1.553 | 0.869 | 0.637 | 0.290 | −0.022 | −0.027 | 0.747 | 0.273 | 1.020 | 1.7% |
| 200 | 1.376 | 0.753 | 0.534 | 0.265 | −0.015 | −0.020 | 0.564 | 0.324 | 0.888 | 2.3% |
| 300 | 1.187 | 0.653 | 0.443 | 0.245 | −0.009 | −0.014 | 0.379 | 0.382 | 0.761 | 3.6% |
| 400 | 1.084 | 0.610 | 0.405 | 0.237 | −0.005 | −0.011 | 0.286 | 0.414 | 0.700 | 4.8% |
| 500 | 1.018 | 0.587 | 0.386 | 0.232 | −0.004 | −0.009 | 0.229 | 0.434 | 0.664 | 6.0% |
| 600 | 0.970 | 0.574 | 0.376 | 0.229 | −0.002 | −0.008 | 0.192 | 0.449 | 0.640 | 7.2% |
| 750 | 0.919 | 0.563 | 0.370 | 0.224 | −0.001 | −0.007 | 0.154 | 0.464 | 0.617 | 9.0% |
| 900 | 0.881 | 0.558 | 0.369 | 0.220 | 0.000 | −0.006 | 0.128 | 0.475 | 0.603 | 10.9% |

At 300 K the principal values are 0.282, 0.814 and 1.19, and the terms between branches give 50% of the mean. From 300 to 600 K the mean goes as T to the power −0.25, where particles with a classical heat capacity would give −1. The value at 50 K hangs on few modes, and is the least sure.

With the heat capacity C, the mean conductivity gives the diffusivity κ/C, which sets how fast a change of temperature spreads, and the effusivity √(κC), which sets how much heat a surface takes up.

| T (K) | κ (W/(m K)) | C (MJ/(m³ K)) | Diffusivity (mm²/s) | Effusivity (W √s/(m² K)) |
| --- | --- | --- | --- | --- |
| 100 | 1.31 | 0.906 | 1.44 | 1090 |
| 300 | 0.761 | 1.52 | 0.499 | 1080 |
| 600 | 0.640 | 1.64 | 0.390 | 1020 |

#### Which phonons carry it

| Frequency (THz) | Particle conductivity at 300 K (mW/(m K)) |
| --- | --- |
| 0.00 to 0.73 | 182.3 |
| 0.73 to 1.46 | 61.4 |
| 1.46 to 2.20 | 35.9 |
| 2.20 to 2.93 | 15.5 |
| 2.93 to 3.66 | 12.6 |
| 3.66 to 4.39 | 10.9 |
| 4.39 to 5.12 | 17.6 |
| 5.12 to 5.85 | 15.2 |
| 5.85 to 6.59 | 3.1 |
| 6.59 to 7.32 | 4.7 |
| 7.32 to 8.05 | 3.8 |
| 8.05 to 8.78 | 2.0 |
| 8.78 to 9.51 | 0.5 |
| 9.51 to 10.25 | 1.9 |
| 10.25 to 10.98 | 2.5 |
| 10.98 to 11.71 | 2.2 |
| 11.71 to 12.44 | 1.2 |
| 12.44 to 13.17 | 2.0 |
| 13.17 to 13.91 | 2.4 |
| 13.91 to 14.64 | 1.6 |

| Mean free path up to (nm) | Share of the particle conductivity |
| --- | --- |
| 0.12 | 0.3% |
| 0.24 | 2.0% |
| 0.48 | 6.9% |
| 0.96 | 15.5% |
| 1.9 | 26.9% |
| 3.9 | 41.8% |
| 7.7 | 51.6% |
| 15 | 58.0% |
| 31 | 73.2% |
| 62 | 92.1% |

Walls a distance L apart add a rate of about v/L to each mode. This is the mean conductivity with them, taking the terms between branches as unchanged, beside that of an isotopically pure crystal.

| T (K) | Large crystal | L = 10 nm | L = 30 nm | L = 100 nm | L = 1,000 nm | No isotopes |
| --- | --- | --- | --- | --- | --- | --- |
| 100 | 1.31 | 0.551 | 0.739 | 0.955 | 1.24 | 1.34 |
| 300 | 0.761 | 0.589 | 0.651 | 0.708 | 0.754 | 0.765 |
| 600 | 0.640 | 0.575 | 0.603 | 0.625 | 0.638 | 0.641 |

#### Convergence

At 300 K, as means over directions in W/(m K):

| Run | Wave vectors | Range of the constants (Å) | As particles | Between branches | Total |
| --- | --- | --- | --- | --- | --- |
| Main | 80 | 6.38 | 0.379 | 0.382 | 0.761 |
| Coarser mesh | 27 | 6.38 | 0.347 | 0.377 | 0.724 |
| Coarser mesh and shorter range | 27 | 5.23 | 0.296 | 0.380 | 0.676 |

The bar below also uses the test against r²SCAN+rVV10 that was made for the thermal expansion, in which the potential's harmonic forces were 0.99 times DFT's, and its anharmonic ones 1.00 times.

The runs' differences give an error bar on the mean at 300 K. Where the finer mesh gives more, what a mesh misses is taken to go as its spacing. The particle part goes as the harmonic constants to the power 3.5, over the square of the cubic ones, and the coherence roughly as the root of the harmonic ones. Scaling each set to match DFT's forces gives the last two rows.

| Source | Arithmetic | Change (W/(m K)) |
| --- | --- | --- |
| Mesh, carried on to an endless one | (0.761 − 0.724)/(∛(80/27) − 1) | 0.085 |
| Range of the constants | 0.676 − 0.724 | −0.048 |
| The potential against DFT, in the particle part | 0.379 × (1.00²/0.99^3.5 − 1) | 0.014 |
| The potential against DFT, in the coherence | 0.382 × (1/√0.99 − 1) | 0.002 |

The root of the sum of their squares is 0.099 W/(m K).

A finite mesh misses the longest sound waves, and relaxation times treat collisions that keep the crystal momentum as if they resisted the flow. Both tend to make the value too low, and leaving out four-phonon scattering and defects makes it too high.

### The polymorph's values

| T (K) | Mean over directions (W/(m K)) | Share from coherence between branches | Spread among orderings |
| --- | --- | --- | --- |
| 100 | 1.34 | 12% | 0.090 |
| 200 | 0.871 | 34% | 0.035 |
| 300 | 0.740 | 48% | 0.021 |
| 600 | 0.620 | 69% | 0.0099 |
| 900 | 0.585 | 78% | 0.0068 |

At 300 K the mean is 0.74 ± 0.15 W/(m K). That bar is the mean's alone, and covers the mesh and the range of the third-order constants, and the potential's difference from DFT. It doesn't cover the harmonic supercell's size, four-phonon scattering, the shift of frequencies with temperature or defects, which may matter more.

At 300 K ordering F2-22 conducts 0.772, 0.894 and 0.417 W/(m K) along its conventional axes a, b and c. Half of its particle part comes from mean free paths under 19 nm, and grains of 30 nm would bring the average over the orderings down to 0.604 W/(m K).

The error bar is the weighted mean of the orderings' own, which are 0.175 for ordering F2-22, 0.071 for ordering F2-1 and 0.099 for ordering F2-2. The formula for the coherence counts beating within one layer, chain or molecular unit as flow, even where no force joins that unit to the next. So it can overstate the conductivity across weak bonds, and with it the mean, which the bar doesn't cover. For these phonons DFT's structure of ordering F2-1 was relaxed afresh in the learned potential, which changed it by −0.6% in volume and up to 0.39 Å in an atom's place. The phonons are those of the result, which can differ from the search's structure too. With the force constants interpolated between the supercell's own wave vectors, ordering F2-1 has imaginary modes down to 0.14i THz, which are left out of any sum that meets them. At q = (−1/20, 1/5, −2/5) in the conventional cell's reciprocal axes, interpolation gives 0.14i THz, and a supercell that holds that wave vector gives 0.26 THz. So that mode is an artefact of the interpolation. With the force constants interpolated between the supercell's own wave vectors, ordering F2-2 has imaginary modes down to 0.19i THz, which are left out of any sum that meets them. At q = (−1/18, 2/9, −4/9) in the conventional cell's reciprocal axes, interpolation gives 0.19i THz, and a supercell that holds that wave vector gives 0.28 THz. So that mode is an artefact of the interpolation. For Al in ordering F2-22 42% of the rms force isn't harmonic at 600 K, so that element's motion is rough from there. For Bi in ordering F2-1 41% of the rms force isn't harmonic at 600 K, so that element's motion is rough from there. For Bi in ordering F2-2 43% of the rms force isn't harmonic at 600 K, so that element's motion is rough from there. No separate long-range electric term is added to the phonons, so the splitting of longitudinal from transverse optical modes is missing at Γ and rough near it. The values are for a perfect crystal, and assume that the phase survives at each temperature.



Further known sources of error: the mesh of k-points or wave vectors.

## Inelastic neutron scattering of polymorph F2

The phonons here are calculated in the learned interatomic potential that was used for the structure search.

A neutron that creates a phonon loses that phonon's energy, so the scattering at each momentum transfer Q maps the spectrum. For one mode of angular frequency ω and eigenvector e, the strength is |Σ b·exp(−Q·U·Q/2)·(Q·e)/√m|²·(n + 1)·ħ/(2ω). Σ runs over the primitive cell's N atoms, b is the natural element's coherent scattering length in pymatgen's table, U the atom's mean square displacement, m its mass and n the mode's occupation. The dynamical matrix is taken at Q with the atoms' positions in its phases, so e already holds the phase factor through which the atoms interfere. S(Q, E) is the sum of the strengths in an energy bin, averaged over the directions of Q, and divided by N and by the bin's width. Modes under 0.1 THz are left out.

Polymorph F2 is an ensemble of orderings. This covers ordering F2-22 (P1, 56 atoms), ordering F2-1 (P-1, 56 atoms) and ordering F2-2 (P-1, 56 atoms), which stand for 74%, 19% and 8% of its weight at 300 K, each for itself and for any uncalculated orderings that are assigned to it.

### Ordering F2-22

The phonons are the learned potential's, from a supercell of 1680 atoms. In each of 40 shells of Q, 0.25 1/Å thick, 100 vectors were drawn at random. The table gives S(Q, E) in thousandths of fm² per meV and atom, averaged over ranges of Q in 1/Å. Empty rows are skipped. Below the optical modes the scattering comes from few of the vectors, and is the least sure. Warming fills the low modes, but its thermal factor also weakens every one-phonon line, so the warm spectrum can lie under the cold one at high energies.

| Energy (meV) | 20 K, Q 0 to 2 | 20 K, Q 2 to 4 | 20 K, Q 4 to 6 | 20 K, Q 6 to 8 | 20 K, Q 8 to 10 | 300 K, Q 2 to 10 |
| --- | --- | --- | --- | --- | --- | --- |
| 0.0 to 1.5 | 2.3 | 28.9 | 54.2 | 188.3 | 319.7 | 548.4 |
| 1.5 to 3.0 | 5.5 | 128.6 | 293.3 | 566.5 | 914.3 | 1450.0 |
| 3.0 to 4.4 | 9.6 | 163.2 | 414.1 | 761.9 | 1069.4 | 1426.5 |
| 4.4 to 5.9 | 8.6 | 105.7 | 272.7 | 463.8 | 704.3 | 746.6 |
| 5.9 to 7.4 | 8.2 | 81.5 | 210.4 | 379.3 | 578.0 | 490.3 |
| 7.4 to 8.9 | 7.1 | 74.5 | 185.3 | 339.3 | 482.3 | 350.9 |
| 8.9 to 10.4 | 8.2 | 71.1 | 176.2 | 323.4 | 450.3 | 264.0 |
| 10.4 to 11.9 | 7.7 | 66.0 | 158.9 | 284.1 | 419.6 | 226.5 |
| 11.9 to 13.3 | 12.4 | 115.0 | 277.2 | 480.4 | 693.6 | 355.7 |
| 13.3 to 14.8 | 9.3 | 83.4 | 204.9 | 359.1 | 532.1 | 257.2 |
| 14.8 to 16.3 | 10.1 | 81.3 | 205.5 | 357.0 | 536.3 | 243.2 |
| 16.3 to 17.8 | 7.0 | 56.3 | 145.3 | 254.6 | 358.7 | 162.3 |
| 17.8 to 19.3 | 8.1 | 60.8 | 156.4 | 264.7 | 382.6 | 162.5 |
| 19.3 to 20.8 | 5.6 | 42.9 | 112.0 | 188.8 | 271.6 | 110.3 |
| 20.8 to 22.2 | 4.9 | 37.5 | 90.5 | 158.6 | 237.5 | 87.7 |
| 22.2 to 23.7 | 7.1 | 58.3 | 141.2 | 243.0 | 366.7 | 130.8 |
| 23.7 to 25.2 | 6.8 | 60.1 | 152.4 | 253.4 | 384.7 | 139.0 |
| 25.2 to 26.7 | 4.6 | 37.4 | 94.3 | 162.9 | 247.8 | 84.6 |
| 26.7 to 28.2 | 5.1 | 38.8 | 94.4 | 162.6 | 241.0 | 81.2 |
| 28.2 to 29.6 | 5.3 | 32.6 | 82.8 | 148.8 | 212.1 | 66.7 |
| 29.6 to 31.1 | 6.9 | 44.5 | 113.6 | 196.8 | 294.0 | 92.8 |
| 31.1 to 32.6 | 6.6 | 38.6 | 97.3 | 173.2 | 251.2 | 76.2 |
| 32.6 to 34.1 | 4.9 | 28.7 | 68.3 | 126.3 | 176.7 | 52.7 |
| 34.1 to 35.6 | 4.9 | 27.5 | 66.5 | 121.4 | 175.6 | 48.3 |
| 35.6 to 37.1 | 1.3 | 6.8 | 16.8 | 30.7 | 47.4 | 13.2 |
| 37.1 to 38.5 | 8.6 | 40.7 | 99.6 | 179.2 | 262.3 | 80.2 |
| 38.5 to 40.0 | 3.9 | 14.8 | 40.2 | 77.4 | 105.6 | 32.7 |
| 40.0 to 41.5 | 2.5 | 7.9 | 25.7 | 45.5 | 57.9 | 18.7 |
| 41.5 to 43.0 | 0.8 | 2.8 | 8.4 | 15.4 | 23.4 | 6.5 |
| 43.0 to 44.5 | 1.0 | 3.3 | 9.8 | 19.1 | 26.1 | 7.4 |
| 44.5 to 46.0 | 1.4 | 5.0 | 15.7 | 29.5 | 39.9 | 11.4 |
| 46.0 to 47.4 | 0.8 | 2.8 | 10.7 | 18.5 | 24.5 | 7.2 |
| 47.4 to 48.9 | 0.9 | 3.2 | 10.4 | 20.1 | 25.3 | 7.6 |
| 48.9 to 50.4 | 1.0 | 3.4 | 11.6 | 21.8 | 28.9 | 8.4 |
| 50.4 to 51.9 | 0.8 | 2.3 | 8.4 | 16.0 | 21.4 | 6.1 |
| 51.9 to 53.4 | 0.9 | 3.0 | 10.7 | 20.0 | 27.9 | 7.8 |
| 53.4 to 54.8 | 0.5 | 1.8 | 6.3 | 11.2 | 15.3 | 4.4 |
| 54.8 to 56.3 | 0.3 | 0.7 | 2.9 | 7.3 | 7.5 | 2.2 |
| 56.3 to 57.8 | 0.1 | 0.2 | 0.8 | 1.6 | 2.9 | 0.6 |

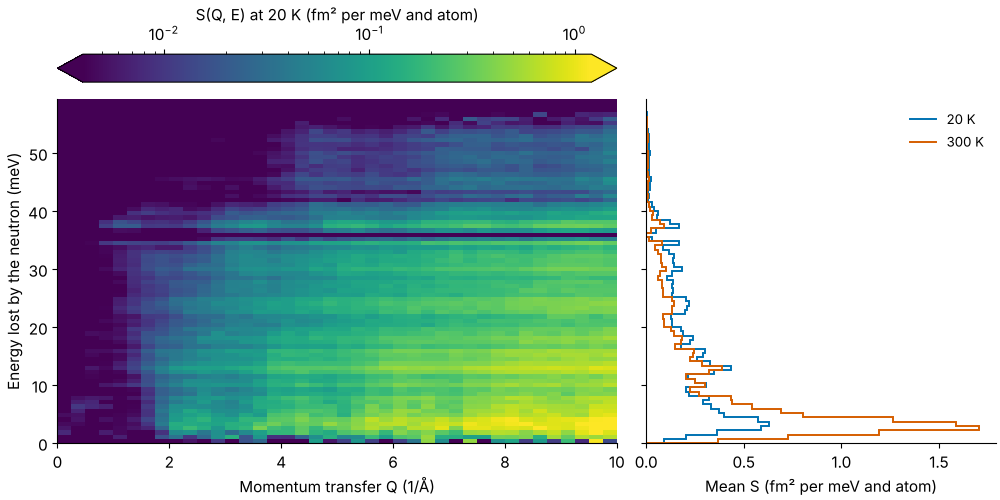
The coherent one-phonon scattering by a powder of ordering F2-22 at 20 K (left, on a logarithmic scale), and its mean over Q from 2 to 10 1/Å at two temperatures (right). The speckle comes from sampling 100 vectors in each shell of Q.

These are the peaks of the mean spectrum at 20 K. A peak is a bin, 0.74 meV wide, that stands over three combined standard errors above the dip between it and any higher one. The search starts after the first bin that lies wholly above 0.1 THz, and at most the ten highest are listed.

| Energy (meV) | THz | S (fm² per meV and atom) | Standard error of S over ten batches of directions |
| --- | --- | --- | --- |
| 3.3 | 0.81 | 0.6302 | ±0.0120 |
| 7.8 | 1.88 | 0.3226 | ±0.0061 |
| 10.0 | 2.42 | 0.3046 | ±0.0045 |
| 13.0 | 3.14 | 0.4348 | ±0.0042 |
| 15.9 | 3.85 | 0.3014 | ±0.0045 |
| 18.2 | 4.39 | 0.2415 | ±0.0015 |
| 24.1 | 5.82 | 0.2202 | ±0.0028 |
| 30.0 | 7.26 | 0.1809 | ±0.0027 |
| 34.5 | 8.33 | 0.1660 | ±0.0013 |
| 37.4 | 9.05 | 0.1669 | ±0.0022 |

### Ordering F2-1

The phonons are the learned potential's, from a supercell of 1792 atoms. In each of 40 shells of Q, 0.25 1/Å thick, 100 vectors were drawn at random. The table gives S(Q, E) in thousandths of fm² per meV and atom, averaged over ranges of Q in 1/Å. Empty rows are skipped. Below the optical modes the scattering comes from few of the vectors, and is the least sure. Warming fills the low modes, but its thermal factor also weakens every one-phonon line, so the warm spectrum can lie under the cold one at high energies.

| Energy (meV) | 20 K, Q 0 to 2 | 20 K, Q 2 to 4 | 20 K, Q 4 to 6 | 20 K, Q 6 to 8 | 20 K, Q 8 to 10 | 300 K, Q 2 to 10 |
| --- | --- | --- | --- | --- | --- | --- |
| 0.0 to 1.6 | 2.4 | 48.2 | 92.3 | 222.6 | 313.8 | 739.2 |
| 1.6 to 3.1 | 5.5 | 123.3 | 254.0 | 519.7 | 835.4 | 1305.1 |
| 3.1 to 4.7 | 12.2 | 163.9 | 411.5 | 734.4 | 1022.7 | 1202.3 |
| 4.7 to 6.3 | 8.1 | 89.8 | 222.5 | 393.7 | 590.6 | 567.6 |
| 6.3 to 7.8 | 12.2 | 123.1 | 306.1 | 550.2 | 760.8 | 591.6 |
| 7.8 to 9.4 | 8.3 | 76.3 | 190.5 | 327.9 | 472.9 | 313.9 |
| 9.4 to 10.9 | 6.1 | 64.4 | 152.3 | 269.6 | 384.1 | 226.0 |
| 10.9 to 12.5 | 7.6 | 71.8 | 174.7 | 315.6 | 452.2 | 236.0 |
| 12.5 to 14.1 | 7.8 | 71.5 | 174.4 | 301.9 | 450.9 | 223.7 |
| 14.1 to 15.6 | 10.9 | 96.1 | 238.1 | 397.2 | 595.2 | 284.5 |
| 15.6 to 17.2 | 9.1 | 70.1 | 180.0 | 328.0 | 462.6 | 212.5 |
| 17.2 to 18.8 | 9.7 | 70.0 | 190.6 | 320.1 | 463.0 | 202.8 |
| 18.8 to 20.3 | 7.3 | 51.9 | 129.9 | 223.6 | 322.5 | 127.9 |
| 20.3 to 21.9 | 3.7 | 28.7 | 69.0 | 128.8 | 195.8 | 69.4 |
| 21.9 to 23.4 | 6.1 | 50.7 | 127.0 | 214.7 | 322.0 | 113.9 |
| 23.4 to 25.0 | 7.7 | 61.7 | 152.9 | 260.6 | 392.3 | 139.1 |
| 25.0 to 26.6 | 5.1 | 45.2 | 112.1 | 205.1 | 293.4 | 107.6 |
| 26.6 to 28.1 | 4.9 | 35.1 | 85.2 | 144.2 | 221.0 | 72.8 |
| 28.1 to 29.7 | 4.9 | 36.2 | 92.6 | 148.3 | 240.3 | 76.4 |
| 29.7 to 31.3 | 6.0 | 37.9 | 94.3 | 174.5 | 252.8 | 78.2 |
| 31.3 to 32.8 | 6.1 | 40.6 | 99.0 | 184.5 | 261.6 | 81.0 |
| 32.8 to 34.4 | 4.1 | 24.2 | 57.5 | 102.9 | 156.6 | 45.7 |
| 34.4 to 36.0 | 4.4 | 22.6 | 57.1 | 99.1 | 148.5 | 40.6 |
| 36.0 to 37.5 | 2.1 | 10.2 | 25.2 | 46.2 | 61.5 | 18.3 |
| 37.5 to 39.1 | 8.5 | 38.4 | 94.1 | 174.4 | 252.9 | 80.2 |
| 39.1 to 40.6 | 2.5 | 9.8 | 27.2 | 48.1 | 68.8 | 22.3 |
| 40.6 to 42.2 | 1.7 | 5.4 | 17.5 | 32.4 | 42.0 | 13.1 |
| 42.2 to 43.8 | 1.5 | 5.3 | 18.5 | 33.1 | 40.0 | 13.3 |
| 43.8 to 45.3 | 0.9 | 2.8 | 9.6 | 16.8 | 24.0 | 7.0 |
| 45.3 to 46.9 | 1.3 | 5.0 | 15.2 | 26.2 | 37.4 | 10.3 |
| 46.9 to 48.5 | 0.8 | 3.1 | 9.9 | 17.2 | 25.7 | 7.0 |
| 48.5 to 50.0 | 0.8 | 2.4 | 8.0 | 13.4 | 17.7 | 5.5 |
| 50.0 to 51.6 | 1.0 | 3.0 | 10.2 | 22.0 | 25.7 | 7.8 |
| 51.6 to 53.1 | 1.0 | 3.3 | 12.3 | 22.8 | 30.5 | 8.9 |
| 53.1 to 54.7 | 0.9 | 3.1 | 10.7 | 20.7 | 29.1 | 8.1 |
| 54.7 to 56.3 | 0.3 | 1.2 | 4.3 | 7.3 | 11.1 | 3.0 |
| 56.3 to 57.8 | 0.1 | 0.3 | 1.1 | 2.5 | 2.2 | 0.8 |
| 57.8 to 59.4 | 0.0 | 0.2 | 0.9 | 3.3 | 2.5 | 0.8 |
| 59.4 to 61.0 | 0.1 | 0.1 | 0.3 | 0.3 | 0.9 | 0.2 |

These are the peaks of the mean spectrum at 20 K. A peak is a bin, 0.78 meV wide, that stands over three combined standard errors above the dip between it and any higher one. The search starts after the first bin that lies wholly above 0.1 THz, and at most the ten highest are listed.

| Energy (meV) | THz | S (fm² per meV and atom) | Standard error of S over ten batches of directions |
| --- | --- | --- | --- |
| 3.5 | 0.85 | 0.6306 | ±0.0114 |
| 6.6 | 1.61 | 0.5408 | ±0.0105 |
| 12.1 | 2.93 | 0.2836 | ±0.0059 |
| 14.5 | 3.50 | 0.3603 | ±0.0054 |
| 16.8 | 4.06 | 0.2784 | ±0.0038 |
| 18.4 | 4.44 | 0.3254 | ±0.0063 |
| 19.9 | 4.82 | 0.1943 | ±0.0034 |
| 23.1 | 5.58 | 0.2125 | ±0.0040 |
| 24.6 | 5.95 | 0.2398 | ±0.0052 |
| 38.7 | 9.35 | 0.1898 | ±0.0046 |

### Ordering F2-2

The phonons are the learned potential's, from a supercell of 1568 atoms. In each of 40 shells of Q, 0.25 1/Å thick, 100 vectors were drawn at random. The table gives S(Q, E) in thousandths of fm² per meV and atom, averaged over ranges of Q in 1/Å. Empty rows are skipped. Below the optical modes the scattering comes from few of the vectors, and is the least sure. Warming fills the low modes, but its thermal factor also weakens every one-phonon line, so the warm spectrum can lie under the cold one at high energies.

| Energy (meV) | 20 K, Q 0 to 2 | 20 K, Q 2 to 4 | 20 K, Q 4 to 6 | 20 K, Q 6 to 8 | 20 K, Q 8 to 10 | 300 K, Q 2 to 10 |
| --- | --- | --- | --- | --- | --- | --- |
| 0.0 to 1.6 | 1.4 | 25.4 | 100.0 | 500.5 | 501.8 | 1156.0 |
| 1.6 to 3.1 | 6.2 | 132.3 | 263.0 | 458.8 | 741.5 | 1173.9 |
| 3.1 to 4.7 | 10.6 | 152.5 | 381.4 | 672.6 | 950.6 | 1078.7 |
| 4.7 to 6.3 | 8.0 | 92.8 | 231.7 | 435.0 | 660.5 | 646.2 |
| 6.3 to 7.8 | 12.8 | 118.1 | 294.9 | 518.7 | 711.7 | 550.5 |
| 7.8 to 9.4 | 9.4 | 92.5 | 216.0 | 404.1 | 575.6 | 357.2 |
| 9.4 to 11.0 | 7.5 | 75.8 | 179.4 | 304.9 | 425.6 | 252.2 |
| 11.0 to 12.5 | 7.1 | 66.3 | 154.8 | 279.7 | 399.2 | 205.4 |
| 12.5 to 14.1 | 11.9 | 100.8 | 249.7 | 430.2 | 647.1 | 314.8 |
| 14.1 to 15.7 | 9.8 | 83.5 | 204.0 | 362.0 | 523.9 | 254.1 |
| 15.7 to 17.2 | 6.7 | 53.9 | 144.7 | 247.5 | 355.1 | 168.3 |
| 17.2 to 18.8 | 9.9 | 72.4 | 197.9 | 331.8 | 481.2 | 215.2 |
| 18.8 to 20.4 | 7.3 | 50.7 | 131.8 | 218.5 | 327.4 | 131.8 |
| 20.4 to 22.0 | 4.1 | 30.4 | 73.5 | 129.5 | 196.3 | 73.5 |
| 22.0 to 23.5 | 4.1 | 32.8 | 75.9 | 134.2 | 204.2 | 74.2 |
| 23.5 to 25.1 | 7.9 | 70.0 | 168.5 | 293.8 | 429.7 | 158.8 |
| 25.1 to 26.7 | 5.7 | 49.2 | 125.7 | 219.0 | 325.3 | 113.7 |
| 26.7 to 28.2 | 4.1 | 31.0 | 77.1 | 124.5 | 193.9 | 64.6 |
| 28.2 to 29.8 | 6.5 | 43.6 | 112.4 | 190.4 | 294.4 | 89.9 |
| 29.8 to 31.4 | 6.4 | 41.0 | 103.0 | 189.8 | 267.6 | 82.7 |
| 31.4 to 32.9 | 5.4 | 32.8 | 83.5 | 155.5 | 225.6 | 70.7 |
| 32.9 to 34.5 | 4.9 | 28.4 | 69.2 | 125.0 | 182.6 | 52.8 |
| 34.5 to 36.1 | 2.5 | 15.1 | 34.2 | 58.6 | 91.2 | 25.3 |
| 36.1 to 37.6 | 1.4 | 5.4 | 16.5 | 30.1 | 39.4 | 13.4 |
| 37.6 to 39.2 | 10.9 | 50.8 | 123.4 | 223.9 | 330.1 | 103.2 |
| 39.2 to 40.8 | 1.5 | 5.3 | 14.9 | 27.6 | 36.8 | 12.0 |
| 40.8 to 42.3 | 1.9 | 6.9 | 22.8 | 38.2 | 50.2 | 16.1 |
| 42.3 to 43.9 | 1.3 | 4.1 | 15.1 | 26.3 | 36.3 | 11.0 |
| 43.9 to 45.5 | 0.8 | 3.2 | 9.4 | 16.7 | 22.3 | 6.9 |
| 45.5 to 47.0 | 0.9 | 2.5 | 8.6 | 16.2 | 20.1 | 6.4 |
| 47.0 to 48.6 | 0.4 | 1.5 | 4.1 | 7.7 | 9.9 | 3.1 |
| 48.6 to 50.2 | 1.4 | 4.7 | 15.7 | 30.7 | 41.1 | 11.7 |
| 50.2 to 51.7 | 0.9 | 2.6 | 8.8 | 18.1 | 24.0 | 6.8 |
| 51.7 to 53.3 | 1.0 | 3.2 | 12.1 | 21.9 | 28.8 | 8.6 |
| 53.3 to 54.9 | 0.8 | 2.7 | 9.2 | 17.4 | 24.0 | 6.8 |
| 54.9 to 56.5 | 0.3 | 1.3 | 4.0 | 8.1 | 11.0 | 3.0 |
| 56.5 to 58.0 | 0.1 | 0.3 | 0.9 | 2.2 | 2.9 | 0.8 |
| 58.0 to 59.6 | 0.1 | 0.2 | 1.1 | 2.8 | 2.0 | 0.8 |
| 59.6 to 61.2 | 0.0 | 0.1 | 0.3 | 0.7 | 1.2 | 0.2 |

These are the peaks of the mean spectrum at 20 K. A peak is a bin, 0.78 meV wide, that stands over three combined standard errors above the dip between it and any higher one. The search starts after the first bin that lies wholly above 0.1 THz, and at most the ten highest are listed.

| Energy (meV) | THz | S (fm² per meV and atom) | Standard error of S over ten batches of directions |
| --- | --- | --- | --- |
| 3.5 | 0.85 | 0.6894 | ±0.0119 |
| 6.7 | 1.61 | 0.4109 | ±0.0089 |
| 13.7 | 3.32 | 0.3907 | ±0.0065 |
| 18.4 | 4.46 | 0.2757 | ±0.0036 |
| 24.7 | 5.97 | 0.2699 | ±0.0032 |
| 29.4 | 7.11 | 0.1759 | ±0.0029 |
| 38.8 | 9.38 | 0.2313 | ±0.0050 |
| 41.9 | 10.14 | 0.0427 | ±0.0012 |
| 43.5 | 10.52 | 0.0287 | ±0.0013 |
| 49.8 | 12.04 | 0.0296 | ±0.0006 |

### Limits

As a test, six supercells were drawn from the harmonic phonons' own distribution of displacements, with zero-point motion. This is the rms force that the harmonic constants miss in them, as a share of the whole, at the first of 100, 300 and 600 K where it passes 40%. The test's supercell is smaller than the phonons', and has harmonic constants of its own. A large share need not shift an element's mean frequency much.

| T (K) | All atoms of ordering F2-22 | Al | Bi | Cl |
| --- | --- | --- | --- | --- |
| 600 | 39% | 42% | 35% | 37% |

| T (K) | All atoms of ordering F2-1 | Al | Cl | Bi |
| --- | --- | --- | --- | --- |
| 600 | 37% | 39% | 36% | 41% |

| T (K) | All atoms of ordering F2-2 | Al | Cl | Bi |
| --- | --- | --- | --- | --- |
| 600 | 38% | 37% | 38% | 43% |

The bars cover the sampling alone. Incoherent scattering, absorption, scattering by several phonons and the modes' widths are left out, as is which Q and E an instrument can reach. For these phonons DFT's structure of ordering F2-1 was relaxed afresh in the learned potential, which changed it by −0.6% in volume and up to 0.39 Å in an atom's place. The phonons are those of the result, which can differ from the search's structure too. With the force constants interpolated between the supercell's own wave vectors, ordering F2-1 has imaginary modes down to 0.14i THz, which are left out of any sum that meets them. At q = (−1/20, 1/5, −2/5) in the conventional cell's reciprocal axes, interpolation gives 0.14i THz, and a supercell that holds that wave vector gives 0.26 THz. So that mode is an artefact of the interpolation. With the force constants interpolated between the supercell's own wave vectors, ordering F2-2 has imaginary modes down to 0.19i THz, which are left out of any sum that meets them. At q = (−1/18, 2/9, −4/9) in the conventional cell's reciprocal axes, interpolation gives 0.19i THz, and a supercell that holds that wave vector gives 0.28 THz. So that mode is an artefact of the interpolation. For Al in ordering F2-22 42% of the rms force isn't harmonic at 600 K, so that element's motion is rough from there. For Bi in ordering F2-1 41% of the rms force isn't harmonic at 600 K, so that element's motion is rough from there. For Bi in ordering F2-2 43% of the rms force isn't harmonic at 600 K, so that element's motion is rough from there. No separate long-range electric term is added to the phonons, so the splitting of longitudinal from transverse optical modes is missing at Γ and rough near it.

## Powder patterns and thermal motion of polymorph F2

DFT here is VASP in r²SCAN+rVV10.

The phonons here are calculated in the learned interatomic potential that was used for the structure search.

A powder pattern is how a laboratory would recognise the phase. The lines' places follow from the cell by Bragg's law, λ = 2d sin θ, and their strengths from the structure factor F = Σ f·exp(−2π² g·U·g)·exp(2πi g·r), summed over the atoms. Here g is the reciprocal vector of length 1/d, r an atom's place, U its tensor of mean square displacements, and f its scattering strength. For X-rays f starts at the atomic number and falls with sin θ/λ, and for neutrons it's a fixed length, which doesn't grow with the atomic number. Both come from standard tables for neutral, natural atoms. The wavelength is set to λ = 1.5406 Å (copper Kα₁) throughout.

Polymorph F2 is an ensemble of orderings. Patterns were simulated for ordering F2-22 (P1, 56 atoms), ordering F2-1 (P-1, 56 atoms) and ordering F2-2 (P-1, 56 atoms), which stand for 74%, 19% and 8% of its weight at 300 K, each for itself and for any uncalculated orderings that are assigned to it. The drawn pattern is their sum with those weights. Each is a periodic ordering, so disorder within a crystal isn't included.

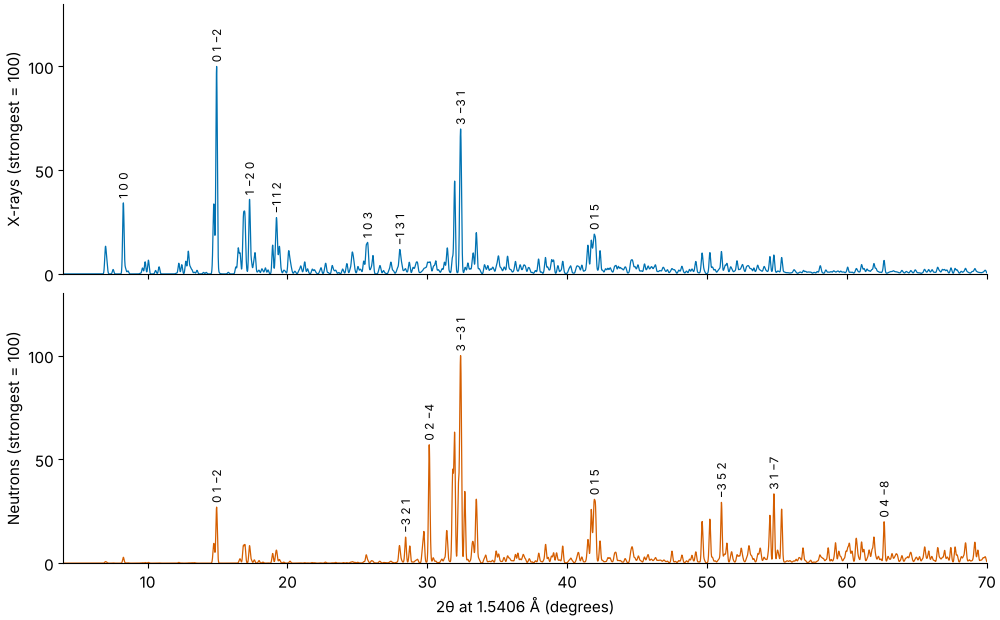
The calculated powder pattern of ordering F2-22, ordering F2-1 and ordering F2-2, added by their weights as separate crystallites, for X-rays (top) and neutrons (bottom). Lines are given a full width of 0.12°, and some strong peaks are labelled, in the conventional cell of ordering F2-22, by the reflection that adds the most at their top.

### Ordering F2-22

DFT's static cell, in P1, has a = 10.970, b = 11.018 and c = 12.244 Å, with α = 105.5°, β = 98.1° and γ = 98.6°. The thermal strain comes from the learned potential's phonons in twelve strained cells. To first order it is the elastic compliance times Σ E·γ/V, where E is a mode's energy with its zero-point part, γ its Grüneisen tensor and V the volume. At 300 K that gives 0.37%, 0.86% and 1.34% along a, b and c. The cell then has a = 11.011, b = 11.113 and c = 12.408 Å, with α = 105.8°, β = 98.2° and γ = 98.7°, which is 2.3% larger in volume. The fractional coordinates are left as DFT's.

#### Thermal motion

An atom of mass m has U = Σ E·e·e*/(m·ω²), averaged over the mesh's wave vectors and summed over the branches, where E is a mode's energy with its zero-point part and e the atom's part of its eigenvector. These come from the learned potential's harmonic phonons, on a mesh of 6×6×6. A finite mesh misses a little of the longest waves' motion. At 300 K the distinct sites have the following, in Å², with B = 8π²U for the mean.

| Element and Wyckoff letter | x | y | z | Least U | Middle | Greatest | Mean U | B |
| --- | --- | --- | --- | --- | --- | --- | --- | --- |
| Al a | 0.8346 | 0.0891 | 0.7944 | 0.0138 | 0.0162 | 0.0234 | 0.0178 | 1.40 |
| Bi a | 0.4810 | 0.0622 | 0.7781 | 0.0138 | 0.0154 | 0.0376 | 0.0223 | 1.76 |
| Al a | 0.3650 | 0.3539 | 0.9264 | 0.0159 | 0.0161 | 0.0243 | 0.0188 | 1.48 |
| Al a | 0.0563 | 0.3646 | 0.9317 | 0.0146 | 0.0150 | 0.0221 | 0.0172 | 1.36 |
| Al a | 0.9728 | 0.6458 | 0.0761 | 0.0133 | 0.0154 | 0.0224 | 0.0170 | 1.34 |
| Bi a | 0.6257 | 0.6359 | 0.0745 | 0.0130 | 0.0182 | 0.0427 | 0.0246 | 1.94 |
| Al a | 0.5034 | 0.9254 | 0.2140 | 0.0159 | 0.0175 | 0.0261 | 0.0199 | 1.57 |
| Al a | 0.1920 | 0.9239 | 0.2101 | 0.0143 | 0.0154 | 0.0217 | 0.0171 | 1.35 |
| Bi a | 0.7645 | 0.2041 | 0.3621 | 0.0144 | 0.0177 | 0.0375 | 0.0232 | 1.83 |
| Al a | 0.2229 | 0.7707 | 0.6340 | 0.0146 | 0.0166 | 0.0219 | 0.0177 | 1.40 |
| Cl a | 0.9501 | 0.0796 | 0.4127 | 0.0164 | 0.0218 | 0.0391 | 0.0258 | 2.04 |
| Cl a | 0.0884 | 0.9021 | 0.5882 | 0.0160 | 0.0179 | 0.0269 | 0.0203 | 1.60 |
| Cl a | 0.2212 | 0.4724 | 0.8720 | 0.0161 | 0.0180 | 0.0280 | 0.0207 | 1.63 |
| Cl a | 0.0374 | 0.7915 | 0.2599 | 0.0165 | 0.0170 | 0.0256 | 0.0197 | 1.55 |
| Cl a | 0.6414 | 0.8076 | 0.2824 | 0.0185 | 0.0304 | 0.0393 | 0.0294 | 2.32 |
| Cl a | 0.9907 | 0.2229 | 0.7462 | 0.0158 | 0.0174 | 0.0252 | 0.0195 | 1.54 |
| Cl a | 0.4578 | 0.3792 | 0.5543 | 0.0170 | 0.0230 | 0.0343 | 0.0248 | 1.96 |
| Cl a | 0.6882 | 0.2020 | 0.7347 | 0.0164 | 0.0240 | 0.0422 | 0.0275 | 2.17 |
| Cl a | 0.9263 | 0.5017 | 0.8905 | 0.0166 | 0.0168 | 0.0273 | 0.0202 | 1.60 |
| Cl a | 0.5531 | 0.0675 | 0.3998 | 0.0185 | 0.0222 | 0.0453 | 0.0287 | 2.26 |
| Cl a | 0.2378 | 0.0712 | 0.3953 | 0.0152 | 0.0180 | 0.0260 | 0.0197 | 1.56 |
| Cl a | 0.5234 | 0.4690 | 0.8637 | 0.0186 | 0.0275 | 0.0378 | 0.0280 | 2.21 |
| Cl a | 0.0544 | 0.6764 | 0.6993 | 0.0159 | 0.0192 | 0.0275 | 0.0208 | 1.65 |
| Cl a | 0.3156 | 0.2116 | 0.7406 | 0.0184 | 0.0240 | 0.0345 | 0.0257 | 2.03 |
| Cl a | 0.4644 | 0.7840 | 0.0266 | 0.0180 | 0.0253 | 0.0374 | 0.0269 | 2.12 |
| Cl a | 0.1546 | 0.3481 | 0.5358 | 0.0160 | 0.0186 | 0.0261 | 0.0202 | 1.60 |
| Cl a | 0.8178 | 0.3814 | 0.5729 | 0.0239 | 0.0310 | 0.0482 | 0.0343 | 2.71 |
| Cl a | 0.1290 | 0.7783 | 0.0263 | 0.0155 | 0.0170 | 0.0262 | 0.0196 | 1.55 |
| Cl a | 0.6829 | 0.9708 | 0.8597 | 0.0166 | 0.0233 | 0.0342 | 0.0247 | 1.95 |
| Cl a | 0.8297 | 0.7636 | 0.0196 | 0.0154 | 0.0276 | 0.0339 | 0.0257 | 2.03 |
| Cl a | 0.0615 | 0.0579 | 0.1654 | 0.0163 | 0.0179 | 0.0276 | 0.0206 | 1.63 |
| Cl a | 0.7622 | 0.6955 | 0.7168 | 0.0183 | 0.0200 | 0.0386 | 0.0256 | 2.02 |
| Cl a | 0.3486 | 0.6306 | 0.6771 | 0.0178 | 0.0186 | 0.0267 | 0.0210 | 1.66 |
| Cl a | 0.6622 | 0.0404 | 0.1526 | 0.0188 | 0.0252 | 0.0422 | 0.0288 | 2.27 |
| Cl a | 0.1999 | 0.2448 | 0.9839 | 0.0164 | 0.0172 | 0.0271 | 0.0202 | 1.60 |
| Cl a | 0.3564 | 0.0364 | 0.1525 | 0.0161 | 0.0191 | 0.0289 | 0.0214 | 1.69 |
| Cl a | 0.6279 | 0.3650 | 0.2923 | 0.0262 | 0.0268 | 0.0428 | 0.0319 | 2.52 |
| Cl a | 0.2951 | 0.9046 | 0.8235 | 0.0167 | 0.0247 | 0.0320 | 0.0245 | 1.93 |
| Cl a | 0.9742 | 0.9573 | 0.8341 | 0.0153 | 0.0176 | 0.0271 | 0.0200 | 1.58 |
| Cl a | 0.2572 | 0.3403 | 0.3078 | 0.0162 | 0.0175 | 0.0280 | 0.0205 | 1.62 |
| Cl a | 0.8218 | 0.5285 | 0.1429 | 0.0155 | 0.0247 | 0.0383 | 0.0262 | 2.07 |
| Cl a | 0.9578 | 0.3144 | 0.2874 | 0.0161 | 0.0246 | 0.0322 | 0.0243 | 1.92 |
| Cl a | 0.1655 | 0.6168 | 0.4517 | 0.0154 | 0.0178 | 0.0277 | 0.0203 | 1.60 |
| Cl a | 0.8977 | 0.2330 | 0.9784 | 0.0159 | 0.0172 | 0.0287 | 0.0206 | 1.63 |
| Cl a | 0.5006 | 0.2291 | 0.9867 | 0.0178 | 0.0242 | 0.0357 | 0.0259 | 2.04 |
| Cl a | 0.8492 | 0.6754 | 0.4629 | 0.0169 | 0.0237 | 0.0353 | 0.0253 | 2.00 |
| Cl a | 0.3383 | 0.8091 | 0.2643 | 0.0161 | 0.0175 | 0.0272 | 0.0203 | 1.60 |
| Cl a | 0.4550 | 0.6112 | 0.4267 | 0.0172 | 0.0204 | 0.0355 | 0.0243 | 1.92 |
| Cl a | 0.7919 | 0.9471 | 0.6085 | 0.0175 | 0.0196 | 0.0268 | 0.0213 | 1.68 |
| Cl a | 0.4237 | 0.4914 | 0.1134 | 0.0172 | 0.0261 | 0.0322 | 0.0252 | 1.99 |
| Cl a | 0.1061 | 0.5099 | 0.1162 | 0.0149 | 0.0173 | 0.0259 | 0.0194 | 1.53 |
| Cl a | 0.3775 | 0.8848 | 0.5698 | 0.0173 | 0.0212 | 0.0337 | 0.0241 | 1.90 |
| Al a | 0.1026 | 0.2017 | 0.3513 | 0.0146 | 0.0158 | 0.0225 | 0.0176 | 1.39 |
| Bi a | 0.6576 | 0.5233 | 0.5085 | 0.0151 | 0.0187 | 0.0334 | 0.0224 | 1.77 |
| Al a | 0.3076 | 0.4878 | 0.4911 | 0.0148 | 0.0158 | 0.0225 | 0.0177 | 1.40 |
| Al a | 0.9196 | 0.8073 | 0.6523 | 0.0150 | 0.0165 | 0.0235 | 0.0183 | 1.45 |

| T (K) | Mean U of Al | Mean U of Bi | Mean U of Cl |
| --- | --- | --- | --- |
| 0 | 0.0031 | 0.0017 | 0.0036 |
| 100 | 0.0070 | 0.0079 | 0.0088 |
| 200 | 0.0123 | 0.0155 | 0.0161 |
| 300 | 0.0179 | 0.0231 | 0.0237 |
| 400 | 0.0236 | 0.0308 | 0.0313 |
| 600 | 0.0351 | 0.0462 | 0.0468 |
| 900 | 0.0525 | 0.0692 | 0.0700 |

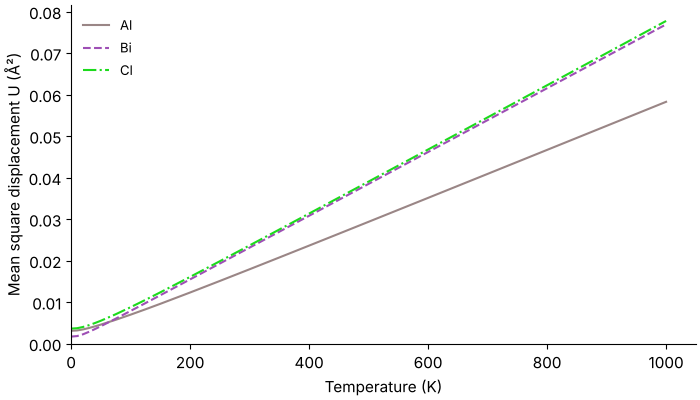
The harmonic mean square displacement along one direction in ordering F2-22, averaged over directions and over each element's atoms. What remains at 0 K is zero-point motion.

#### The strongest X-ray line, worked through

For 0 1 −2, d = 5.9258 Å, so 2θ = 14.94° and sin θ/λ = 0.0844 per Å. Each element's sum is over its atoms in the calculated cell of 56, and holds their phases and thermal factors.

| Element | f (electrons) | Sum, real part | Imaginary part |
| --- | --- | --- | --- |
| Al | 11.63 | −9.870 | −0.045 |
| Bi | 79.64 | −3.903 | 0.126 |
| Cl | 15.69 | −4.094 | −0.009 |

Adding f times each sum gives |F| = 490.0 electrons. The line's strength is |F|² times the number of equivalent reflections, 2, times the Lorentz and polarisation factor (1 + cos²2θ)/(sin²θ·cos θ) = 115.4. Neutrons have the same form without the factor 1 + cos²2θ.

#### Lines

From 2θ = 3.1° to 70°, 325 distinct reflections reach 1% of the strongest for X-rays or for neutrons. These are the 150 strongest. Reflections that overlap are listed apart.

| h k l | d (Å) | 2θ (°) | Equivalents | X-ray F (electrons) | X-ray strength (strongest = 100) | Neutron F (fm) | Neutron strength (strongest = 100) |
| --- | --- | --- | --- | --- | --- | --- | --- |
| 1 0 0 | 10.6802 | 8.27 | 2 | 158.1 | 34.4 | 19.2 | 4.6 |
| 1 0 −1 | 8.7825 | 10.06 | 2 | 83.9 | 6.5 | 7.9 | 0.5 |
| 1 0 1 | 7.2279 | 12.24 | 2 | 91.0 | 5.2 | 9.9 | 0.6 |
| 1 −1 1 | 7.1053 | 12.45 | 2 | 86.2 | 4.5 | 5.5 | 0.2 |
| 1 1 −1 | 6.9447 | 12.74 | 2 | 98.8 | 5.6 | 2.9 | 0.0 |
| 0 1 1 | 6.8559 | 12.90 | 2 | 121.0 | 8.2 | 3.5 | 0.1 |
| 1 1 0 | 6.8324 | 12.95 | 2 | 80.7 | 3.6 | 5.5 | 0.2 |
| 0 1 −2 | 5.9258 | 14.94 | 2 | 490.0 | 100.0 | 106.6 | 43.5 |
| 0 2 −1 | 5.4289 | 16.31 | 2 | 97.6 | 3.3 | 4.5 | 0.1 |
| 1 1 −2 | 5.3746 | 16.48 | 2 | 185.6 | 11.7 | 4.0 | 0.1 |
| 2 0 −1 | 5.2576 | 16.85 | 2 | 258.6 | 21.8 | 64.9 | 12.7 |
| 0 2 0 | 5.2404 | 16.91 | 2 | 148.3 | 7.1 | 4.4 | 0.1 |
| 1 1 1 | 5.2212 | 16.97 | 2 | 267.6 | 23.0 | 66.9 | 13.4 |
| 1 −2 0 | 5.1246 | 17.29 | 2 | 308.2 | 29.3 | 61.5 | 10.9 |
| 1 −1 2 | 5.0082 | 17.70 | 2 | 166.1 | 8.1 | 5.6 | 0.1 |
| 2 −1 1 | 4.6806 | 18.94 | 2 | 232.7 | 13.9 | 55.9 | 7.5 |
| 1 2 −1 | 4.6269 | 19.17 | 2 | 230.4 | 13.3 | 48.2 | 5.5 |
| −1 1 2 | 4.6098 | 19.24 | 2 | 287.5 | 20.5 | 56.2 | 7.4 |
| 2 1 −1 | 4.5884 | 19.33 | 2 | 123.4 | 3.7 | 8.8 | 0.2 |
| 0 1 2 | 4.5634 | 19.44 | 2 | 165.5 | 6.7 | 17.4 | 0.7 |
| 2 1 0 | 4.4162 | 20.09 | 2 | 185.3 | 7.8 | 6.8 | 0.1 |
| 2 −2 0 | 4.1784 | 21.25 | 2 | 151.4 | 4.6 | 12.3 | 0.3 |
| −2 1 2 | 3.9643 | 22.41 | 2 | 125.2 | 2.8 | 9.6 | 0.2 |
| 0 0 3 | 3.9051 | 22.75 | 2 | 149.1 | 3.9 | 15.4 | 0.4 |
| −2 2 1 | 3.8304 | 23.20 | 2 | 151.4 | 3.9 | 11.0 | 0.2 |
| 2 0 2 | 3.6140 | 24.61 | 2 | 167.9 | 4.2 | 18.4 | 0.5 |
| 3 0 −1 | 3.6056 | 24.67 | 2 | 135.5 | 2.7 | 20.9 | 0.6 |
| 3 −1 0 | 3.5956 | 24.74 | 2 | 162.6 | 3.9 | 7.7 | 0.1 |
| 0 3 −2 | 3.4972 | 25.45 | 2 | 177.3 | 4.4 | 14.2 | 0.3 |
| 2 2 −2 | 3.4724 | 25.63 | 2 | 273.6 | 10.2 | 66.3 | 5.9 |
| 1 0 3 | 3.4584 | 25.74 | 2 | 203.0 | 5.6 | 24.6 | 0.8 |
| 2 1 −3 | 3.4573 | 25.75 | 2 | 190.6 | 4.9 | 20.3 | 0.5 |
| 1 −3 2 | 3.4089 | 26.12 | 2 | 249.1 | 8.1 | 30.2 | 1.2 |
| 2 −3 1 | 3.2530 | 27.39 | 2 | 205.4 | 5.0 | 33.3 | 1.3 |
| 3 1 0 | 3.1837 | 28.00 | 2 | 144.7 | 2.4 | 101.5 | 11.7 |
| −2 1 3 | 3.1819 | 28.02 | 2 | 172.8 | 3.4 | 17.1 | 0.3 |
| −1 3 1 | 3.1798 | 28.04 | 2 | 204.4 | 4.7 | 21.9 | 0.5 |
| −3 2 1 | 3.1342 | 28.45 | 2 | 131.0 | 1.9 | 104.8 | 12.0 |
| 0 3 1 | 3.1027 | 28.75 | 2 | 126.7 | 1.7 | 107.9 | 12.5 |
| 1 2 2 | 3.0550 | 29.21 | 2 | 165.1 | 2.8 | 28.7 | 0.9 |
| 2 −3 2 | 3.0447 | 29.31 | 2 | 187.6 | 3.6 | 48.1 | 2.4 |
| 1 0 −4 | 2.9749 | 30.01 | 2 | 208.1 | 4.2 | 24.5 | 0.6 |
| 0 2 −4 | 2.9629 | 30.14 | 2 | 141.0 | 1.9 | 302.2 | 89.9 |
| 1 2 −4 | 2.9182 | 30.61 | 2 | 217.7 | 4.4 | 32.4 | 1.0 |
| 3 −2 2 | 2.8613 | 31.23 | 2 | 226.3 | 4.6 | 56.5 | 2.9 |
| −1 2 3 | 2.8432 | 31.44 | 2 | 259.0 | 5.9 | 58.6 | 3.1 |
| 1 3 1 | 2.8129 | 31.79 | 2 | 238.1 | 4.9 | 69.2 | 4.3 |
| 3 0 2 | 2.8108 | 31.81 | 2 | 28.4 | 0.1 | 224.8 | 45.0 |
| 3 2 −2 | 2.7984 | 31.96 | 2 | 695.5 | 41.2 | 319.0 | 89.7 |
| 1 −2 4 | 2.7959 | 31.99 | 2 | 209.0 | 3.7 | 47.6 | 2.0 |
| −3 1 3 | 2.7758 | 32.22 | 2 | 67.1 | 0.4 | 253.5 | 55.8 |
| 3 −3 1 | 2.7654 | 32.35 | 2 | 709.0 | 41.7 | 340.6 | 100.0 |
| 0 2 3 | 2.7597 | 32.42 | 2 | 715.1 | 42.2 | 341.2 | 99.9 |
| 0 4 −1 | 2.7379 | 32.68 | 2 | 72.1 | 0.4 | 254.4 | 54.7 |
| 4 −1 0 | 2.7200 | 32.90 | 2 | 206.9 | 3.4 | 32.0 | 0.9 |
| 2 3 0 | 2.6889 | 33.29 | 2 | 196.0 | 3.0 | 32.1 | 0.8 |
| 1 −4 0 | 2.6705 | 33.53 | 2 | 119.0 | 1.1 | 60.0 | 2.9 |
| 4 0 −2 | 2.6288 | 34.08 | 2 | 213.8 | 3.4 | 29.0 | 0.7 |
| 2 2 2 | 2.6106 | 34.32 | 2 | 208.1 | 3.2 | 24.3 | 0.5 |
| −4 2 1 | 2.5567 | 35.07 | 2 | 218.9 | 3.3 | 47.2 | 1.7 |
| 1 4 −1 | 2.5542 | 35.11 | 2 | 246.4 | 4.2 | 81.3 | 4.9 |
| 2 −1 4 | 2.5093 | 35.75 | 2 | 262.9 | 4.6 | 67.7 | 3.3 |
| 4 1 0 | 2.4725 | 36.30 | 2 | 272.0 | 4.8 | 93.1 | 6.0 |
| −4 1 3 | 2.3680 | 37.97 | 2 | 285.3 | 4.8 | 101.8 | 6.6 |
| 4 −2 2 | 2.3403 | 38.43 | 2 | 256.0 | 3.7 | 61.2 | 2.4 |
| 4 −3 1 | 2.3277 | 38.65 | 2 | 68.9 | 0.3 | 73.2 | 3.3 |
| 2 4 −2 | 2.3135 | 38.90 | 2 | 245.4 | 3.3 | 56.8 | 2.0 |
| 4 2 −2 | 2.2942 | 39.24 | 2 | 29.8 | 0.0 | 107.7 | 7.0 |
| 4 0 2 | 2.2697 | 39.68 | 2 | 318.6 | 5.4 | 147.1 | 12.8 |
| −3 4 1 | 2.2388 | 40.25 | 2 | 221.4 | 2.5 | 54.6 | 1.7 |
| 4 2 −3 | 2.2124 | 40.75 | 2 | 127.0 | 0.8 | 68.5 | 2.7 |
| −5 1 1 | 2.1966 | 41.06 | 2 | 239.1 | 2.8 | 73.8 | 3.0 |
| 4 1 −4 | 2.1760 | 41.46 | 2 | 257.8 | 3.2 | 88.2 | 4.3 |
| 3 −1 4 | 2.1747 | 41.49 | 2 | 419.9 | 8.5 | 150.6 | 12.4 |
| 2 1 4 | 2.1713 | 41.56 | 2 | 235.8 | 2.7 | 78.1 | 3.3 |
| 3 3 −4 | 2.1633 | 41.72 | 2 | 558.6 | 14.8 | 271.3 | 39.9 |
| 3 0 −5 | 2.1580 | 41.83 | 2 | 418.9 | 8.3 | 154.2 | 12.8 |
| 0 1 5 | 2.1532 | 41.92 | 2 | 556.7 | 14.5 | 273.2 | 40.1 |
| 3 −4 3 | 2.1482 | 42.02 | 2 | 542.0 | 13.7 | 269.5 | 38.9 |
| 2 −5 2 | 2.1330 | 42.34 | 2 | 151.7 | 1.1 | 69.7 | 2.6 |
| 0 5 −3 | 2.1326 | 42.35 | 2 | 410.8 | 7.7 | 156.7 | 13.0 |
| 5 0 1 | 2.0332 | 44.53 | 2 | 143.4 | 0.8 | 71.5 | 2.5 |
| 2 4 1 | 2.0322 | 44.55 | 2 | 264.9 | 2.9 | 84.7 | 3.5 |
| 1 1 5 | 2.0267 | 44.68 | 2 | 35.8 | 0.1 | 89.5 | 3.8 |
| −4 4 1 | 2.0262 | 44.69 | 2 | 274.3 | 3.1 | 65.1 | 2.0 |
| 4 3 −1 | 2.0199 | 44.84 | 2 | 215.2 | 1.9 | 84.6 | 3.4 |
| 5 −3 0 | 2.0087 | 45.10 | 2 | 165.5 | 1.1 | 85.2 | 3.4 |
| 1 5 0 | 1.9837 | 45.70 | 2 | 138.8 | 0.7 | 78.6 | 2.9 |
| −1 4 3 | 1.9797 | 45.80 | 2 | 265.9 | 2.7 | 75.2 | 2.6 |
| 4 3 −4 | 1.9126 | 47.50 | 2 | 27.1 | 0.0 | 111.0 | 5.3 |
| 5 2 −3 | 1.8863 | 48.20 | 2 | 215.4 | 1.6 | 99.5 | 4.2 |
| 1 3 4 | 1.8604 | 48.92 | 2 | 194.7 | 1.3 | 110.1 | 5.0 |
| 4 −5 1 | 1.8505 | 49.20 | 2 | 280.9 | 2.6 | 89.5 | 3.3 |
| 2 5 −4 | 1.8495 | 49.23 | 2 | 238.3 | 1.9 | 78.3 | 2.5 |
| −6 1 1 | 1.8348 | 49.65 | 2 | 518.6 | 8.6 | 275.5 | 30.5 |
| 3 4 1 | 1.8159 | 50.20 | 2 | 522.8 | 8.5 | 280.5 | 31.0 |
| 4 4 −3 | 1.7885 | 51.02 | 2 | 185.3 | 1.0 | 81.8 | 2.6 |
| −3 5 2 | 1.7883 | 51.03 | 2 | 556.8 | 9.3 | 338.6 | 44.0 |
| 5 −4 2 | 1.7825 | 51.21 | 2 | 148.9 | 0.7 | 102.2 | 4.0 |
| −1 3 5 | 1.7677 | 51.67 | 2 | 246.5 | 1.8 | 81.3 | 2.5 |
| 6 −2 1 | 1.7529 | 52.14 | 2 | 300.0 | 2.6 | 80.6 | 2.4 |
| 6 0 −3 | 1.7525 | 52.15 | 2 | 313.2 | 2.8 | 89.3 | 3.0 |
| 3 3 3 | 1.7404 | 52.54 | 2 | 309.2 | 2.7 | 84.2 | 2.6 |
| 3 5 −1 | 1.7320 | 52.81 | 2 | 302.7 | 2.5 | 83.3 | 2.5 |
| −3 4 4 | 1.7159 | 53.35 | 2 | 290.2 | 2.3 | 87.7 | 2.7 |
| 3 −6 0 | 1.7082 | 53.61 | 2 | 278.3 | 2.1 | 84.1 | 2.5 |
| 3 −2 6 | 1.6825 | 54.50 | 2 | 523.9 | 7.1 | 317.6 | 34.8 |
| 3 1 −7 | 1.6745 | 54.78 | 2 | 555.0 | 7.9 | 351.1 | 42.1 |
| 3 4 −6 | 1.6745 | 54.78 | 2 | 77.8 | 0.2 | 127.0 | 5.5 |
| 0 0 7 | 1.6736 | 54.81 | 2 | 65.2 | 0.1 | 140.1 | 6.7 |
| 3 −5 5 | 1.6677 | 55.02 | 2 | 53.7 | 0.1 | 142.4 | 6.9 |
| 0 6 −5 | 1.6590 | 55.33 | 2 | 538.7 | 7.3 | 348.8 | 40.9 |
| 4 4 1 | 1.6181 | 56.86 | 2 | 67.4 | 0.1 | 182.5 | 10.7 |
| −4 5 3 | 1.5839 | 58.20 | 2 | 110.6 | 0.3 | 97.9 | 3.0 |
| −7 1 1 | 1.5726 | 58.66 | 2 | 61.2 | 0.1 | 188.7 | 10.9 |
| 6 −3 3 | 1.5602 | 59.17 | 2 | 60.3 | 0.1 | 143.1 | 6.2 |
| 6 1 −5 | 1.5597 | 59.19 | 2 | 58.7 | 0.1 | 148.5 | 6.7 |
| 3 2 5 | 1.5542 | 59.42 | 2 | 64.8 | 0.1 | 147.0 | 6.5 |
| 3 6 −3 | 1.5423 | 59.93 | 2 | 45.1 | 0.0 | 155.6 | 7.2 |
| 6 1 2 | 1.5394 | 60.05 | 2 | 372.5 | 2.9 | 169.7 | 8.5 |
| −3 3 6 | 1.5366 | 60.17 | 2 | 8.8 | 0.0 | 202.9 | 12.2 |
| 6 3 −2 | 1.5353 | 60.23 | 2 | 121.1 | 0.3 | 92.8 | 2.5 |
| 4 −2 6 | 1.5320 | 60.37 | 2 | 44.7 | 0.0 | 143.9 | 6.1 |
| 3 −7 2 | 1.5256 | 60.65 | 2 | 36.3 | 0.0 | 206.6 | 12.5 |
| 5 −2 5 | 1.5240 | 60.72 | 2 | 160.1 | 0.5 | 99.3 | 2.9 |
| −6 3 4 | 1.5167 | 61.04 | 2 | 392.7 | 3.1 | 220.0 | 14.0 |
| 6 −5 0 | 1.5133 | 61.20 | 2 | 49.8 | 0.0 | 143.6 | 5.9 |
| 0 5 4 | 1.5043 | 61.60 | 2 | 45.5 | 0.0 | 148.2 | 6.3 |
| 0 7 0 | 1.4973 | 61.92 | 2 | 389.5 | 2.9 | 225.6 | 14.4 |
| −7 2 3 | 1.4969 | 61.94 | 2 | 262.7 | 1.3 | 104.8 | 3.1 |
| 1 7 −4 | 1.4955 | 62.01 | 2 | 130.4 | 0.3 | 96.8 | 2.6 |
| −5 5 3 | 1.4899 | 62.27 | 2 | 130.8 | 0.3 | 108.6 | 3.3 |
| 0 4 −8 | 1.4815 | 62.66 | 2 | 478.8 | 4.3 | 325.1 | 29.4 |
| −2 7 1 | 1.4637 | 63.51 | 2 | 126.7 | 0.3 | 109.3 | 3.3 |
| 1 7 0 | 1.4438 | 64.49 | 2 | 21.1 | 0.0 | 106.7 | 3.0 |
| 1 5 4 | 1.4422 | 64.57 | 2 | 192.4 | 0.7 | 122.6 | 4.0 |
| 4 6 −3 | 1.4231 | 65.54 | 2 | 255.6 | 1.1 | 166.0 | 7.2 |
| 4 2 5 | 1.4172 | 65.85 | 2 | 241.4 | 1.0 | 163.3 | 6.9 |
| 6 0 4 | 1.4054 | 66.47 | 2 | 344.4 | 2.0 | 170.2 | 7.4 |
| 7 1 −5 | 1.3959 | 66.98 | 2 | 277.0 | 1.3 | 173.4 | 7.6 |
| −6 2 6 | 1.3879 | 67.42 | 2 | 357.4 | 2.1 | 208.4 | 10.9 |
| 6 −6 2 | 1.3827 | 67.71 | 2 | 253.2 | 1.0 | 107.3 | 2.9 |
| 7 −3 3 | 1.3823 | 67.74 | 2 | 252.1 | 1.0 | 174.6 | 7.6 |
| 0 4 6 | 1.3798 | 67.87 | 2 | 270.0 | 1.2 | 110.5 | 3.0 |
| 5 −7 1 | 1.3743 | 68.18 | 2 | 157.0 | 0.4 | 101.4 | 2.5 |
| −8 1 2 | 1.3720 | 68.31 | 2 | 147.0 | 0.3 | 107.9 | 2.9 |
| 7 −5 0 | 1.3699 | 68.43 | 2 | 200.2 | 0.6 | 121.5 | 3.6 |
| 0 8 −2 | 1.3690 | 68.48 | 2 | 339.2 | 1.8 | 204.0 | 10.2 |
| 7 3 −2 | 1.3575 | 69.15 | 2 | 307.4 | 1.4 | 214.1 | 11.1 |
| 7 1 2 | 1.3537 | 69.36 | 2 | 58.5 | 0.1 | 185.1 | 8.3 |

### Ordering F2-1

DFT's static cell, in P-1, has a = 10.534, b = 10.598 and c = 12.997 Å, with α = 99.5°, β = 98.3° and γ = 100.1°. The thermal strain comes from the learned potential's phonons in twelve strained cells. To first order it is the elastic compliance times Σ E·γ/V, where E is a mode's energy with its zero-point part, γ its Grüneisen tensor and V the volume. At 300 K that gives 1.15%, 0.76% and 0.73% along a, b and c. The cell then has a = 10.655, b = 10.682 and c = 13.096 Å, with α = 100.8°, β = 98.5° and γ = 99.9°, which is 2.2% larger in volume. The fractional coordinates are left as DFT's.

#### Thermal motion

An atom of mass m has U = Σ E·e·e*/(m·ω²), averaged over the mesh's wave vectors and summed over the branches, where E is a mode's energy with its zero-point part and e the atom's part of its eigenvector. These come from the learned potential's harmonic phonons, on a mesh of 8×8×6. A finite mesh misses a little of the longest waves' motion. At 300 K the distinct sites have the following, in Å², with B = 8π²U for the mean.

| Element and Wyckoff letter | x | y | z | Least U | Middle | Greatest | Mean U | B |
| --- | --- | --- | --- | --- | --- | --- | --- | --- |
| Al i | 0.8085 | 0.1036 | 0.8047 | 0.0137 | 0.0172 | 0.0228 | 0.0179 | 1.41 |
| Al i | 0.4834 | 0.1071 | 0.8065 | 0.0132 | 0.0161 | 0.0228 | 0.0174 | 1.37 |
| Al i | 0.3799 | 0.3676 | 0.9363 | 0.0117 | 0.0159 | 0.0212 | 0.0163 | 1.29 |
| Al i | 0.0500 | 0.3664 | 0.9359 | 0.0117 | 0.0175 | 0.0209 | 0.0167 | 1.32 |
| Al i | 0.7388 | 0.1625 | 0.3303 | 0.0159 | 0.0194 | 0.0278 | 0.0211 | 1.66 |
| Cl i | 0.8896 | 0.0336 | 0.3816 | 0.0180 | 0.0199 | 0.0342 | 0.0241 | 1.90 |
| Cl i | 0.2281 | 0.4919 | 0.8860 | 0.0128 | 0.0167 | 0.0284 | 0.0193 | 1.52 |
| Cl i | 0.0176 | 0.7550 | 0.2348 | 0.0148 | 0.0183 | 0.0291 | 0.0207 | 1.63 |
| Cl i | 0.6557 | 0.7523 | 0.2343 | 0.0146 | 0.0182 | 0.0269 | 0.0199 | 1.57 |
| Cl i | 0.4698 | 0.3358 | 0.5404 | 0.0218 | 0.0231 | 0.0599 | 0.0349 | 2.76 |
| Cl i | 0.6613 | 0.2383 | 0.7644 | 0.0143 | 0.0174 | 0.0268 | 0.0195 | 1.54 |
| Cl i | 0.9152 | 0.5108 | 0.8946 | 0.0135 | 0.0189 | 0.0246 | 0.0190 | 1.50 |
| Cl i | 0.5740 | 0.0100 | 0.3669 | 0.0171 | 0.0195 | 0.0286 | 0.0218 | 1.72 |
| Cl i | 0.2452 | 0.0035 | 0.3705 | 0.0187 | 0.0207 | 0.0341 | 0.0245 | 1.93 |
| Cl i | 0.5516 | 0.5111 | 0.8940 | 0.0139 | 0.0177 | 0.0238 | 0.0185 | 1.46 |
| Cl i | 0.0946 | 0.6948 | 0.7176 | 0.0186 | 0.0239 | 0.0434 | 0.0287 | 2.26 |
| Cl i | 0.4853 | 0.7761 | 0.0220 | 0.0147 | 0.0170 | 0.0240 | 0.0186 | 1.47 |
| Cl i | 0.1274 | 0.3391 | 0.5522 | 0.0213 | 0.0275 | 0.0745 | 0.0411 | 3.24 |
| Cl i | 0.7872 | 0.2721 | 0.5062 | 0.0196 | 0.0202 | 0.0411 | 0.0270 | 2.13 |
| Cl i | 0.1199 | 0.7777 | 0.0226 | 0.0137 | 0.0187 | 0.0272 | 0.0199 | 1.57 |
| Cl i | 0.6327 | 0.9809 | 0.8564 | 0.0146 | 0.0176 | 0.0271 | 0.0198 | 1.56 |
| Cl i | 0.7974 | 0.7576 | 0.0142 | 0.0130 | 0.0169 | 0.0297 | 0.0199 | 1.57 |
| Cl i | 0.0639 | 0.0461 | 0.1542 | 0.0169 | 0.0267 | 0.0317 | 0.0251 | 1.98 |
| Cl i | 0.7374 | 0.5858 | 0.6814 | 0.0245 | 0.0272 | 0.0706 | 0.0408 | 3.22 |
| Cl i | 0.4013 | 0.7026 | 0.7161 | 0.0190 | 0.0223 | 0.0450 | 0.0288 | 2.27 |
| Cl i | 0.6876 | 0.0418 | 0.1586 | 0.0153 | 0.0204 | 0.0292 | 0.0216 | 1.71 |
| Bi i | 0.1020 | 0.1933 | 0.3517 | 0.0181 | 0.0190 | 0.0330 | 0.0234 | 1.84 |
| Bi i | 0.6730 | 0.4734 | 0.4745 | 0.0179 | 0.0208 | 0.0310 | 0.0233 | 1.84 |

| T (K) | Mean U of Al | Mean U of Cl | Mean U of Bi |
| --- | --- | --- | --- |
| 0 | 0.0030 | 0.0036 | 0.0017 |
| 100 | 0.0070 | 0.0090 | 0.0079 |
| 200 | 0.0123 | 0.0166 | 0.0156 |
| 300 | 0.0179 | 0.0244 | 0.0233 |
| 400 | 0.0236 | 0.0324 | 0.0311 |
| 600 | 0.0350 | 0.0483 | 0.0465 |
| 900 | 0.0524 | 0.0723 | 0.0698 |

#### The strongest X-ray line, worked through

For 0 1 −2, d = 5.9998 Å, so 2θ = 14.75° and sin θ/λ = 0.0833 per Å. Each element's sum is over its atoms in the calculated cell of 56, and holds their phases and thermal factors.

| Element | f (electrons) | Sum, real part | Imaginary part |
| --- | --- | --- | --- |
| Al | 11.66 | −9.870 | 0.000 |
| Cl | 15.72 | −4.539 | 0.000 |
| Bi | 79.71 | −3.904 | 0.000 |

Adding f times each sum gives |F| = 497.7 electrons. The line's strength is |F|² times the number of equivalent reflections, 2, times the Lorentz and polarisation factor (1 + cos²2θ)/(sin²θ·cos θ) = 118.4. Neutrons have the same form without the factor 1 + cos²2θ.

#### Lines

From 2θ = 3.1° to 70°, 313 distinct reflections reach 1% of the strongest for X-rays or for neutrons. These are the 150 strongest. Reflections that overlap are listed apart.

| h k l | d (Å) | 2θ (°) | Equivalents | X-ray F (electrons) | X-ray strength (strongest = 100) | Neutron F (fm) | Neutron strength (strongest = 100) |
| --- | --- | --- | --- | --- | --- | --- | --- |
| 0 0 1 | 12.6387 | 6.99 | 2 | 158.3 | 45.8 | 15.5 | 3.8 |
| 0 1 0 | 10.2692 | 8.60 | 2 | 60.9 | 4.5 | 8.4 | 0.7 |
| 0 1 −1 | 8.9908 | 9.83 | 2 | 154.9 | 22.1 | 14.8 | 1.8 |
| 1 −1 0 | 8.1623 | 10.83 | 2 | 121.8 | 11.2 | 8.5 | 0.5 |
| −1 1 1 | 6.7739 | 13.06 | 2 | 149.7 | 11.6 | 9.7 | 0.4 |
| 0 0 2 | 6.3193 | 14.00 | 2 | 78.5 | 2.8 | 0.4 | 0.0 |
| 0 1 −2 | 5.9998 | 14.75 | 2 | 497.7 | 100.0 | 110.8 | 44.1 |
| 1 0 −2 | 5.8985 | 15.01 | 2 | 103.1 | 4.1 | 3.9 | 0.1 |
| 1 1 1 | 5.3274 | 16.63 | 2 | 283.4 | 25.4 | 56.2 | 9.0 |
| 2 0 −1 | 5.1194 | 17.31 | 2 | 291.4 | 24.7 | 61.3 | 9.9 |
| 2 −1 0 | 5.0421 | 17.58 | 2 | 207.9 | 12.2 | 6.2 | 0.1 |
| 1 −2 0 | 5.0261 | 17.63 | 2 | 173.3 | 8.4 | 59.5 | 9.0 |
| −1 1 2 | 4.9328 | 17.97 | 2 | 153.4 | 6.3 | 54.9 | 7.3 |
| 1 −2 1 | 4.8823 | 18.16 | 2 | 153.5 | 6.2 | 5.5 | 0.1 |
| −2 1 1 | 4.8074 | 18.44 | 2 | 164.8 | 6.9 | 3.4 | 0.0 |
| 2 −1 1 | 4.5681 | 19.42 | 2 | 259.5 | 15.5 | 49.9 | 5.2 |
| 2 0 −2 | 4.4177 | 20.08 | 2 | 197.4 | 8.4 | 6.0 | 0.1 |
| 1 2 −1 | 4.3963 | 20.18 | 2 | 259.5 | 14.3 | 51.7 | 5.2 |
| 1 2 0 | 4.2612 | 20.83 | 2 | 171.9 | 5.9 | 11.3 | 0.2 |
| 0 1 −3 | 4.2368 | 20.95 | 2 | 188.9 | 7.0 | 9.5 | 0.2 |
| 1 −2 2 | 4.1945 | 21.16 | 2 | 163.1 | 5.1 | 8.2 | 0.1 |
| 1 0 −3 | 4.1814 | 21.23 | 2 | 125.5 | 3.0 | 9.6 | 0.2 |
| 1 1 2 | 4.0745 | 21.80 | 2 | 184.3 | 6.1 | 9.9 | 0.2 |
| 2 −2 1 | 3.9147 | 22.70 | 2 | 185.6 | 5.7 | 33.5 | 1.7 |
| 1 2 1 | 3.7549 | 23.68 | 2 | 131.4 | 2.6 | 20.8 | 0.6 |
| −1 2 2 | 3.7160 | 23.93 | 2 | 129.6 | 2.5 | 6.8 | 0.1 |
| −1 1 3 | 3.7032 | 24.01 | 2 | 149.6 | 3.3 | 32.1 | 1.4 |
| 0 2 −3 | 3.6751 | 24.20 | 2 | 164.7 | 3.9 | 3.5 | 0.0 |
| 1 0 3 | 3.6689 | 24.24 | 2 | 231.2 | 7.7 | 31.0 | 1.3 |
| 0 1 3 | 3.6288 | 24.51 | 2 | 146.4 | 3.0 | 36.5 | 1.8 |
| 0 2 2 | 3.6165 | 24.60 | 2 | 214.9 | 6.5 | 8.2 | 0.1 |
| 2 0 −3 | 3.6074 | 24.66 | 2 | 164.5 | 3.8 | 2.8 | 0.0 |
| 2 −2 2 | 3.4713 | 25.64 | 2 | 214.2 | 5.9 | 28.9 | 1.0 |
| 2 1 −3 | 3.4513 | 25.79 | 2 | 225.5 | 6.5 | 28.2 | 1.0 |
| 0 3 0 | 3.4231 | 26.01 | 2 | 134.2 | 2.2 | 55.5 | 3.7 |
| 2 2 0 | 3.3148 | 26.87 | 2 | 164.8 | 3.2 | 27.2 | 0.8 |
| 1 1 3 | 3.1983 | 27.87 | 2 | 233.6 | 5.9 | 44.2 | 2.0 |
| 3 −2 0 | 3.1736 | 28.09 | 2 | 272.4 | 7.9 | 48.9 | 2.5 |
| 3 1 −1 | 3.1619 | 28.20 | 2 | 238.6 | 6.0 | 42.5 | 1.8 |
| 0 3 1 | 3.1354 | 28.44 | 2 | 9.8 | 0.0 | 165.6 | 27.5 |
| −3 2 1 | 3.1047 | 28.73 | 2 | 214.7 | 4.7 | 25.9 | 0.7 |
| 1 3 −2 | 3.0792 | 28.97 | 2 | 214.3 | 4.6 | 36.5 | 1.3 |
| 3 1 0 | 3.0761 | 29.00 | 2 | 243.9 | 5.9 | 27.8 | 0.7 |
| 0 2 −4 | 2.9999 | 29.76 | 2 | 137.6 | 1.8 | 299.5 | 82.6 |
| 0 2 3 | 2.9552 | 30.22 | 2 | 431.4 | 16.9 | 152.6 | 20.8 |
| −1 1 4 | 2.9202 | 30.59 | 2 | 210.3 | 3.9 | 46.4 | 1.9 |
| 1 −3 3 | 2.9152 | 30.64 | 2 | 165.2 | 2.4 | 16.4 | 0.2 |
| 2 1 −4 | 2.9025 | 30.78 | 2 | 246.3 | 5.3 | 36.4 | 1.1 |
| −3 2 2 | 2.8781 | 31.05 | 2 | 214.3 | 3.9 | 103.4 | 9.1 |
| 1 0 4 | 2.8753 | 31.08 | 2 | 236.6 | 4.8 | 33.3 | 0.9 |
| 0 1 4 | 2.8498 | 31.36 | 2 | 345.9 | 10.0 | 127.9 | 13.6 |
| −3 1 3 | 2.8482 | 31.38 | 2 | 114.0 | 1.1 | 261.7 | 57.0 |
| 3 1 1 | 2.8414 | 31.46 | 2 | 306.1 | 7.8 | 116.8 | 11.3 |
| 3 0 2 | 2.8091 | 31.83 | 2 | 85.0 | 0.6 | 269.6 | 59.0 |
| −2 3 2 | 2.7360 | 32.70 | 2 | 238.4 | 4.4 | 10.6 | 0.1 |
| 3 −3 0 | 2.7208 | 32.89 | 2 | 4.9 | 0.0 | 57.2 | 2.5 |
| 2 3 −1 | 2.7055 | 33.08 | 2 | 219.3 | 3.6 | 65.1 | 3.2 |
| 2 3 −2 | 2.6766 | 33.45 | 2 | 181.7 | 2.4 | 33.2 | 0.8 |
| 3 −3 1 | 2.6747 | 33.48 | 2 | 706.1 | 36.3 | 355.8 | 93.5 |
| 3 2 −2 | 2.6707 | 33.53 | 2 | 745.9 | 40.4 | 368.5 | 100.0 |
| 0 4 −1 | 2.6307 | 34.05 | 2 | 108.9 | 0.8 | 97.6 | 6.8 |
| 1 1 4 | 2.6011 | 34.45 | 2 | 167.9 | 1.9 | 67.3 | 3.2 |
| 0 4 −2 | 2.5838 | 34.69 | 2 | 270.5 | 4.9 | 50.5 | 1.8 |
| 0 4 0 | 2.5673 | 34.92 | 2 | 334.9 | 7.4 | 212.7 | 30.9 |
| 1 −3 4 | 2.5464 | 35.22 | 2 | 198.4 | 2.6 | 37.9 | 1.0 |
| 3 2 −3 | 2.5301 | 35.45 | 2 | 213.9 | 2.9 | 36.2 | 0.9 |
| 2 −4 1 | 2.5253 | 35.52 | 2 | 207.8 | 2.8 | 66.6 | 2.9 |
| 3 −3 2 | 2.5238 | 35.54 | 2 | 275.6 | 4.9 | 61.1 | 2.5 |
| 2 −4 0 | 2.5130 | 35.70 | 2 | 265.1 | 4.4 | 37.2 | 0.9 |
| 0 2 −5 | 2.4944 | 35.98 | 2 | 236.1 | 3.5 | 68.8 | 3.1 |
| −3 1 4 | 2.4851 | 36.11 | 2 | 185.2 | 2.1 | 96.1 | 5.9 |
| −2 2 4 | 2.4664 | 36.40 | 2 | 256.8 | 4.0 | 35.3 | 0.8 |
| 0 2 4 | 2.4613 | 36.48 | 2 | 207.4 | 2.6 | 208.4 | 27.4 |
| 2 1 −5 | 2.4546 | 36.58 | 2 | 214.1 | 2.8 | 41.5 | 1.1 |
| 3 0 3 | 2.4502 | 36.65 | 2 | 268.2 | 4.3 | 101.2 | 6.4 |
| −2 3 3 | 2.4303 | 36.96 | 2 | 288.3 | 4.9 | 83.6 | 4.3 |
| −2 4 1 | 2.4084 | 37.31 | 2 | 241.3 | 3.3 | 49.0 | 1.5 |
| 1 0 5 | 2.3560 | 38.17 | 2 | 236.9 | 3.1 | 57.9 | 1.9 |
| 0 1 5 | 2.3386 | 38.46 | 2 | 532.0 | 15.2 | 278.4 | 44.4 |
| 3 0 −5 | 2.2453 | 40.13 | 2 | 277.0 | 3.8 | 61.9 | 2.0 |
| 3 −1 4 | 2.2177 | 40.65 | 2 | 329.5 | 5.2 | 73.4 | 2.8 |
| 3 −4 2 | 2.2086 | 40.83 | 2 | 91.0 | 0.4 | 141.8 | 10.3 |
| 3 3 −3 | 2.2079 | 40.84 | 2 | 22.0 | 0.0 | 128.3 | 8.5 |
| 2 4 −2 | 2.1982 | 41.03 | 2 | 170.4 | 1.4 | 89.6 | 4.1 |
| 3 3 −4 | 2.0838 | 43.39 | 2 | 478.3 | 9.4 | 209.9 | 20.4 |
| 3 −4 3 | 2.0790 | 43.50 | 2 | 458.5 | 8.6 | 205.8 | 19.5 |
| 1 4 2 | 2.0658 | 43.79 | 2 | 253.3 | 2.6 | 46.0 | 1.0 |
| 2 −5 2 | 2.0470 | 44.21 | 2 | 272.2 | 2.9 | 66.9 | 2.0 |
| 0 5 −3 | 2.0293 | 44.62 | 2 | 450.5 | 7.8 | 211.5 | 19.7 |
| −5 2 2 | 2.0235 | 44.75 | 2 | 249.4 | 2.4 | 37.6 | 0.6 |
| −1 5 1 | 2.0106 | 45.05 | 2 | 145.3 | 0.8 | 82.1 | 2.9 |
| −4 4 1 | 2.0060 | 45.16 | 2 | 46.9 | 0.1 | 81.5 | 2.9 |
| 5 1 −1 | 1.9903 | 45.54 | 2 | 236.9 | 2.1 | 77.3 | 2.5 |
| 0 1 6 | 1.9800 | 45.79 | 2 | 132.2 | 0.6 | 154.1 | 10.0 |
| 3 1 −6 | 1.9629 | 46.21 | 2 | 224.3 | 1.8 | 84.2 | 2.9 |
| −3 4 3 | 1.9573 | 46.35 | 2 | 256.9 | 2.3 | 105.5 | 4.6 |
| 5 −3 0 | 1.9528 | 46.47 | 2 | 293.8 | 3.0 | 82.8 | 2.8 |
| 3 3 2 | 1.9348 | 46.92 | 2 | 280.6 | 2.7 | 102.8 | 4.3 |
| 0 5 −4 | 1.9252 | 47.17 | 2 | 280.8 | 2.7 | 87.8 | 3.1 |
| −1 3 5 | 1.9036 | 47.74 | 2 | 22.6 | 0.0 | 80.3 | 2.5 |
| 1 5 1 | 1.8512 | 49.18 | 2 | 278.9 | 2.4 | 108.4 | 4.4 |
| 4 −3 4 | 1.8426 | 49.42 | 2 | 165.0 | 0.8 | 84.1 | 2.6 |
| 5 2 −3 | 1.8108 | 50.35 | 2 | 235.7 | 1.6 | 83.4 | 2.5 |
| −3 5 2 | 1.8100 | 50.38 | 2 | 232.1 | 1.6 | 112.5 | 4.5 |
| −3 4 4 | 1.7967 | 50.77 | 2 | 212.5 | 1.3 | 105.8 | 4.0 |
| 4 −5 1 | 1.7937 | 50.86 | 2 | 54.4 | 0.1 | 83.6 | 2.5 |
| 3 4 1 | 1.7930 | 50.89 | 2 | 322.3 | 3.0 | 131.1 | 6.0 |
| 3 3 3 | 1.7758 | 51.41 | 2 | 336.2 | 3.2 | 155.4 | 8.4 |
| −6 1 1 | 1.7757 | 51.42 | 2 | 576.3 | 9.3 | 352.2 | 42.9 |
| 1 3 5 | 1.7469 | 52.33 | 2 | 63.5 | 0.1 | 93.3 | 2.9 |
| 3 1 −7 | 1.7434 | 52.44 | 2 | 499.8 | 6.7 | 325.2 | 35.4 |
| 3 −2 6 | 1.7265 | 53.00 | 2 | 557.7 | 8.1 | 346.5 | 39.5 |
| 6 0 −3 | 1.7065 | 53.67 | 2 | 295.8 | 2.2 | 96.2 | 3.0 |
| −3 5 3 | 1.7028 | 53.79 | 2 | 318.3 | 2.6 | 269.0 | 23.3 |
| 6 −2 1 | 1.6990 | 53.92 | 2 | 299.9 | 2.3 | 89.5 | 2.6 |
| 4 3 2 | 1.6897 | 54.24 | 2 | 154.4 | 0.6 | 87.5 | 2.4 |
| 3 4 2 | 1.6858 | 54.38 | 2 | 223.9 | 1.2 | 263.8 | 22.0 |
| 0 6 −4 | 1.6653 | 55.11 | 2 | 169.0 | 0.7 | 222.6 | 15.3 |
| 3 4 −6 | 1.6310 | 56.37 | 2 | 32.8 | 0.0 | 169.8 | 8.6 |
| 3 −5 5 | 1.6254 | 56.58 | 2 | 30.7 | 0.0 | 165.1 | 8.1 |
| 0 6 −5 | 1.5877 | 58.05 | 2 | 393.9 | 3.3 | 216.6 | 13.4 |
| 0 0 8 | 1.5798 | 58.36 | 2 | 128.5 | 0.3 | 107.9 | 3.3 |
| 3 1 −8 | 1.5599 | 59.19 | 2 | 103.7 | 0.2 | 143.4 | 5.7 |
| −6 4 2 | 1.5523 | 59.50 | 2 | 16.0 | 0.0 | 106.0 | 3.1 |
| 3 −2 7 | 1.5455 | 59.79 | 2 | 23.8 | 0.0 | 130.1 | 4.6 |
| 6 2 0 | 1.5380 | 60.11 | 2 | 85.8 | 0.1 | 127.5 | 4.4 |
| 6 1 −5 | 1.5335 | 60.31 | 2 | 25.7 | 0.0 | 209.3 | 11.8 |
| −6 3 4 | 1.5317 | 60.39 | 2 | 204.6 | 0.8 | 103.1 | 2.9 |
| 6 −3 3 | 1.5227 | 60.78 | 2 | 9.9 | 0.0 | 214.8 | 12.3 |
| −6 2 5 | 1.5169 | 61.04 | 2 | 200.6 | 0.8 | 98.1 | 2.5 |
| 6 1 2 | 1.5127 | 61.23 | 2 | 322.0 | 2.0 | 127.1 | 4.2 |
| 0 4 −8 | 1.4999 | 61.80 | 2 | 473.0 | 4.1 | 316.3 | 25.9 |
| −3 3 7 | 1.4861 | 62.44 | 2 | 101.1 | 0.2 | 168.0 | 7.2 |
| 3 −7 1 | 1.4758 | 62.93 | 2 | 159.1 | 0.4 | 199.7 | 10.1 |
| −7 2 3 | 1.4728 | 63.07 | 2 | 66.7 | 0.1 | 112.3 | 3.2 |
| 3 2 6 | 1.4699 | 63.21 | 2 | 206.9 | 0.8 | 196.1 | 9.6 |
| 3 6 −2 | 1.4694 | 63.23 | 2 | 239.9 | 1.0 | 210.9 | 11.1 |
| −6 5 1 | 1.4660 | 63.40 | 2 | 118.1 | 0.2 | 154.5 | 6.0 |
| 6 3 −1 | 1.4549 | 63.94 | 2 | 275.0 | 1.3 | 188.4 | 8.8 |
| −6 3 5 | 1.4500 | 64.18 | 2 | 202.1 | 0.7 | 175.3 | 7.5 |
| 0 5 5 | 1.4466 | 64.35 | 2 | 114.5 | 0.2 | 181.8 | 8.1 |
| 0 1 −9 | 1.4341 | 64.98 | 2 | 25.8 | 0.0 | 159.7 | 6.1 |
| 6 1 3 | 1.4303 | 65.17 | 2 | 65.3 | 0.1 | 180.1 | 7.8 |
| −6 2 6 | 1.4241 | 65.49 | 2 | 255.7 | 1.1 | 181.9 | 7.9 |
| 0 7 1 | 1.4220 | 65.60 | 2 | 250.5 | 1.0 | 232.4 | 12.8 |
| 6 0 4 | 1.4046 | 66.52 | 2 | 399.6 | 2.5 | 238.4 | 13.3 |
| 3 5 −7 | 1.4022 | 66.65 | 2 | 186.4 | 0.5 | 118.2 | 3.3 |
| 3 −6 6 | 1.3982 | 66.86 | 2 | 165.1 | 0.4 | 124.3 | 3.6 |
| 0 7 2 | 1.3648 | 68.72 | 2 | 40.8 | 0.0 | 104.4 | 2.4 |
| −3 3 8 | 1.3505 | 69.55 | 2 | 173.1 | 0.4 | 107.7 | 2.5 |

### Ordering F2-2

DFT's static cell, in P-1, has a = 10.523, b = 10.876 and c = 12.777 Å, with α = 101.4°, β = 97.8° and γ = 99.5°. The thermal strain comes from the learned potential's phonons in twelve strained cells. To first order it is the elastic compliance times Σ E·γ/V, where E is a mode's energy with its zero-point part, γ its Grüneisen tensor and V the volume. At 300 K that gives 0.61%, 0.51% and 1.41% along a, b and c. The cell then has a = 10.588, b = 10.932 and c = 12.957 Å, with α = 102.1°, β = 97.9° and γ = 99.2°, which is 2.3% larger in volume. The fractional coordinates are left as DFT's.

#### Thermal motion

An atom of mass m has U = Σ E·e·e*/(m·ω²), averaged over the mesh's wave vectors and summed over the branches, where E is a mode's energy with its zero-point part and e the atom's part of its eigenvector. These come from the learned potential's harmonic phonons, on a mesh of 8×6×6. A finite mesh misses a little of the longest waves' motion. At 300 K the distinct sites have the following, in Å², with B = 8π²U for the mean.

| Element and Wyckoff letter | x | y | z | Least U | Middle | Greatest | Mean U | B |
| --- | --- | --- | --- | --- | --- | --- | --- | --- |
| Al i | 0.5324 | 0.9751 | 0.7406 | 0.0144 | 0.0176 | 0.0243 | 0.0188 | 1.48 |
| Al i | 0.2048 | 0.9754 | 0.7364 | 0.0141 | 0.0168 | 0.0251 | 0.0187 | 1.47 |
| Al i | 0.0982 | 0.2332 | 0.8741 | 0.0117 | 0.0167 | 0.0221 | 0.0168 | 1.33 |
| Al i | 0.7696 | 0.2343 | 0.8752 | 0.0118 | 0.0169 | 0.0223 | 0.0170 | 1.34 |
| Al i | 0.6655 | 0.5009 | 0.0003 | 0.0112 | 0.0165 | 0.0226 | 0.0168 | 1.32 |
| Cl i | 0.6141 | 0.8932 | 0.2979 | 0.0139 | 0.0189 | 0.0257 | 0.0195 | 1.54 |
| Cl i | 0.8001 | 0.8164 | 0.5263 | 0.0238 | 0.0273 | 0.0543 | 0.0351 | 2.77 |
| Cl i | 0.9460 | 0.3534 | 0.8228 | 0.0127 | 0.0185 | 0.0291 | 0.0201 | 1.59 |
| Cl i | 0.7315 | 0.6308 | 0.1708 | 0.0140 | 0.0180 | 0.0248 | 0.0189 | 1.49 |
| Cl i | 0.3674 | 0.6286 | 0.1706 | 0.0138 | 0.0186 | 0.0246 | 0.0190 | 1.50 |
| Cl i | 0.7058 | 0.1094 | 0.7001 | 0.0156 | 0.0177 | 0.0296 | 0.0210 | 1.66 |
| Cl i | 0.9392 | 0.8910 | 0.3010 | 0.0146 | 0.0188 | 0.0297 | 0.0210 | 1.66 |
| Cl i | 0.7879 | 0.5405 | 0.6504 | 0.0257 | 0.0271 | 0.0509 | 0.0346 | 2.73 |
| Cl i | 0.1967 | 0.6361 | 0.9526 | 0.0139 | 0.0173 | 0.0261 | 0.0191 | 1.51 |
| Cl i | 0.8383 | 0.1261 | 0.4450 | 0.0174 | 0.0211 | 0.0359 | 0.0248 | 1.96 |
| Cl i | 0.5198 | 0.1346 | 0.4402 | 0.0188 | 0.0196 | 0.0357 | 0.0247 | 1.95 |
| Cl i | 0.8339 | 0.6392 | 0.9533 | 0.0137 | 0.0173 | 0.0259 | 0.0190 | 1.50 |
| Cl i | 0.3544 | 0.8523 | 0.7863 | 0.0173 | 0.0195 | 0.0272 | 0.0213 | 1.68 |
| Cl i | 0.5101 | 0.6166 | 0.9448 | 0.0125 | 0.0176 | 0.0298 | 0.0200 | 1.58 |
| Cl i | 0.7676 | 0.9074 | 0.0857 | 0.0156 | 0.0173 | 0.0252 | 0.0193 | 1.53 |
| Cl i | 0.4377 | 0.4643 | 0.6222 | 0.0244 | 0.0268 | 0.0664 | 0.0392 | 3.09 |
| Cl i | 0.1136 | 0.4972 | 0.6262 | 0.0232 | 0.0353 | 0.0868 | 0.0485 | 3.83 |
| Cl i | 0.4001 | 0.9033 | 0.0826 | 0.0145 | 0.0184 | 0.0264 | 0.0198 | 1.56 |
| Cl i | 0.9221 | 0.1149 | 0.9263 | 0.0131 | 0.0181 | 0.0270 | 0.0194 | 1.53 |
| Cl i | 0.3394 | 0.1675 | 0.2151 | 0.0176 | 0.0270 | 0.0374 | 0.0273 | 2.16 |
| Cl i | 0.0404 | 0.8258 | 0.7741 | 0.0168 | 0.0265 | 0.0359 | 0.0264 | 2.08 |
| Bi i | 0.9787 | 0.6729 | 0.5744 | 0.0171 | 0.0202 | 0.0383 | 0.0252 | 1.99 |
| Bi i | 0.3954 | 0.3287 | 0.4154 | 0.0201 | 0.0204 | 0.0328 | 0.0244 | 1.93 |

| T (K) | Mean U of Al | Mean U of Cl | Mean U of Bi |
| --- | --- | --- | --- |
| 0 | 0.0030 | 0.0036 | 0.0017 |
| 100 | 0.0069 | 0.0091 | 0.0084 |
| 200 | 0.0121 | 0.0167 | 0.0166 |
| 300 | 0.0176 | 0.0247 | 0.0248 |
| 400 | 0.0232 | 0.0327 | 0.0331 |
| 600 | 0.0345 | 0.0488 | 0.0495 |
| 900 | 0.0515 | 0.0730 | 0.0743 |

#### The strongest X-ray line, worked through

For 0 1 −2, d = 6.0213 Å, so 2θ = 14.70° and sin θ/λ = 0.0830 per Å. Each element's sum is over its atoms in the calculated cell of 56, and holds their phases and thermal factors.

| Element | f (electrons) | Sum, real part | Imaginary part |
| --- | --- | --- | --- |
| Al | 11.67 | −9.854 | 0.000 |
| Cl | 15.73 | −4.236 | 0.000 |
| Bi | 79.74 | −3.901 | 0.000 |

Adding f times each sum gives |F| = 492.6 electrons. The line's strength is |F|² times the number of equivalent reflections, 2, times the Lorentz and polarisation factor (1 + cos²2θ)/(sin²θ·cos θ) = 119.3. Neutrons have the same form without the factor 1 + cos²2θ.

#### Lines

From 2θ = 3.1° to 70°, 332 distinct reflections reach 1% of the strongest for X-rays or for neutrons. These are the 150 strongest. Reflections that overlap are listed apart.

| h k l | d (Å) | 2θ (°) | Equivalents | X-ray F (electrons) | X-ray strength (strongest = 100) | Neutron F (fm) | Neutron strength (strongest = 100) |
| --- | --- | --- | --- | --- | --- | --- | --- |
| 0 0 1 | 12.4681 | 7.08 | 2 | 173.9 | 54.4 | 18.0 | 5.4 |
| 0 1 0 | 10.4852 | 8.43 | 2 | 87.2 | 9.7 | 13.4 | 2.1 |
| 0 1 −1 | 9.1647 | 9.64 | 2 | 164.4 | 26.2 | 17.6 | 2.8 |
| 1 −1 0 | 8.1804 | 10.81 | 2 | 76.8 | 4.5 | 5.2 | 0.2 |
| 1 1 0 | 6.7192 | 13.17 | 2 | 122.6 | 7.8 | 18.4 | 1.6 |
| 1 1 −1 | 6.7133 | 13.18 | 2 | 76.1 | 3.0 | 9.0 | 0.4 |
| −1 1 1 | 6.7073 | 13.19 | 2 | 116.0 | 6.9 | 17.5 | 1.5 |
| 0 0 2 | 6.2341 | 14.20 | 2 | 124.4 | 6.8 | 2.3 | 0.0 |
| 0 1 −2 | 6.0213 | 14.70 | 2 | 492.6 | 100.0 | 107.8 | 45.0 |
| 1 1 1 | 5.3470 | 16.57 | 2 | 226.5 | 16.6 | 60.4 | 11.2 |
| 0 2 0 | 5.2426 | 16.90 | 2 | 108.4 | 3.6 | 14.9 | 0.7 |
| 2 0 0 | 5.1433 | 17.23 | 2 | 141.0 | 5.9 | 2.0 | 0.0 |
| 1 −2 0 | 5.0880 | 17.42 | 2 | 222.4 | 14.4 | 62.3 | 10.8 |
| 2 0 −1 | 5.0837 | 17.43 | 2 | 312.4 | 28.4 | 62.7 | 10.9 |
| 2 −1 0 | 5.0194 | 17.66 | 2 | 149.5 | 6.3 | 6.1 | 0.1 |
| 1 −2 1 | 4.9638 | 17.85 | 2 | 116.4 | 3.8 | 10.0 | 0.3 |
| 1 0 2 | 4.9554 | 17.89 | 2 | 108.2 | 3.2 | 3.2 | 0.0 |
| 0 1 2 | 4.8753 | 18.18 | 2 | 139.5 | 5.2 | 16.5 | 0.7 |
| −1 1 2 | 4.8577 | 18.25 | 2 | 192.5 | 9.8 | 53.2 | 7.2 |
| 2 −1 1 | 4.5623 | 19.44 | 2 | 281.7 | 18.4 | 54.6 | 6.7 |
| 1 2 −1 | 4.4966 | 19.73 | 2 | 196.8 | 8.7 | 56.9 | 7.0 |
| 0 2 1 | 4.4694 | 19.85 | 2 | 194.6 | 8.4 | 12.9 | 0.4 |
| 2 0 −2 | 4.3664 | 20.32 | 2 | 153.2 | 5.0 | 0.4 | 0.0 |
| 0 1 −3 | 4.2212 | 21.03 | 2 | 204.5 | 8.3 | 4.3 | 0.0 |
| 2 1 −2 | 4.0322 | 22.03 | 2 | 170.3 | 5.2 | 18.9 | 0.6 |
| 2 −1 2 | 3.7998 | 23.39 | 2 | 143.0 | 3.2 | 7.2 | 0.1 |
| 0 2 −3 | 3.7128 | 23.95 | 2 | 171.9 | 4.5 | 2.5 | 0.0 |
| 1 0 3 | 3.6356 | 24.47 | 2 | 154.3 | 3.4 | 12.7 | 0.2 |
| 0 2 2 | 3.6130 | 24.62 | 2 | 277.4 | 10.9 | 20.6 | 0.6 |
| 0 3 −1 | 3.5938 | 24.75 | 2 | 194.5 | 5.3 | 14.6 | 0.3 |
| 0 1 3 | 3.5838 | 24.82 | 2 | 284.7 | 11.3 | 62.5 | 5.4 |
| 0 3 0 | 3.4951 | 25.46 | 2 | 149.3 | 3.0 | 64.6 | 5.5 |
| 2 1 −3 | 3.4400 | 25.88 | 2 | 247.5 | 7.8 | 29.1 | 1.1 |
| −3 1 1 | 3.4283 | 25.97 | 2 | 155.2 | 3.1 | 6.7 | 0.1 |
| 0 3 −2 | 3.4128 | 26.09 | 2 | 162.4 | 3.3 | 17.0 | 0.4 |
| 2 2 0 | 3.3596 | 26.51 | 2 | 167.4 | 3.4 | 12.1 | 0.2 |
| 2 −3 0 | 3.1936 | 27.91 | 2 | 168.0 | 3.1 | 15.6 | 0.3 |
| 0 3 1 | 3.1756 | 28.08 | 2 | 41.5 | 0.2 | 137.8 | 20.9 |
| 3 1 −1 | 3.1709 | 28.12 | 2 | 262.4 | 7.4 | 42.8 | 2.0 |
| 3 0 1 | 3.1654 | 28.17 | 2 | 154.9 | 2.6 | 37.0 | 1.5 |
| 3 −2 0 | 3.1651 | 28.17 | 2 | 295.2 | 9.3 | 62.7 | 4.3 |
| 3 1 0 | 3.0866 | 28.90 | 2 | 172.2 | 3.0 | 60.7 | 3.8 |
| −3 2 1 | 3.0833 | 28.93 | 2 | 189.2 | 3.6 | 46.1 | 2.2 |
| 3 1 −2 | 3.0597 | 29.16 | 2 | 204.6 | 4.2 | 39.2 | 1.6 |
| 3 −2 1 | 3.0525 | 29.23 | 2 | 231.0 | 5.3 | 52.1 | 2.8 |
| 2 2 1 | 3.0455 | 29.30 | 2 | 163.9 | 2.6 | 0.3 | 0.0 |
| −2 3 1 | 3.0178 | 29.58 | 2 | 169.2 | 2.8 | 0.7 | 0.0 |
| 0 2 −4 | 3.0107 | 29.65 | 2 | 132.1 | 1.7 | 294.4 | 86.1 |
| 2 −2 3 | 2.9807 | 29.95 | 2 | 176.0 | 2.9 | 8.2 | 0.1 |
| 0 2 3 | 2.9359 | 30.42 | 2 | 499.4 | 22.6 | 194.8 | 35.9 |
| 2 1 −4 | 2.8823 | 31.00 | 2 | 188.4 | 3.1 | 25.6 | 0.6 |
| 3 1 1 | 2.8475 | 31.39 | 2 | 258.6 | 5.7 | 105.5 | 9.9 |
| −3 2 2 | 2.8465 | 31.40 | 2 | 272.8 | 6.3 | 121.7 | 13.2 |
| 0 1 4 | 2.8115 | 31.80 | 2 | 440.2 | 16.0 | 158.3 | 21.8 |
| −3 1 3 | 2.8042 | 31.89 | 2 | 108.4 | 1.0 | 265.1 | 60.9 |
| 3 0 2 | 2.8015 | 31.92 | 2 | 92.4 | 0.7 | 264.7 | 60.6 |
| 2 3 −1 | 2.7597 | 32.42 | 2 | 244.7 | 4.7 | 59.3 | 3.0 |
| 2 3 −2 | 2.7298 | 32.78 | 2 | 237.1 | 4.3 | 61.1 | 3.1 |
| 0 4 −1 | 2.6970 | 33.19 | 2 | 34.2 | 0.1 | 136.3 | 14.9 |
| 3 2 −2 | 2.6951 | 33.21 | 2 | 691.4 | 35.9 | 352.9 | 100.0 |
| 3 −3 1 | 2.6883 | 33.30 | 2 | 700.6 | 36.6 | 353.8 | 100.0 |
| 0 3 −4 | 2.6602 | 33.66 | 2 | 132.0 | 1.3 | 59.6 | 2.8 |
| 0 4 −2 | 2.6511 | 33.78 | 2 | 292.1 | 6.2 | 57.6 | 2.6 |
| 0 4 0 | 2.6213 | 34.18 | 2 | 312.8 | 6.9 | 210.0 | 33.6 |
| 2 −4 1 | 2.5650 | 34.95 | 2 | 220.2 | 3.3 | 58.3 | 2.5 |
| 3 2 −3 | 2.5459 | 35.22 | 2 | 242.9 | 3.9 | 48.0 | 1.7 |
| 3 −3 2 | 2.5391 | 35.32 | 2 | 267.5 | 4.7 | 54.1 | 2.1 |
| 3 −1 3 | 2.5375 | 35.34 | 2 | 220.8 | 3.2 | 22.4 | 0.4 |
| 0 4 −3 | 2.5004 | 35.89 | 2 | 305.6 | 5.9 | 84.9 | 5.0 |
| 0 2 −5 | 2.4924 | 36.00 | 2 | 277.1 | 4.8 | 81.9 | 4.6 |
| −3 1 4 | 2.4433 | 36.75 | 2 | 230.5 | 3.2 | 98.0 | 6.4 |
| 3 0 3 | 2.4406 | 36.80 | 2 | 266.5 | 4.3 | 113.9 | 8.6 |
| 0 2 4 | 2.4376 | 36.84 | 2 | 194.6 | 2.3 | 215.9 | 30.9 |
| −2 2 4 | 2.4288 | 36.98 | 2 | 224.5 | 3.0 | 47.7 | 1.5 |
| 0 1 5 | 2.3061 | 39.03 | 2 | 530.7 | 14.8 | 257.8 | 39.7 |
| −2 1 5 | 2.2886 | 39.34 | 2 | 227.8 | 2.7 | 47.6 | 1.3 |
| 3 3 −3 | 2.2378 | 40.27 | 2 | 82.8 | 0.3 | 135.6 | 10.4 |
| 3 −4 2 | 2.2320 | 40.38 | 2 | 94.1 | 0.4 | 150.7 | 12.8 |
| 3 0 −5 | 2.2124 | 40.75 | 2 | 317.9 | 4.8 | 87.7 | 4.2 |
| 3 −1 4 | 2.2085 | 40.83 | 2 | 364.4 | 6.3 | 105.6 | 6.1 |
| 3 3 1 | 2.1084 | 42.86 | 2 | 288.9 | 3.6 | 84.3 | 3.6 |
| −3 4 2 | 2.1061 | 42.91 | 2 | 279.8 | 3.3 | 81.7 | 3.4 |
| 3 3 −4 | 2.1056 | 42.92 | 2 | 454.6 | 8.8 | 224.6 | 25.4 |
| 3 −4 3 | 2.1002 | 43.03 | 2 | 461.0 | 9.0 | 215.6 | 23.3 |
| 2 −5 2 | 2.0863 | 43.34 | 2 | 202.1 | 1.7 | 79.0 | 3.1 |
| 0 5 −3 | 2.0809 | 43.45 | 2 | 370.0 | 5.7 | 169.3 | 14.2 |
| 0 0 6 | 2.0780 | 43.52 | 2 | 258.7 | 2.8 | 51.8 | 1.3 |
| 0 5 1 | 1.9923 | 45.49 | 2 | 263.8 | 2.6 | 70.4 | 2.3 |
| 5 1 −1 | 1.9907 | 45.53 | 2 | 281.7 | 3.0 | 73.9 | 2.5 |
| 0 5 −4 | 1.9693 | 46.05 | 2 | 277.7 | 2.8 | 86.7 | 3.4 |
| −2 1 6 | 1.9621 | 46.23 | 2 | 250.2 | 2.3 | 81.1 | 2.9 |
| 0 1 6 | 1.9521 | 46.48 | 2 | 91.0 | 0.3 | 151.4 | 10.1 |
| 3 3 2 | 1.9483 | 46.58 | 2 | 331.1 | 3.9 | 127.2 | 7.1 |
| −3 4 3 | 1.9471 | 46.61 | 2 | 320.5 | 3.6 | 127.5 | 7.1 |
| 5 −3 0 | 1.9460 | 46.64 | 2 | 289.6 | 3.0 | 91.0 | 3.6 |
| 3 1 −6 | 1.9428 | 46.72 | 2 | 246.8 | 2.1 | 95.3 | 4.0 |
| 3 −2 5 | 1.9390 | 46.81 | 2 | 275.7 | 2.7 | 100.0 | 4.3 |
| −2 5 2 | 1.8897 | 48.11 | 2 | 231.3 | 1.8 | 91.6 | 3.5 |
| 4 −3 4 | 1.8455 | 49.34 | 2 | 136.1 | 0.6 | 80.8 | 2.6 |
| 3 4 1 | 1.8165 | 50.18 | 2 | 301.7 | 2.7 | 158.0 | 9.6 |
| −3 5 2 | 1.8145 | 50.24 | 2 | 281.5 | 2.4 | 143.5 | 7.9 |
| 4 −5 1 | 1.8079 | 50.44 | 2 | 115.4 | 0.4 | 84.4 | 2.7 |
| 3 3 3 | 1.7823 | 51.21 | 2 | 243.2 | 1.7 | 92.3 | 3.2 |
| −3 4 4 | 1.7818 | 51.23 | 2 | 233.5 | 1.6 | 95.1 | 3.4 |
| −6 1 1 | 1.7647 | 51.76 | 2 | 558.7 | 8.7 | 369.2 | 50.0 |
| 3 1 −7 | 1.7236 | 53.09 | 2 | 512.0 | 6.9 | 327.0 | 37.6 |
| 3 −2 6 | 1.7206 | 53.19 | 2 | 553.1 | 8.0 | 336.6 | 39.7 |
| 0 6 −4 | 1.7064 | 53.67 | 2 | 214.3 | 1.2 | 217.7 | 16.4 |
| 3 4 2 | 1.7021 | 53.82 | 2 | 279.3 | 2.0 | 266.6 | 24.5 |
| −3 5 3 | 1.7008 | 53.86 | 2 | 277.2 | 2.0 | 262.3 | 23.6 |
| 6 0 −3 | 1.6946 | 54.07 | 2 | 258.3 | 1.7 | 95.8 | 3.1 |
| 3 4 −6 | 1.6471 | 55.76 | 2 | 3.2 | 0.0 | 155.8 | 7.9 |
| 3 −5 5 | 1.6435 | 55.90 | 2 | 27.6 | 0.0 | 152.7 | 7.6 |
| 0 6 −5 | 1.6231 | 56.66 | 2 | 367.1 | 3.1 | 230.3 | 16.8 |
| 0 0 8 | 1.5585 | 59.24 | 2 | 189.7 | 0.7 | 124.3 | 4.6 |
| 6 2 0 | 1.5433 | 59.88 | 2 | 29.9 | 0.0 | 110.0 | 3.5 |
| −6 4 2 | 1.5417 | 59.95 | 2 | 20.0 | 0.0 | 113.8 | 3.8 |
| 3 1 −8 | 1.5409 | 59.99 | 2 | 54.8 | 0.1 | 141.8 | 5.8 |
| 3 −2 7 | 1.5385 | 60.09 | 2 | 32.0 | 0.0 | 148.6 | 6.4 |
| 6 1 −5 | 1.5241 | 60.72 | 2 | 84.2 | 0.1 | 232.8 | 15.5 |
| 6 −3 3 | 1.5208 | 60.87 | 2 | 46.9 | 0.0 | 230.0 | 15.0 |
| −6 3 4 | 1.5125 | 61.23 | 2 | 243.6 | 1.1 | 127.6 | 4.6 |
| 6 1 2 | 1.5124 | 61.24 | 2 | 296.3 | 1.7 | 159.9 | 7.2 |
| 0 4 −8 | 1.5053 | 61.56 | 2 | 455.5 | 3.9 | 299.2 | 25.0 |
| 3 6 −2 | 1.5024 | 61.69 | 2 | 133.5 | 0.3 | 178.2 | 8.8 |
| 3 −7 1 | 1.5000 | 61.80 | 2 | 129.2 | 0.3 | 175.7 | 8.6 |
| 3 6 −3 | 1.4989 | 61.85 | 2 | 2.0 | 0.0 | 100.1 | 2.8 |
| −6 2 5 | 1.4952 | 62.02 | 2 | 213.9 | 0.8 | 112.7 | 3.5 |
| 6 0 3 | 1.4940 | 62.07 | 2 | 248.9 | 1.1 | 116.9 | 3.8 |
| 6 3 −2 | 1.4781 | 62.82 | 2 | 9.4 | 0.0 | 115.8 | 3.6 |
| 7 0 0 | 1.4695 | 63.23 | 2 | 59.1 | 0.1 | 107.3 | 3.1 |
| 6 3 −1 | 1.4651 | 63.44 | 2 | 162.5 | 0.5 | 161.9 | 7.0 |
| −6 5 1 | 1.4626 | 63.56 | 2 | 172.5 | 0.5 | 172.8 | 8.0 |
| −3 3 7 | 1.4624 | 63.57 | 2 | 186.0 | 0.6 | 191.1 | 9.7 |
| 3 2 6 | 1.4618 | 63.60 | 2 | 201.9 | 0.7 | 197.9 | 10.4 |
| −7 2 3 | 1.4579 | 63.79 | 2 | 52.4 | 0.0 | 113.4 | 3.4 |
| 0 7 1 | 1.4472 | 64.32 | 2 | 262.8 | 1.2 | 208.4 | 11.4 |
| 0 5 5 | 1.4452 | 64.42 | 2 | 117.4 | 0.2 | 172.7 | 7.8 |
| −6 3 5 | 1.4296 | 65.20 | 2 | 157.2 | 0.4 | 192.5 | 9.5 |
| 6 1 3 | 1.4292 | 65.23 | 2 | 128.8 | 0.3 | 179.6 | 8.3 |
| 3 5 −7 | 1.4189 | 65.76 | 2 | 132.3 | 0.3 | 107.9 | 3.0 |
| 0 1 −9 | 1.4177 | 65.82 | 2 | 38.1 | 0.0 | 131.5 | 4.4 |
| 3 −6 6 | 1.4161 | 65.91 | 2 | 152.2 | 0.4 | 121.1 | 3.7 |
| −7 2 4 | 1.4095 | 66.25 | 2 | 166.4 | 0.4 | 104.0 | 2.7 |
| −6 2 6 | 1.4021 | 66.65 | 2 | 290.0 | 1.3 | 200.1 | 10.0 |
| 6 0 4 | 1.4008 | 66.72 | 2 | 332.2 | 1.7 | 206.7 | 10.6 |
| 0 6 4 | 1.3903 | 67.29 | 2 | 191.4 | 0.6 | 129.6 | 4.1 |
| 7 2 −4 | 1.3530 | 69.41 | 2 | 146.3 | 0.3 | 107.2 | 2.7 |
| 6 4 −4 | 1.3476 | 69.73 | 2 | 212.2 | 0.6 | 131.3 | 4.0 |
| 6 −6 2 | 1.3442 | 69.93 | 2 | 232.1 | 0.8 | 135.4 | 4.3 |

### Limits

As a test, six supercells were drawn from the harmonic phonons' own distribution of displacements, with zero-point motion. This is the rms force that the harmonic constants miss in them, as a share of the whole, at the first of 100, 300 and 600 K where it passes 40%. The test's supercell is smaller than the phonons', and has harmonic constants of its own. A large share need not shift an element's mean frequency much.

| T (K) | All atoms of ordering F2-22 | Al | Bi | Cl |
| --- | --- | --- | --- | --- |
| 600 | 39% | 42% | 35% | 37% |

| T (K) | All atoms of ordering F2-1 | Al | Cl | Bi |
| --- | --- | --- | --- | --- |
| 600 | 37% | 39% | 36% | 41% |

| T (K) | All atoms of ordering F2-2 | Al | Cl | Bi |
| --- | --- | --- | --- | --- |
| 600 | 38% | 37% | 38% | 43% |

Texture, absorption, anomalous scattering and diffuse scattering are left out. Each ordering is periodic, so lines that come only from its order would be weaker, broader or absent in a disordered sample. For these phonons DFT's structure of ordering F2-1 was relaxed afresh in the learned potential, which changed it by −0.6% in volume and up to 0.39 Å in an atom's place. Only the thermal motion and expansion come from the result, which can differ from the search's structure too. With the force constants interpolated between the supercell's own wave vectors, ordering F2-1 has imaginary modes down to 0.14i THz, which are left out of any sum that meets them. At q = (−1/20, 1/5, −2/5) in the conventional cell's reciprocal axes, interpolation gives 0.14i THz, and a supercell that holds that wave vector gives 0.26 THz. So that mode is an artefact of the interpolation. With the force constants interpolated between the supercell's own wave vectors, ordering F2-2 has imaginary modes down to 0.19i THz, which are left out of any sum that meets them. At q = (−1/18, 2/9, −4/9) in the conventional cell's reciprocal axes, interpolation gives 0.19i THz, and a supercell that holds that wave vector gives 0.28 THz. So that mode is an artefact of the interpolation. For Al in ordering F2-22 42% of the rms force isn't harmonic at 600 K, so that element's motion is rough from there. For Bi in ordering F2-1 41% of the rms force isn't harmonic at 600 K, so that element's motion is rough from there. For Bi in ordering F2-2 43% of the rms force isn't harmonic at 600 K, so that element's motion is rough from there. No separate long-range electric term is added to the phonons, so the splitting of longitudinal from transverse optical modes is missing at Γ and rough near it.

## Local structure and the atoms' vibrations of polymorph F2

The phonons here are calculated in the learned interatomic potential that was used for the structure search.

Total scattering and X-ray absorption fine structure see distances between atoms, blurred by vibration. Neighbours tend to move together, so the blur is less than their separate motions would give. For two atoms joined by the unit vector d, the mean square relative displacement is σ² = d·U₁·d + d·U₂·d − 2⟨(d·u₁)(d·u₂)⟩, where U is an atom's own mean square displacement and the last term is summed over all the phonons with their phases.

Polymorph F2 is an ensemble of orderings. This covers ordering F2-22 (P1, 56 atoms), ordering F2-1 (P-1, 56 atoms) and ordering F2-2 (P-1, 56 atoms), which stand for 74%, 19% and 8% of its weight at 300 K, each for itself and for any uncalculated orderings that are assigned to it.

### Ordering F2-22

The phonons are the learned potential's, from a supercell of 1680 atoms and a mesh of 6×6×6 wave vectors. Distances are those of its static structure, with no thermal expansion.

#### Near contacts

Each row is a set of contacts that symmetry makes equal, in the first shell of its two elements. Two elements are listed if their shortest distance is within 1.25 times the larger of their nearest-neighbour distances. A shell ends at the widest gap in their distances that begins within 1.35 times the shortest. σ² is in Å². The last column is the share of the two atoms' separate motion at 300 K that their moving together removes.

| Pair | Length (Å) | In the primitive cell | σ² at 20 K | σ² at 100 K | σ² at 200 K | σ² at 300 K | σ² at 450 K | σ² at 600 K | Correlation |
| --- | --- | --- | --- | --- | --- | --- | --- | --- | --- |
| Al–Cl | 2.295 | 1 | 0.0035 | 0.0037 | 0.0048 | 0.0062 | 0.0086 | 0.0111 | 82% |
| Al–Cl | 2.300 | 1 | 0.0033 | 0.0035 | 0.0043 | 0.0055 | 0.0075 | 0.0097 | 85% |
| Al–Cl | 2.300 | 1 | 0.0036 | 0.0039 | 0.0050 | 0.0065 | 0.0090 | 0.0117 | 81% |
| Al–Cl | 2.306 | 1 | 0.0033 | 0.0035 | 0.0044 | 0.0056 | 0.0078 | 0.0100 | 83% |
| Al–Cl | 2.307 | 1 | 0.0034 | 0.0035 | 0.0044 | 0.0057 | 0.0078 | 0.0101 | 84% |
| Al–Cl | 2.307 | 1 | 0.0036 | 0.0039 | 0.0050 | 0.0065 | 0.0090 | 0.0117 | 83% |
| Al–Cl | 2.307 | 1 | 0.0033 | 0.0035 | 0.0044 | 0.0056 | 0.0078 | 0.0100 | 83% |
| Al–Cl | 2.308 | 1 | 0.0034 | 0.0036 | 0.0045 | 0.0058 | 0.0080 | 0.0103 | 82% |
| Al–Cl | 2.309 | 1 | 0.0037 | 0.0040 | 0.0051 | 0.0067 | 0.0094 | 0.0122 | 81% |
| Al–Cl | 2.309 | 1 | 0.0036 | 0.0039 | 0.0051 | 0.0066 | 0.0093 | 0.0120 | 80% |
| Al–Cl | 2.309 | 1 | 0.0036 | 0.0039 | 0.0050 | 0.0066 | 0.0092 | 0.0119 | 80% |
| Al–Cl | 2.310 | 1 | 0.0037 | 0.0040 | 0.0052 | 0.0068 | 0.0095 | 0.0124 | 81% |
| Al–Cl | 2.311 | 1 | 0.0034 | 0.0036 | 0.0045 | 0.0058 | 0.0080 | 0.0104 | 86% |
| Al–Cl | 2.312 | 1 | 0.0037 | 0.0040 | 0.0052 | 0.0068 | 0.0095 | 0.0124 | 80% |
| Al–Cl | 2.313 | 1 | 0.0034 | 0.0036 | 0.0045 | 0.0058 | 0.0080 | 0.0103 | 84% |
| Al–Cl | 2.313 | 1 | 0.0034 | 0.0036 | 0.0045 | 0.0058 | 0.0081 | 0.0104 | 82% |
| Al–Cl | 2.314 | 1 | 0.0034 | 0.0036 | 0.0046 | 0.0059 | 0.0081 | 0.0105 | 84% |
| Al–Cl | 2.314 | 1 | 0.0036 | 0.0039 | 0.0051 | 0.0067 | 0.0094 | 0.0122 | 82% |
| Al–Cl | 2.314 | 1 | 0.0034 | 0.0036 | 0.0046 | 0.0059 | 0.0082 | 0.0106 | 83% |
| Al–Cl | 2.315 | 1 | 0.0034 | 0.0036 | 0.0046 | 0.0059 | 0.0082 | 0.0106 | 82% |
| Al–Cl | 2.315 | 1 | 0.0037 | 0.0040 | 0.0052 | 0.0068 | 0.0095 | 0.0124 | 79% |
| Al–Cl | 2.315 | 1 | 0.0034 | 0.0037 | 0.0046 | 0.0060 | 0.0083 | 0.0107 | 83% |
| Al–Cl | 2.315 | 1 | 0.0035 | 0.0037 | 0.0047 | 0.0061 | 0.0084 | 0.0109 | 82% |
| Al–Cl | 2.315 | 1 | 0.0034 | 0.0037 | 0.0046 | 0.0060 | 0.0083 | 0.0107 | 82% |
| Al–Cl | 2.316 | 1 | 0.0034 | 0.0036 | 0.0046 | 0.0059 | 0.0081 | 0.0105 | 82% |
| Al–Cl | 2.317 | 1 | 0.0035 | 0.0037 | 0.0046 | 0.0060 | 0.0083 | 0.0108 | 83% |
| Al–Cl | 2.317 | 1 | 0.0035 | 0.0037 | 0.0046 | 0.0060 | 0.0083 | 0.0107 | 83% |
| Al–Cl | 2.318 | 1 | 0.0034 | 0.0037 | 0.0046 | 0.0060 | 0.0083 | 0.0107 | 83% |
| Al–Cl | 2.318 | 1 | 0.0035 | 0.0037 | 0.0047 | 0.0060 | 0.0083 | 0.0108 | 83% |
| Al–Cl | 2.318 | 1 | 0.0034 | 0.0037 | 0.0047 | 0.0061 | 0.0084 | 0.0109 | 82% |
| Al–Cl | 2.318 | 1 | 0.0035 | 0.0037 | 0.0046 | 0.0060 | 0.0083 | 0.0108 | 84% |
| Al–Cl | 2.319 | 1 | 0.0035 | 0.0037 | 0.0047 | 0.0060 | 0.0084 | 0.0108 | 82% |
| Al–Cl | 2.319 | 1 | 0.0035 | 0.0037 | 0.0046 | 0.0060 | 0.0083 | 0.0108 | 82% |
| Al–Cl | 2.319 | 1 | 0.0034 | 0.0037 | 0.0046 | 0.0059 | 0.0082 | 0.0106 | 84% |
| Al–Cl | 2.320 | 1 | 0.0035 | 0.0037 | 0.0047 | 0.0061 | 0.0084 | 0.0109 | 84% |
| Al–Cl | 2.321 | 1 | 0.0035 | 0.0037 | 0.0047 | 0.0061 | 0.0084 | 0.0109 | 84% |
| Al–Cl | 2.321 | 1 | 0.0035 | 0.0037 | 0.0047 | 0.0061 | 0.0085 | 0.0110 | 84% |
| Al–Cl | 2.322 | 1 | 0.0037 | 0.0041 | 0.0053 | 0.0070 | 0.0098 | 0.0128 | 82% |
| Al–Cl | 2.322 | 1 | 0.0037 | 0.0041 | 0.0053 | 0.0070 | 0.0098 | 0.0127 | 81% |
| Al–Cl | 2.323 | 1 | 0.0035 | 0.0037 | 0.0047 | 0.0061 | 0.0085 | 0.0110 | 82% |
| Al–Cl | 2.323 | 1 | 0.0035 | 0.0038 | 0.0048 | 0.0062 | 0.0087 | 0.0112 | 81% |
| Al–Cl | 2.324 | 1 | 0.0037 | 0.0041 | 0.0053 | 0.0070 | 0.0099 | 0.0128 | 82% |
| Al–Cl | 2.325 | 1 | 0.0035 | 0.0037 | 0.0047 | 0.0061 | 0.0085 | 0.0110 | 83% |
| Al–Cl | 2.325 | 1 | 0.0035 | 0.0037 | 0.0047 | 0.0061 | 0.0085 | 0.0110 | 84% |
| Al–Cl | 2.326 | 1 | 0.0038 | 0.0041 | 0.0054 | 0.0071 | 0.0100 | 0.0130 | 80% |
| Al–Cl | 2.326 | 1 | 0.0035 | 0.0038 | 0.0048 | 0.0062 | 0.0086 | 0.0112 | 83% |
| Al–Cl | 2.327 | 1 | 0.0035 | 0.0038 | 0.0048 | 0.0063 | 0.0088 | 0.0113 | 80% |
| Al–Cl | 2.328 | 1 | 0.0035 | 0.0038 | 0.0049 | 0.0063 | 0.0088 | 0.0114 | 81% |
| Al–Cl | 2.329 | 1 | 0.0038 | 0.0041 | 0.0054 | 0.0071 | 0.0100 | 0.0130 | 80% |
| Al–Cl | 2.330 | 1 | 0.0037 | 0.0040 | 0.0053 | 0.0069 | 0.0097 | 0.0126 | 79% |
| Al–Cl | 2.330 | 1 | 0.0036 | 0.0038 | 0.0049 | 0.0064 | 0.0090 | 0.0116 | 84% |
| Al–Cl | 2.331 | 1 | 0.0036 | 0.0038 | 0.0049 | 0.0064 | 0.0089 | 0.0116 | 80% |
| Al–Cl | 2.332 | 1 | 0.0038 | 0.0041 | 0.0054 | 0.0071 | 0.0100 | 0.0130 | 83% |
| Al–Cl | 2.333 | 1 | 0.0036 | 0.0039 | 0.0050 | 0.0065 | 0.0090 | 0.0117 | 82% |
| Al–Cl | 2.335 | 1 | 0.0037 | 0.0040 | 0.0052 | 0.0068 | 0.0095 | 0.0123 | 80% |
| Al–Cl | 2.337 | 1 | 0.0038 | 0.0041 | 0.0054 | 0.0072 | 0.0101 | 0.0131 | 81% |
| Al–Cl | 2.337 | 1 | 0.0037 | 0.0040 | 0.0052 | 0.0068 | 0.0095 | 0.0123 | 80% |
| Al–Cl | 2.340 | 1 | 0.0037 | 0.0040 | 0.0052 | 0.0068 | 0.0095 | 0.0124 | 80% |
| Al–Cl | 2.341 | 1 | 0.0039 | 0.0043 | 0.0058 | 0.0077 | 0.0108 | 0.0141 | 80% |
| Al–Cl | 2.345 | 1 | 0.0040 | 0.0044 | 0.0059 | 0.0078 | 0.0110 | 0.0144 | 78% |
| Bi–Cl | 2.656 | 1 | 0.0026 | 0.0030 | 0.0044 | 0.0061 | 0.0088 | 0.0116 | 87% |
| Bi–Cl | 2.657 | 1 | 0.0026 | 0.0031 | 0.0045 | 0.0063 | 0.0091 | 0.0119 | 86% |
| Bi–Cl | 2.663 | 1 | 0.0026 | 0.0031 | 0.0046 | 0.0064 | 0.0093 | 0.0122 | 86% |
| Bi–Cl | 2.663 | 1 | 0.0029 | 0.0037 | 0.0057 | 0.0080 | 0.0116 | 0.0153 | 84% |
| Bi–Cl | 2.667 | 1 | 0.0026 | 0.0033 | 0.0049 | 0.0068 | 0.0099 | 0.0131 | 86% |
| Bi–Cl | 2.671 | 1 | 0.0027 | 0.0032 | 0.0048 | 0.0067 | 0.0097 | 0.0128 | 85% |
| Bi–Cl | 2.677 | 1 | 0.0027 | 0.0032 | 0.0048 | 0.0067 | 0.0097 | 0.0128 | 85% |
| Bi–Cl | 2.684 | 1 | 0.0027 | 0.0034 | 0.0051 | 0.0071 | 0.0103 | 0.0135 | 87% |
| Bi–Cl | 2.687 | 1 | 0.0030 | 0.0037 | 0.0057 | 0.0080 | 0.0116 | 0.0153 | 84% |
| Bi–Cl | 2.689 | 1 | 0.0027 | 0.0033 | 0.0049 | 0.0069 | 0.0100 | 0.0131 | 84% |
| Bi–Cl | 2.692 | 1 | 0.0027 | 0.0033 | 0.0049 | 0.0069 | 0.0099 | 0.0131 | 86% |
| Bi–Cl | 2.694 | 1 | 0.0030 | 0.0037 | 0.0057 | 0.0080 | 0.0117 | 0.0154 | 85% |
| Bi–Cl | 2.702 | 1 | 0.0027 | 0.0034 | 0.0051 | 0.0071 | 0.0103 | 0.0135 | 86% |
| Bi–Cl | 2.703 | 1 | 0.0027 | 0.0034 | 0.0051 | 0.0071 | 0.0103 | 0.0135 | 83% |
| Bi–Cl | 2.709 | 1 | 0.0027 | 0.0034 | 0.0052 | 0.0073 | 0.0106 | 0.0140 | 83% |
| Bi–Cl | 2.716 | 1 | 0.0031 | 0.0040 | 0.0062 | 0.0088 | 0.0128 | 0.0169 | 83% |
| Bi–Cl | 2.717 | 1 | 0.0028 | 0.0035 | 0.0054 | 0.0075 | 0.0109 | 0.0144 | 85% |
| Bi–Cl | 2.720 | 1 | 0.0028 | 0.0035 | 0.0053 | 0.0075 | 0.0109 | 0.0143 | 83% |
| Bi–Cl | 2.727 | 1 | 0.0028 | 0.0036 | 0.0056 | 0.0079 | 0.0115 | 0.0152 | 83% |
| Bi–Cl | 2.733 | 1 | 0.0029 | 0.0037 | 0.0056 | 0.0079 | 0.0115 | 0.0152 | 84% |
| Bi–Cl | 2.734 | 1 | 0.0028 | 0.0035 | 0.0053 | 0.0074 | 0.0108 | 0.0142 | 83% |
| Bi–Cl | 2.737 | 1 | 0.0028 | 0.0035 | 0.0053 | 0.0075 | 0.0108 | 0.0143 | 82% |
| Bi–Cl | 2.738 | 1 | 0.0028 | 0.0036 | 0.0055 | 0.0077 | 0.0112 | 0.0147 | 83% |
| Bi–Cl | 2.751 | 1 | 0.0029 | 0.0037 | 0.0057 | 0.0081 | 0.0117 | 0.0155 | 81% |

Where a shell is narrow, a measurement sees its thermal σ² and the static variance of its lengths added together. By kind, and split at any gap of over 0.2 Å, these are:

| Pair | Contacts in the primitive cell | Mean length (Å) | Static variance (Å²) | Thermal σ² at 20 K (Å²) | At 300 K | Range of lengths (Å) | Range of σ² at 300 K |
| --- | --- | --- | --- | --- | --- | --- | --- |
| Al–Cl | 60 | 2.319 | 0.0001 | 0.0036 | 0.0063 | 2.295 to 2.345 | 0.0055 to 0.0078 |
| Bi–Cl | 24 | 2.699 | 0.0008 | 0.0028 | 0.0073 | 2.656 to 2.751 | 0.0061 to 0.0088 |

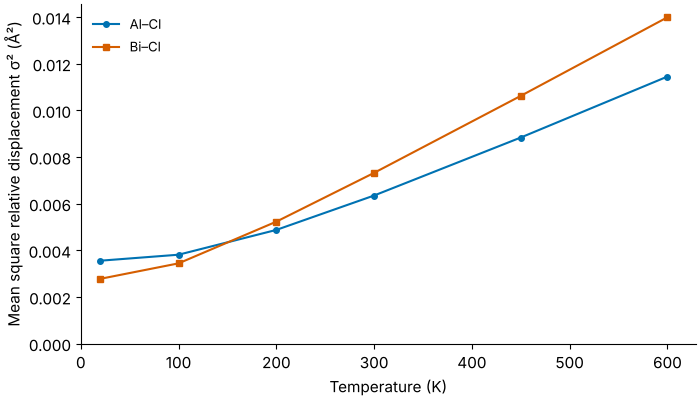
The mean σ² of each kind of near contact in ordering F2-22. A stiff bond has a small value that rises slowly.

#### Pair distribution

Every pair within 13.5 Å adds a Gaussian of variance σ² at its distance. With ρᵢⱼ(r) the pairs of two elements per Å and per atom, each counted from both of its atoms, ρ the atoms per Å³ and w an element's weight, G(r) = Σ wᵢ·wⱼ·ρᵢⱼ(r)/(⟨w⟩²·r) − 4πr·ρ. Here ρ = 1/24.538. For X-rays w is taken as the atomic number, and for neutrons it is the natural element's scattering length in pymatgen's table. At 300 K, in 1/Å²:

| r (Å) | X-rays | neutrons |
| --- | --- | --- |
| 1.20 | −0.61 | −0.61 |
| 1.30 | −0.67 | −0.67 |
| 1.40 | −0.72 | −0.72 |
| 1.50 | −0.77 | −0.77 |
| 1.60 | −0.82 | −0.82 |
| 1.70 | −0.87 | −0.87 |
| 1.80 | −0.92 | −0.92 |
| 1.90 | −0.97 | −0.97 |
| 2.00 | −1.02 | −1.02 |
| 2.10 | −1.02 | −1.02 |
| 2.20 | −0.32 | −0.38 |
| 2.30 | 1.08 | 0.93 |
| 2.40 | 0.12 | 0.02 |
| 2.50 | −0.71 | −0.97 |
| 2.60 | 1.26 | −0.39 |
| 2.70 | 3.11 | 0.24 |
| 2.80 | 0.85 | −0.61 |
| 2.90 | −1.10 | −1.31 |
| 3.00 | −1.27 | −1.04 |
| 3.10 | −0.60 | 0.36 |
| 3.20 | 0.24 | 2.07 |
| 3.30 | 0.86 | 3.27 |
| 3.40 | 0.60 | 2.63 |
| 3.50 | −0.16 | 1.17 |
| 3.60 | −0.32 | 0.60 |
| 3.70 | 0.25 | 0.66 |
| 3.80 | 0.37 | 0.51 |
| 3.90 | −0.08 | 0.08 |
| 4.00 | −0.58 | −0.32 |
| 4.10 | −0.82 | −0.56 |
| 4.20 | −0.77 | −0.70 |
| 4.30 | −0.69 | −0.87 |
| 4.40 | −0.64 | −1.00 |
| 4.50 | −0.43 | −0.74 |
| 4.60 | −0.12 | −0.15 |
| 4.70 | −0.25 | −0.32 |
| 4.80 | −0.57 | −0.87 |
| 4.90 | −0.65 | −1.01 |
| 5.00 | −0.70 | −0.99 |
| 5.10 | −0.80 | −0.98 |
| 5.20 | −0.82 | −0.86 |
| 5.30 | −0.77 | −0.67 |
| 5.40 | −0.68 | −0.71 |
| 5.50 | −0.23 | −0.70 |
| 5.60 | 0.44 | −0.20 |
| 5.70 | 0.78 | 0.58 |
| 5.80 | 0.92 | 1.31 |
| 5.90 | 1.09 | 1.66 |
| 6.00 | 1.14 | 1.42 |
| 6.10 | 0.98 | 0.82 |
| 6.20 | 0.63 | 0.27 |
| 6.30 | 0.18 | −0.01 |
| 6.40 | −0.14 | 0.05 |
| 6.50 | −0.10 | 0.44 |
| 6.60 | 0.28 | 0.98 |
| 6.70 | 0.75 | 1.39 |
| 6.80 | 1.09 | 1.46 |
| 6.90 | 1.22 | 1.16 |
| 7.00 | 1.12 | 0.62 |
| 7.10 | 0.87 | 0.05 |
| 7.20 | 0.56 | −0.36 |
| 7.30 | 0.33 | −0.55 |
| 7.40 | 0.16 | −0.64 |
| 7.50 | −0.10 | −0.85 |
| 7.60 | −0.54 | −1.17 |
| 7.70 | −1.07 | −1.42 |
| 7.80 | −1.49 | −1.50 |
| 7.90 | −1.64 | −1.39 |
| 8.00 | −1.50 | −1.13 |

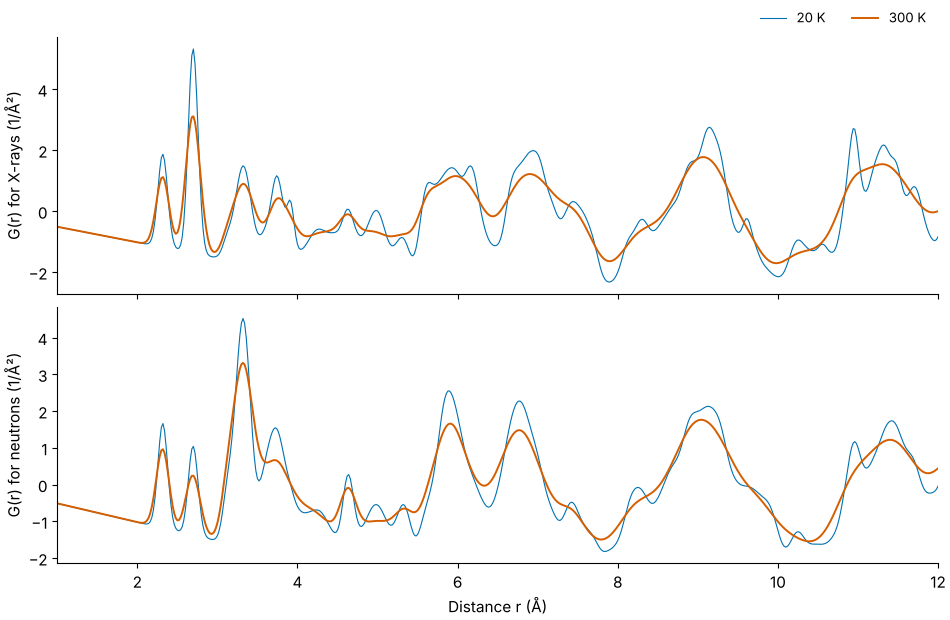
The reduced pair distribution function of ordering F2-22 at 20 and 300 K, weighted for X-rays and for neutrons. The peaks' widths come from harmonic vibration alone, with no instrument's blur.

#### Kinetic energies and isotopes

An atom's kinetic energy K is half of its share of every mode's energy, and its mean force constant is its mass times its mean square angular frequency. K exceeds the classical 3kT/2 by an amount that, when hot, goes as the force constant over the mass, so among one element's sites the stiffest draws the heavy isotopes most. Modes too soft to count elsewhere are given their classical energy here. For a nominal isotope one unit heavier than the element's mean mass m, whether or not it has one, ln β = (K/kT − 3/2)/(m + 1), to first order in the mass. For the first site below at 300 K that is (46.289/25.852 − 1.5)/(26.98 + 1) = 10.38×10⁻³. Between two phases at equilibrium the difference of their 1000 ln β is the vibrational part of the fractionation, per thousand. In the heaviest elements the nucleus's size matters more.

| Element | Atoms | Nearest neighbour (Å) | K at 20 K (meV) | K at 300 K | K at 600 K | Force constant (N/m) | 1000 ln β at 300 K | At 600 K |
| --- | --- | --- | --- | --- | --- | --- | --- | --- |
| Al | 1 | 2.309 | 28.337 | 46.289 | 81.457 | 169 | 10.38 | 2.70 |
| Al | 1 | 2.307 | 28.178 | 46.199 | 81.407 | 167 | 10.26 | 2.66 |
| Al | 1 | 2.315 | 28.835 | 46.576 | 81.615 | 176 | 10.78 | 2.81 |
| Al | 1 | 2.309 | 28.330 | 46.285 | 81.455 | 169 | 10.38 | 2.70 |
| Al | 1 | 2.300 | 28.225 | 46.230 | 81.424 | 168 | 10.30 | 2.67 |
| Al | 1 | 2.306 | 28.897 | 46.612 | 81.635 | 177 | 10.83 | 2.82 |
| Al | 1 | 2.295 | 28.247 | 46.258 | 81.442 | 168 | 10.34 | 2.69 |
| Al | 1 | 2.308 | 28.537 | 46.402 | 81.518 | 172 | 10.54 | 2.74 |
| Al | 1 | 2.300 | 28.265 | 46.260 | 81.442 | 168 | 10.34 | 2.69 |
| Al | 1 | 2.310 | 28.371 | 46.314 | 81.471 | 170 | 10.42 | 2.71 |
| Cl | 1 | 2.309 | 17.079 | 41.780 | 79.086 | 87 | 3.19 | 0.81 |
| Cl | 1 | 2.315 | 19.237 | 42.515 | 79.470 | 108 | 3.97 | 1.02 |
| Cl | 1 | 2.314 | 19.274 | 42.515 | 79.470 | 108 | 3.97 | 1.02 |
| Cl | 1 | 2.313 | 19.254 | 42.506 | 79.465 | 108 | 3.96 | 1.01 |
| Cl | 1 | 2.332 | 16.845 | 41.685 | 79.036 | 84 | 3.08 | 0.79 |
| Cl | 1 | 2.317 | 19.278 | 42.480 | 79.451 | 107 | 3.93 | 1.01 |
| Cl | 1 | 2.326 | 16.785 | 41.627 | 79.006 | 82 | 3.02 | 0.77 |
| Cl | 1 | 2.309 | 16.580 | 41.620 | 79.004 | 82 | 3.02 | 0.77 |
| Cl | 1 | 2.315 | 19.048 | 42.435 | 79.428 | 106 | 3.88 | 0.99 |
| Cl | 1 | 2.307 | 16.843 | 41.688 | 79.039 | 84 | 3.09 | 0.79 |
| Cl | 1 | 2.308 | 19.308 | 42.502 | 79.462 | 108 | 3.95 | 1.01 |
| Cl | 1 | 2.322 | 16.748 | 41.663 | 79.025 | 83 | 3.06 | 0.78 |
| Cl | 1 | 2.318 | 19.101 | 42.457 | 79.440 | 107 | 3.90 | 1.00 |
| Cl | 1 | 2.322 | 17.347 | 41.818 | 79.105 | 88 | 3.23 | 0.82 |
| Cl | 1 | 2.341 | 17.328 | 41.800 | 79.096 | 87 | 3.21 | 0.82 |
| Cl | 1 | 2.320 | 19.070 | 42.437 | 79.429 | 106 | 3.88 | 0.99 |
| Cl | 1 | 2.663 | 14.542 | 41.006 | 78.686 | 64 | 2.36 | 0.60 |
| Cl | 1 | 2.314 | 19.168 | 42.455 | 79.438 | 107 | 3.90 | 1.00 |
| Cl | 1 | 2.312 | 16.949 | 41.669 | 79.028 | 83 | 3.07 | 0.78 |
| Cl | 1 | 2.315 | 16.871 | 41.673 | 79.031 | 83 | 3.07 | 0.78 |
| Cl | 1 | 2.306 | 19.181 | 42.490 | 79.457 | 108 | 3.94 | 1.01 |
| Cl | 1 | 2.310 | 17.195 | 41.777 | 79.085 | 86 | 3.18 | 0.81 |
| Cl | 1 | 2.318 | 18.951 | 42.425 | 79.423 | 106 | 3.87 | 0.99 |
| Cl | 1 | 2.324 | 17.170 | 41.820 | 79.107 | 88 | 3.23 | 0.82 |
| Cl | 1 | 2.307 | 19.467 | 42.580 | 79.503 | 110 | 4.03 | 1.03 |
| Cl | 1 | 2.311 | 19.196 | 42.486 | 79.454 | 108 | 3.93 | 1.01 |
| Cl | 1 | 2.687 | 14.606 | 41.000 | 78.683 | 64 | 2.36 | 0.60 |
| Cl | 1 | 2.345 | 17.093 | 41.713 | 79.050 | 85 | 3.11 | 0.79 |
| Cl | 1 | 2.315 | 19.077 | 42.414 | 79.416 | 105 | 3.86 | 0.99 |
| Cl | 1 | 2.315 | 19.146 | 42.488 | 79.456 | 108 | 3.94 | 1.01 |
| Cl | 1 | 2.309 | 16.746 | 41.666 | 79.028 | 83 | 3.06 | 0.78 |
| Cl | 1 | 2.330 | 17.480 | 41.857 | 79.126 | 89 | 3.27 | 0.83 |
| Cl | 1 | 2.335 | 18.752 | 42.294 | 79.353 | 102 | 3.73 | 0.95 |
| Cl | 1 | 2.313 | 19.159 | 42.482 | 79.453 | 108 | 3.93 | 1.01 |
| Cl | 1 | 2.337 | 17.171 | 41.785 | 79.088 | 87 | 3.19 | 0.81 |
| Cl | 1 | 2.329 | 17.063 | 41.723 | 79.056 | 85 | 3.13 | 0.80 |
| Cl | 1 | 2.300 | 19.814 | 42.720 | 79.577 | 115 | 4.18 | 1.07 |
| Cl | 1 | 2.300 | 17.353 | 41.821 | 79.108 | 88 | 3.23 | 0.82 |
| Cl | 1 | 2.321 | 18.857 | 42.376 | 79.397 | 104 | 3.82 | 0.98 |
| Cl | 1 | 2.314 | 17.550 | 41.868 | 79.131 | 89 | 3.28 | 0.84 |
| Cl | 1 | 2.317 | 19.272 | 42.484 | 79.453 | 107 | 3.93 | 1.01 |
| Cl | 1 | 2.295 | 17.275 | 41.805 | 79.100 | 87 | 3.21 | 0.82 |
| Bi | 1 | 2.657 | 8.120 | 39.659 | 78.003 | 149 | 0.16 | 0.04 |
| Bi | 1 | 2.663 | 8.128 | 39.670 | 78.009 | 151 | 0.16 | 0.04 |
| Bi | 1 | 2.656 | 8.139 | 39.668 | 78.008 | 150 | 0.16 | 0.04 |
| Bi | 1 | 2.663 | 8.075 | 39.651 | 77.999 | 147 | 0.16 | 0.04 |

### Ordering F2-1

The phonons are the learned potential's, from a supercell of 1792 atoms and a mesh of 8×8×6 wave vectors. Distances are those of its static structure, with no thermal expansion.

#### Near contacts

Each row is a set of contacts that symmetry makes equal, in the first shell of its two elements. Two elements are listed if their shortest distance is within 1.25 times the larger of their nearest-neighbour distances. A shell ends at the widest gap in their distances that begins within 1.35 times the shortest. σ² is in Å². The last column is the share of the two atoms' separate motion at 300 K that their moving together removes.

| Pair | Length (Å) | In the primitive cell | σ² at 20 K | σ² at 100 K | σ² at 200 K | σ² at 300 K | σ² at 450 K | σ² at 600 K | Correlation |
| --- | --- | --- | --- | --- | --- | --- | --- | --- | --- |
| Al–Cl | 2.256 | 2 | 0.0032 | 0.0033 | 0.0040 | 0.0051 | 0.0070 | 0.0090 | 87% |
| Al–Cl | 2.279 | 2 | 0.0033 | 0.0036 | 0.0045 | 0.0058 | 0.0080 | 0.0103 | 84% |
| Al–Cl | 2.300 | 2 | 0.0033 | 0.0035 | 0.0043 | 0.0056 | 0.0077 | 0.0099 | 83% |
| Al–Cl | 2.302 | 2 | 0.0033 | 0.0035 | 0.0043 | 0.0055 | 0.0076 | 0.0098 | 82% |
| Al–Cl | 2.303 | 2 | 0.0033 | 0.0035 | 0.0043 | 0.0055 | 0.0075 | 0.0097 | 85% |
| Al–Cl | 2.304 | 2 | 0.0033 | 0.0035 | 0.0044 | 0.0056 | 0.0077 | 0.0100 | 87% |
| Al–Cl | 2.305 | 2 | 0.0033 | 0.0035 | 0.0043 | 0.0056 | 0.0076 | 0.0099 | 85% |
| Al–Cl | 2.306 | 2 | 0.0033 | 0.0035 | 0.0044 | 0.0056 | 0.0077 | 0.0099 | 85% |
| Al–Cl | 2.307 | 2 | 0.0034 | 0.0036 | 0.0045 | 0.0058 | 0.0079 | 0.0103 | 86% |
| Al–Cl | 2.308 | 2 | 0.0033 | 0.0035 | 0.0043 | 0.0056 | 0.0077 | 0.0099 | 83% |
| Al–Cl | 2.308 | 2 | 0.0033 | 0.0035 | 0.0044 | 0.0056 | 0.0077 | 0.0100 | 85% |
| Al–Cl | 2.310 | 2 | 0.0034 | 0.0036 | 0.0044 | 0.0057 | 0.0078 | 0.0101 | 85% |
| Al–Cl | 2.311 | 2 | 0.0034 | 0.0036 | 0.0045 | 0.0058 | 0.0080 | 0.0103 | 83% |
| Al–Cl | 2.312 | 2 | 0.0034 | 0.0036 | 0.0044 | 0.0057 | 0.0078 | 0.0101 | 80% |
| Al–Cl | 2.313 | 2 | 0.0034 | 0.0036 | 0.0045 | 0.0057 | 0.0079 | 0.0102 | 82% |
| Al–Cl | 2.314 | 2 | 0.0035 | 0.0038 | 0.0049 | 0.0065 | 0.0090 | 0.0117 | 85% |
| Al–Cl | 2.316 | 2 | 0.0034 | 0.0036 | 0.0046 | 0.0059 | 0.0082 | 0.0106 | 82% |
| Al–Cl | 2.318 | 2 | 0.0034 | 0.0036 | 0.0045 | 0.0058 | 0.0080 | 0.0104 | 83% |
| Al–Cl | 2.319 | 2 | 0.0034 | 0.0036 | 0.0046 | 0.0059 | 0.0081 | 0.0105 | 81% |
| Al–Cl | 2.320 | 2 | 0.0037 | 0.0040 | 0.0053 | 0.0069 | 0.0097 | 0.0126 | 82% |
| Al–Cl | 2.323 | 2 | 0.0035 | 0.0037 | 0.0047 | 0.0061 | 0.0085 | 0.0110 | 83% |
| Al–Cl | 2.323 | 2 | 0.0035 | 0.0037 | 0.0046 | 0.0060 | 0.0083 | 0.0108 | 80% |
| Al–Cl | 2.324 | 2 | 0.0035 | 0.0037 | 0.0047 | 0.0061 | 0.0085 | 0.0109 | 82% |
| Al–Cl | 2.324 | 2 | 0.0035 | 0.0037 | 0.0047 | 0.0060 | 0.0084 | 0.0108 | 81% |
| Al–Cl | 2.325 | 2 | 0.0035 | 0.0037 | 0.0047 | 0.0061 | 0.0085 | 0.0109 | 82% |
| Al–Cl | 2.326 | 2 | 0.0035 | 0.0037 | 0.0047 | 0.0061 | 0.0085 | 0.0110 | 80% |
| Al–Cl | 2.331 | 2 | 0.0036 | 0.0038 | 0.0049 | 0.0063 | 0.0088 | 0.0114 | 83% |
| Al–Cl | 2.337 | 2 | 0.0038 | 0.0043 | 0.0057 | 0.0076 | 0.0107 | 0.0140 | 83% |
| Al–Cl | 2.346 | 2 | 0.0037 | 0.0040 | 0.0052 | 0.0069 | 0.0096 | 0.0125 | 80% |
| Al–Cl | 2.404 | 2 | 0.0046 | 0.0056 | 0.0081 | 0.0112 | 0.0161 | 0.0211 | 71% |
| Bi–Cl | 2.561 | 2 | 0.0024 | 0.0028 | 0.0040 | 0.0055 | 0.0079 | 0.0104 | 90% |
| Bi–Cl | 2.588 | 2 | 0.0024 | 0.0028 | 0.0041 | 0.0057 | 0.0081 | 0.0107 | 87% |
| Bi–Cl | 2.591 | 2 | 0.0025 | 0.0032 | 0.0048 | 0.0067 | 0.0097 | 0.0128 | 86% |
| Bi–Cl | 2.617 | 2 | 0.0028 | 0.0037 | 0.0057 | 0.0081 | 0.0117 | 0.0155 | 87% |
| Bi–Cl | 2.644 | 2 | 0.0026 | 0.0033 | 0.0050 | 0.0069 | 0.0100 | 0.0132 | 85% |
| Bi–Cl | 2.683 | 2 | 0.0027 | 0.0035 | 0.0053 | 0.0074 | 0.0107 | 0.0141 | 84% |
| Bi–Cl | 2.715 | 2 | 0.0028 | 0.0036 | 0.0055 | 0.0077 | 0.0112 | 0.0147 | 82% |
| Bi–Cl | 2.772 | 2 | 0.0030 | 0.0040 | 0.0064 | 0.0090 | 0.0132 | 0.0174 | 82% |
| Bi–Cl | 2.785 | 2 | 0.0034 | 0.0048 | 0.0080 | 0.0114 | 0.0167 | 0.0221 | 74% |
| Bi–Cl | 2.850 | 2 | 0.0032 | 0.0044 | 0.0070 | 0.0100 | 0.0147 | 0.0194 | 77% |
| Bi–Cl | 2.893 | 2 | 0.0044 | 0.0074 | 0.0130 | 0.0190 | 0.0281 | 0.0373 | 62% |
| Bi–Cl | 2.929 | 2 | 0.0040 | 0.0061 | 0.0104 | 0.0150 | 0.0222 | 0.0294 | 69% |

Where a shell is narrow, a measurement sees its thermal σ² and the static variance of its lengths added together. By kind, and split at any gap of over 0.2 Å, these are:

| Pair | Contacts in the primitive cell | Mean length (Å) | Static variance (Å²) | Thermal σ² at 20 K (Å²) | At 300 K | Range of lengths (Å) | Range of σ² at 300 K |
| --- | --- | --- | --- | --- | --- | --- | --- |
| Al–Cl | 60 | 2.316 | 0.0005 | 0.0035 | 0.0061 | 2.256 to 2.404 | 0.0051 to 0.0112 |
| Bi–Cl | 24 | 2.719 | 0.0145 | 0.0030 | 0.0094 | 2.561 to 2.929 | 0.0055 to 0.0190 |

#### Pair distribution

Every pair within 13.5 Å adds a Gaussian of variance σ² at its distance. With ρᵢⱼ(r) the pairs of two elements per Å and per atom, each counted from both of its atoms, ρ the atoms per Å³ and w an element's weight, G(r) = Σ wᵢ·wⱼ·ρᵢⱼ(r)/(⟨w⟩²·r) − 4πr·ρ. Here ρ = 1/24.605. For X-rays w is taken as the atomic number, and for neutrons it is the natural element's scattering length in pymatgen's table. At 300 K, in 1/Å²:

| r (Å) | X-rays | neutrons |
| --- | --- | --- |
| 1.20 | −0.61 | −0.61 |
| 1.30 | −0.66 | −0.66 |
| 1.40 | −0.72 | −0.72 |
| 1.50 | −0.77 | −0.77 |
| 1.60 | −0.82 | −0.82 |
| 1.70 | −0.87 | −0.87 |
| 1.80 | −0.92 | −0.92 |
| 1.90 | −0.97 | −0.97 |
| 2.00 | −1.02 | −1.02 |
| 2.10 | −1.01 | −1.01 |
| 2.20 | −0.25 | −0.31 |
| 2.30 | 1.13 | 0.97 |
| 2.40 | 0.14 | −0.03 |
| 2.50 | 0.08 | −0.69 |
| 2.60 | 1.35 | −0.35 |
| 2.70 | 1.10 | −0.48 |
| 2.80 | 0.35 | −0.79 |
| 2.90 | −0.35 | −1.05 |
| 3.00 | −0.77 | −0.88 |
| 3.10 | −0.43 | 0.41 |
| 3.20 | 0.30 | 2.12 |
| 3.30 | 1.01 | 3.51 |
| 3.40 | 0.78 | 2.90 |
| 3.50 | −0.01 | 1.48 |
| 3.60 | −0.28 | 0.92 |
| 3.70 | −0.05 | 0.77 |
| 3.80 | −0.06 | 0.37 |
| 3.90 | −0.25 | −0.24 |
| 4.00 | −0.08 | −0.70 |
| 4.10 | 0.14 | −0.88 |
| 4.20 | −0.07 | −0.95 |
| 4.30 | −0.62 | −1.12 |
| 4.40 | −0.98 | −1.27 |
| 4.50 | −0.81 | −0.87 |
| 4.60 | −0.43 | −0.17 |
| 4.70 | −0.54 | −0.39 |
| 4.80 | −0.84 | −0.91 |
| 4.90 | −0.93 | −1.00 |
| 5.00 | −0.97 | −0.97 |
| 5.10 | −0.97 | −0.92 |
| 5.20 | −0.80 | −0.70 |
| 5.30 | −0.66 | −0.54 |
| 5.40 | −0.60 | −0.68 |
| 5.50 | −0.20 | −0.66 |
| 5.60 | 0.58 | −0.07 |
| 5.70 | 1.44 | 1.06 |
| 5.80 | 2.18 | 2.26 |
| 5.90 | 2.53 | 2.78 |
| 6.00 | 2.16 | 2.23 |
| 6.10 | 1.27 | 1.21 |
| 6.20 | 0.41 | 0.40 |
| 6.30 | −0.13 | −0.10 |
| 6.40 | −0.32 | −0.32 |
| 6.50 | −0.27 | −0.29 |
| 6.60 | −0.19 | −0.12 |
| 6.70 | −0.23 | 0.00 |
| 6.80 | −0.37 | 0.00 |
| 6.90 | −0.49 | −0.09 |
| 7.00 | −0.51 | −0.22 |
| 7.10 | −0.37 | −0.33 |
| 7.20 | −0.15 | −0.35 |
| 7.30 | 0.02 | −0.27 |
| 7.40 | 0.02 | −0.24 |
| 7.50 | −0.10 | −0.38 |
| 7.60 | −0.20 | −0.50 |
| 7.70 | −0.23 | −0.49 |
| 7.80 | −0.23 | −0.42 |
| 7.90 | −0.22 | −0.33 |
| 8.00 | −0.21 | −0.28 |

#### Kinetic energies and isotopes

An atom's kinetic energy K is half of its share of every mode's energy, and its mean force constant is its mass times its mean square angular frequency. K exceeds the classical 3kT/2 by an amount that, when hot, goes as the force constant over the mass, so among one element's sites the stiffest draws the heavy isotopes most. Modes too soft to count elsewhere are given their classical energy here. For a nominal isotope one unit heavier than the element's mean mass m, whether or not it has one, ln β = (K/kT − 3/2)/(m + 1), to first order in the mass. For the first site below at 300 K that is (46.442/25.852 − 1.5)/(26.98 + 1) = 10.59×10⁻³. Between two phases at equilibrium the difference of their 1000 ln β is the vibrational part of the fractionation, per thousand. In the heaviest elements the nucleus's size matters more.

| Element | Atoms | Nearest neighbour (Å) | K at 20 K (meV) | K at 300 K | K at 600 K | Force constant (N/m) | 1000 ln β at 300 K | At 600 K |
| --- | --- | --- | --- | --- | --- | --- | --- | --- |
| Al | 2 | 2.279 | 28.629 | 46.442 | 81.540 | 173 | 10.59 | 2.75 |
| Al | 2 | 2.300 | 29.084 | 46.705 | 81.684 | 179 | 10.96 | 2.85 |
| Al | 2 | 2.306 | 29.120 | 46.720 | 81.693 | 180 | 10.98 | 2.86 |
| Al | 2 | 2.302 | 29.091 | 46.702 | 81.683 | 179 | 10.95 | 2.85 |
| Al | 2 | 2.256 | 28.295 | 46.308 | 81.467 | 170 | 10.41 | 2.70 |
| Cl | 2 | 2.404 | 17.640 | 41.841 | 79.115 | 88 | 3.25 | 0.83 |
| Cl | 2 | 2.319 | 19.183 | 42.462 | 79.442 | 107 | 3.91 | 1.00 |
| Cl | 2 | 2.305 | 19.265 | 42.532 | 79.479 | 109 | 3.98 | 1.02 |
| Cl | 2 | 2.310 | 19.263 | 42.496 | 79.460 | 108 | 3.95 | 1.01 |
| Cl | 2 | 2.591 | 15.527 | 41.246 | 78.809 | 71 | 2.62 | 0.66 |
| Cl | 2 | 2.300 | 19.308 | 42.493 | 79.458 | 108 | 3.94 | 1.01 |
| Cl | 2 | 2.303 | 19.615 | 42.620 | 79.524 | 112 | 4.08 | 1.04 |
| Cl | 2 | 2.304 | 19.258 | 42.510 | 79.467 | 108 | 3.96 | 1.01 |
| Cl | 2 | 2.320 | 16.911 | 41.670 | 79.029 | 83 | 3.07 | 0.78 |
| Cl | 2 | 2.306 | 19.383 | 42.533 | 79.479 | 109 | 3.98 | 1.02 |
| Cl | 2 | 2.314 | 17.206 | 41.823 | 79.108 | 88 | 3.23 | 0.82 |
| Cl | 2 | 2.308 | 19.610 | 42.621 | 79.525 | 112 | 4.08 | 1.04 |
| Cl | 2 | 2.617 | 13.663 | 40.790 | 78.576 | 58 | 2.13 | 0.54 |
| Cl | 2 | 2.337 | 17.624 | 41.908 | 79.151 | 90 | 3.32 | 0.85 |
| Cl | 2 | 2.302 | 19.427 | 42.555 | 79.490 | 110 | 4.01 | 1.03 |
| Cl | 2 | 2.308 | 19.568 | 42.627 | 79.528 | 112 | 4.08 | 1.05 |
| Cl | 2 | 2.312 | 19.199 | 42.491 | 79.457 | 108 | 3.94 | 1.01 |
| Cl | 2 | 2.279 | 17.225 | 41.810 | 79.103 | 88 | 3.22 | 0.82 |
| Cl | 2 | 2.561 | 14.594 | 41.085 | 78.729 | 66 | 2.45 | 0.62 |
| Cl | 2 | 2.256 | 16.958 | 41.789 | 79.095 | 87 | 3.20 | 0.82 |
| Cl | 2 | 2.307 | 19.428 | 42.576 | 79.501 | 110 | 4.03 | 1.03 |
| Bi | 2 | 2.588 | 8.001 | 39.642 | 77.994 | 146 | 0.16 | 0.04 |
| Bi | 2 | 2.561 | 7.926 | 39.634 | 77.990 | 145 | 0.16 | 0.04 |

### Ordering F2-2

The phonons are the learned potential's, from a supercell of 1568 atoms and a mesh of 8×6×6 wave vectors. Distances are those of its static structure, with no thermal expansion.

#### Near contacts

Each row is a set of contacts that symmetry makes equal, in the first shell of its two elements. Two elements are listed if their shortest distance is within 1.25 times the larger of their nearest-neighbour distances. A shell ends at the widest gap in their distances that begins within 1.35 times the shortest. σ² is in Å². The last column is the share of the two atoms' separate motion at 300 K that their moving together removes.

| Pair | Length (Å) | In the primitive cell | σ² at 20 K | σ² at 100 K | σ² at 200 K | σ² at 300 K | σ² at 450 K | σ² at 600 K | Correlation |
| --- | --- | --- | --- | --- | --- | --- | --- | --- | --- |
| Al–Cl | 2.282 | 2 | 0.0034 | 0.0036 | 0.0045 | 0.0058 | 0.0080 | 0.0103 | 84% |
| Al–Cl | 2.284 | 2 | 0.0034 | 0.0036 | 0.0046 | 0.0059 | 0.0082 | 0.0105 | 84% |
| Al–Cl | 2.289 | 2 | 0.0032 | 0.0033 | 0.0041 | 0.0052 | 0.0071 | 0.0091 | 86% |
| Al–Cl | 2.290 | 2 | 0.0032 | 0.0033 | 0.0041 | 0.0052 | 0.0071 | 0.0092 | 86% |
| Al–Cl | 2.301 | 2 | 0.0033 | 0.0035 | 0.0043 | 0.0055 | 0.0075 | 0.0097 | 84% |
| Al–Cl | 2.305 | 2 | 0.0033 | 0.0035 | 0.0043 | 0.0056 | 0.0077 | 0.0099 | 85% |
| Al–Cl | 2.308 | 2 | 0.0033 | 0.0035 | 0.0044 | 0.0057 | 0.0078 | 0.0101 | 84% |
| Al–Cl | 2.310 | 2 | 0.0034 | 0.0036 | 0.0044 | 0.0057 | 0.0079 | 0.0102 | 84% |
| Al–Cl | 2.311 | 2 | 0.0035 | 0.0037 | 0.0047 | 0.0061 | 0.0085 | 0.0109 | 82% |
| Al–Cl | 2.311 | 2 | 0.0034 | 0.0036 | 0.0045 | 0.0058 | 0.0080 | 0.0104 | 82% |
| Al–Cl | 2.314 | 2 | 0.0034 | 0.0036 | 0.0045 | 0.0057 | 0.0079 | 0.0102 | 81% |
| Al–Cl | 2.315 | 2 | 0.0034 | 0.0036 | 0.0045 | 0.0058 | 0.0080 | 0.0104 | 84% |
| Al–Cl | 2.315 | 2 | 0.0034 | 0.0036 | 0.0046 | 0.0059 | 0.0081 | 0.0105 | 83% |
| Al–Cl | 2.316 | 2 | 0.0034 | 0.0036 | 0.0046 | 0.0059 | 0.0082 | 0.0105 | 84% |
| Al–Cl | 2.317 | 2 | 0.0034 | 0.0037 | 0.0046 | 0.0060 | 0.0083 | 0.0107 | 84% |
| Al–Cl | 2.319 | 2 | 0.0035 | 0.0037 | 0.0046 | 0.0059 | 0.0082 | 0.0106 | 82% |
| Al–Cl | 2.320 | 2 | 0.0035 | 0.0037 | 0.0047 | 0.0061 | 0.0084 | 0.0109 | 83% |
| Al–Cl | 2.323 | 2 | 0.0035 | 0.0037 | 0.0047 | 0.0061 | 0.0084 | 0.0109 | 83% |
| Al–Cl | 2.324 | 2 | 0.0038 | 0.0041 | 0.0055 | 0.0072 | 0.0102 | 0.0132 | 81% |
| Al–Cl | 2.324 | 2 | 0.0035 | 0.0037 | 0.0047 | 0.0061 | 0.0084 | 0.0109 | 81% |
| Al–Cl | 2.324 | 2 | 0.0035 | 0.0037 | 0.0047 | 0.0061 | 0.0084 | 0.0109 | 80% |
| Al–Cl | 2.325 | 2 | 0.0035 | 0.0038 | 0.0048 | 0.0062 | 0.0086 | 0.0112 | 83% |
| Al–Cl | 2.325 | 2 | 0.0035 | 0.0037 | 0.0047 | 0.0061 | 0.0084 | 0.0109 | 82% |
| Al–Cl | 2.326 | 2 | 0.0035 | 0.0037 | 0.0047 | 0.0062 | 0.0086 | 0.0111 | 80% |
| Al–Cl | 2.327 | 2 | 0.0035 | 0.0037 | 0.0047 | 0.0061 | 0.0084 | 0.0109 | 81% |
| Al–Cl | 2.329 | 2 | 0.0036 | 0.0038 | 0.0048 | 0.0062 | 0.0086 | 0.0112 | 80% |
| Al–Cl | 2.335 | 2 | 0.0036 | 0.0039 | 0.0051 | 0.0067 | 0.0093 | 0.0121 | 81% |
| Al–Cl | 2.335 | 2 | 0.0036 | 0.0038 | 0.0049 | 0.0064 | 0.0089 | 0.0116 | 80% |
| Al–Cl | 2.336 | 2 | 0.0036 | 0.0039 | 0.0049 | 0.0064 | 0.0090 | 0.0116 | 79% |
| Al–Cl | 2.356 | 2 | 0.0041 | 0.0046 | 0.0063 | 0.0085 | 0.0120 | 0.0157 | 78% |
| Bi–Cl | 2.591 | 2 | 0.0026 | 0.0033 | 0.0051 | 0.0071 | 0.0103 | 0.0136 | 86% |
| Bi–Cl | 2.619 | 2 | 0.0028 | 0.0037 | 0.0058 | 0.0082 | 0.0120 | 0.0158 | 86% |
| Bi–Cl | 2.621 | 2 | 0.0029 | 0.0042 | 0.0067 | 0.0096 | 0.0140 | 0.0185 | 84% |
| Bi–Cl | 2.630 | 2 | 0.0026 | 0.0032 | 0.0048 | 0.0066 | 0.0096 | 0.0126 | 88% |
| Bi–Cl | 2.637 | 2 | 0.0027 | 0.0034 | 0.0053 | 0.0074 | 0.0107 | 0.0141 | 85% |
| Bi–Cl | 2.680 | 2 | 0.0027 | 0.0034 | 0.0053 | 0.0074 | 0.0107 | 0.0141 | 84% |
| Bi–Cl | 2.743 | 2 | 0.0033 | 0.0044 | 0.0070 | 0.0100 | 0.0146 | 0.0193 | 80% |
| Bi–Cl | 2.757 | 2 | 0.0029 | 0.0038 | 0.0059 | 0.0084 | 0.0122 | 0.0161 | 82% |
| Bi–Cl | 2.763 | 2 | 0.0034 | 0.0050 | 0.0082 | 0.0118 | 0.0173 | 0.0229 | 78% |
| Bi–Cl | 2.763 | 2 | 0.0030 | 0.0039 | 0.0062 | 0.0087 | 0.0127 | 0.0168 | 83% |
| Bi–Cl | 2.870 | 2 | 0.0047 | 0.0081 | 0.0144 | 0.0211 | 0.0313 | 0.0415 | 64% |
| Bi–Cl | 2.873 | 2 | 0.0042 | 0.0068 | 0.0117 | 0.0170 | 0.0252 | 0.0334 | 70% |

Where a shell is narrow, a measurement sees its thermal σ² and the static variance of its lengths added together. By kind, and split at any gap of over 0.2 Å, these are:

| Pair | Contacts in the primitive cell | Mean length (Å) | Static variance (Å²) | Thermal σ² at 20 K (Å²) | At 300 K | Range of lengths (Å) | Range of σ² at 300 K |
| --- | --- | --- | --- | --- | --- | --- | --- |
| Al–Cl | 60 | 2.317 | 0.0003 | 0.0035 | 0.0061 | 2.282 to 2.356 | 0.0052 to 0.0085 |
| Bi–Cl | 24 | 2.712 | 0.0087 | 0.0031 | 0.0103 | 2.591 to 2.873 | 0.0066 to 0.0211 |

#### Pair distribution

Every pair within 13.5 Å adds a Gaussian of variance σ² at its distance. With ρᵢⱼ(r) the pairs of two elements per Å and per atom, each counted from both of its atoms, ρ the atoms per Å³ and w an element's weight, G(r) = Σ wᵢ·wⱼ·ρᵢⱼ(r)/(⟨w⟩²·r) − 4πr·ρ. Here ρ = 1/24.611. For X-rays w is taken as the atomic number, and for neutrons it is the natural element's scattering length in pymatgen's table. At 300 K, in 1/Å²:

| r (Å) | X-rays | neutrons |
| --- | --- | --- |
| 1.20 | −0.61 | −0.61 |
| 1.30 | −0.66 | −0.66 |
| 1.40 | −0.71 | −0.71 |
| 1.50 | −0.77 | −0.77 |
| 1.60 | −0.82 | −0.82 |
| 1.70 | −0.87 | −0.87 |
| 1.80 | −0.92 | −0.92 |
| 1.90 | −0.97 | −0.97 |
| 2.00 | −1.02 | −1.02 |
| 2.10 | −1.01 | −1.02 |
| 2.20 | −0.29 | −0.34 |
| 2.30 | 1.14 | 0.98 |
| 2.40 | 0.16 | 0.00 |
| 2.50 | −0.18 | −0.79 |
| 2.60 | 1.33 | −0.36 |
| 2.70 | 1.65 | −0.28 |
| 2.80 | 0.56 | −0.71 |
| 2.90 | −0.55 | −1.11 |
| 3.00 | −0.93 | −0.90 |
| 3.10 | −0.49 | 0.41 |
| 3.20 | 0.18 | 1.91 |
| 3.30 | 0.87 | 3.24 |
| 3.40 | 0.77 | 2.86 |
| 3.50 | 0.04 | 1.55 |
| 3.60 | −0.32 | 0.92 |
| 3.70 | −0.16 | 0.80 |
| 3.80 | 0.08 | 0.50 |
| 3.90 | 0.53 | −0.02 |
| 4.00 | 0.64 | −0.51 |
| 4.10 | −0.01 | −0.82 |
| 4.20 | −0.56 | −0.94 |
| 4.30 | −0.81 | −1.08 |
| 4.40 | −0.91 | −1.22 |
| 4.50 | −0.70 | −0.89 |
| 4.60 | −0.32 | −0.24 |
| 4.70 | −0.43 | −0.42 |
| 4.80 | −0.75 | −0.93 |
| 4.90 | −0.86 | −1.01 |
| 5.00 | −0.87 | −0.94 |
| 5.10 | −0.79 | −0.83 |
| 5.20 | −0.55 | −0.60 |
| 5.30 | −0.40 | −0.45 |
| 5.40 | −0.51 | −0.63 |
| 5.50 | −0.43 | −0.72 |
| 5.60 | 0.04 | −0.27 |
| 5.70 | 0.58 | 0.61 |
| 5.80 | 1.15 | 1.66 |
| 5.90 | 1.66 | 2.41 |
| 6.00 | 1.60 | 2.27 |
| 6.10 | 0.94 | 1.38 |
| 6.20 | 0.29 | 0.44 |
| 6.30 | 0.09 | −0.13 |
| 6.40 | 0.21 | −0.30 |
| 6.50 | 0.37 | −0.16 |
| 6.60 | 0.40 | 0.11 |
| 6.70 | 0.33 | 0.30 |
| 6.80 | 0.26 | 0.36 |
| 6.90 | 0.20 | 0.30 |
| 7.00 | 0.13 | 0.18 |
| 7.10 | 0.04 | 0.02 |
| 7.20 | −0.02 | −0.17 |
| 7.30 | 0.02 | −0.28 |
| 7.40 | 0.10 | −0.36 |
| 7.50 | 0.07 | −0.51 |
| 7.60 | −0.15 | −0.64 |
| 7.70 | −0.48 | −0.66 |
| 7.80 | −0.78 | −0.64 |
| 7.90 | −0.90 | −0.65 |
| 8.00 | −0.83 | −0.70 |

#### Kinetic energies and isotopes

An atom's kinetic energy K is half of its share of every mode's energy, and its mean force constant is its mass times its mean square angular frequency. K exceeds the classical 3kT/2 by an amount that, when hot, goes as the force constant over the mass, so among one element's sites the stiffest draws the heavy isotopes most. Modes too soft to count elsewhere are given their classical energy here. For a nominal isotope one unit heavier than the element's mean mass m, whether or not it has one, ln β = (K/kT − 3/2)/(m + 1), to first order in the mass. For the first site below at 300 K that is (46.464/25.852 − 1.5)/(26.98 + 1) = 10.63×10⁻³. Between two phases at equilibrium the difference of their 1000 ln β is the vibrational part of the fractionation, per thousand. In the heaviest elements the nucleus's size matters more.

| Element | Atoms | Nearest neighbour (Å) | K at 20 K (meV) | K at 300 K | K at 600 K | Force constant (N/m) | 1000 ln β at 300 K | At 600 K |
| --- | --- | --- | --- | --- | --- | --- | --- | --- |
| Al | 2 | 2.284 | 28.657 | 46.464 | 81.552 | 173 | 10.63 | 2.76 |
| Al | 2 | 2.282 | 28.496 | 46.389 | 81.512 | 172 | 10.52 | 2.73 |
| Al | 2 | 2.301 | 29.011 | 46.667 | 81.664 | 178 | 10.91 | 2.84 |
| Al | 2 | 2.305 | 28.974 | 46.646 | 81.653 | 178 | 10.88 | 2.83 |
| Al | 2 | 2.289 | 28.896 | 46.622 | 81.641 | 177 | 10.84 | 2.82 |
| Cl | 2 | 2.311 | 19.492 | 42.541 | 79.482 | 109 | 3.99 | 1.02 |
| Cl | 2 | 2.591 | 15.543 | 41.283 | 78.828 | 72 | 2.66 | 0.67 |
| Cl | 2 | 2.324 | 19.072 | 42.419 | 79.419 | 106 | 3.86 | 0.99 |
| Cl | 2 | 2.290 | 19.697 | 42.658 | 79.545 | 113 | 4.12 | 1.06 |
| Cl | 2 | 2.289 | 19.821 | 42.702 | 79.568 | 114 | 4.16 | 1.07 |
| Cl | 2 | 2.308 | 19.316 | 42.540 | 79.483 | 109 | 3.99 | 1.02 |
| Cl | 2 | 2.310 | 19.113 | 42.469 | 79.446 | 107 | 3.92 | 1.00 |
| Cl | 2 | 2.630 | 14.870 | 41.087 | 78.727 | 66 | 2.45 | 0.62 |
| Cl | 2 | 2.305 | 19.212 | 42.474 | 79.448 | 107 | 3.92 | 1.00 |
| Cl | 2 | 2.282 | 17.249 | 41.811 | 79.103 | 88 | 3.22 | 0.82 |
| Cl | 2 | 2.324 | 17.548 | 41.852 | 79.122 | 89 | 3.26 | 0.83 |
| Cl | 2 | 2.301 | 19.209 | 42.483 | 79.453 | 108 | 3.93 | 1.01 |
| Cl | 2 | 2.316 | 19.185 | 42.499 | 79.462 | 108 | 3.95 | 1.01 |
| Cl | 2 | 2.324 | 18.893 | 42.368 | 79.393 | 104 | 3.81 | 0.97 |
| Cl | 2 | 2.315 | 19.382 | 42.534 | 79.480 | 109 | 3.99 | 1.02 |
| Cl | 2 | 2.619 | 13.849 | 40.826 | 78.594 | 59 | 2.17 | 0.55 |
| Cl | 2 | 2.621 | 13.318 | 40.751 | 78.557 | 57 | 2.09 | 0.53 |
| Cl | 2 | 2.311 | 19.438 | 42.547 | 79.486 | 109 | 4.00 | 1.02 |
| Cl | 2 | 2.314 | 19.162 | 42.476 | 79.450 | 107 | 3.92 | 1.00 |
| Cl | 2 | 2.284 | 17.044 | 41.772 | 79.084 | 86 | 3.18 | 0.81 |
| Cl | 2 | 2.356 | 17.277 | 41.765 | 79.077 | 86 | 3.17 | 0.81 |
| Bi | 2 | 2.621 | 7.943 | 39.627 | 77.986 | 143 | 0.16 | 0.04 |
| Bi | 2 | 2.591 | 7.962 | 39.630 | 77.988 | 144 | 0.16 | 0.04 |

### Limits

As a test, six supercells were drawn from the harmonic phonons' own distribution of displacements, with zero-point motion. This is the rms force that the harmonic constants miss in them, as a share of the whole, at the first of 100, 300 and 600 K where it passes 40%. The test's supercell is smaller than the phonons', and has harmonic constants of its own. A large share need not shift an element's mean frequency much.

| T (K) | All atoms of ordering F2-22 | Al | Bi | Cl |
| --- | --- | --- | --- | --- |
| 600 | 39% | 42% | 35% | 37% |

| T (K) | All atoms of ordering F2-1 | Al | Cl | Bi |
| --- | --- | --- | --- | --- |
| 600 | 37% | 39% | 36% | 41% |

| T (K) | All atoms of ordering F2-2 | Al | Cl | Bi |
| --- | --- | --- | --- | --- |
| 600 | 38% | 37% | 38% | 43% |

The motion is harmonic, so the peaks are symmetric. These values have no error bar of their own. For these phonons DFT's structure of ordering F2-1 was relaxed afresh in the learned potential, which changed it by −0.6% in volume and up to 0.39 Å in an atom's place. The phonons are those of the result, which can differ from the search's structure too. With the force constants interpolated between the supercell's own wave vectors, ordering F2-1 has imaginary modes down to 0.14i THz, which are left out of any sum that meets them. At q = (−1/20, 1/5, −2/5) in the conventional cell's reciprocal axes, interpolation gives 0.14i THz, and a supercell that holds that wave vector gives 0.26 THz. So that mode is an artefact of the interpolation. With the force constants interpolated between the supercell's own wave vectors, ordering F2-2 has imaginary modes down to 0.19i THz, which are left out of any sum that meets them. At q = (−1/18, 2/9, −4/9) in the conventional cell's reciprocal axes, interpolation gives 0.19i THz, and a supercell that holds that wave vector gives 0.28 THz. So that mode is an artefact of the interpolation. For Al in ordering F2-22 42% of the rms force isn't harmonic at 600 K, so that element's motion is rough from there. For Bi in ordering F2-1 41% of the rms force isn't harmonic at 600 K, so that element's motion is rough from there. For Bi in ordering F2-2 43% of the rms force isn't harmonic at 600 K, so that element's motion is rough from there. No separate long-range electric term is added to the phonons, so the splitting of longitudinal from transverse optical modes is missing at Γ and rough near it.

## Carrier masses

The bands are VASP's, in r²SCAN, with a Hubbard U where the polymorph has one.

### Carrier masses of Al5Bi2Cl21 (F2)

The values are means over the orderings F2-1 (19%) and F2-22 (74%), by the shares that they stand for at 300 K. The other 8% of the polymorph is left out, and may differ. Each is treated as a perfect crystal, so the scattering by disorder among them is left out.

### Ordering F2-1

#### The bands

The cell, in Å, is the one relaxed in r²SCAN+rVV10, with 56 atoms. Tensors below are in its Cartesian frame, directions in square brackets are the nearest short multiples of its vectors, within 8°, and k-points are fractions of its reciprocal vectors.

```
   10.5338     0.0547    -0.0601
   -1.9159    10.4235    -0.0918
   -1.7936    -2.4003    12.6465
```

The density was found in r²SCAN without spin–orbit coupling, in VASP, with plane waves to 500 eV on a 3×3×2 mesh. rVV10, which serves the forces, is left out. The density didn't settle in a first try, of 10 steps, which the time below includes. The last run stopped on the change in energy, with the density's residual still at 0.044.

VASP printed these iterations, with the energy, its change and the residuals:

```
       N       E                     dE             d eps       ncg     rms          rms(c)
DAV:   1     0.337244041002E+04    0.33724E+04   -0.17278E+05  5835   0.151E+03
DAV:   2     0.169616728591E+03   -0.32028E+04   -0.29255E+04  5595   0.368E+02
DAV:   3    -0.684435317874E+03   -0.85405E+03   -0.82655E+03  8340   0.218E+02
DAV:   4    -0.742932819335E+03   -0.58498E+02   -0.58126E+02  8340   0.695E+01
DAV:   5    -0.743965136474E+03   -0.10323E+01   -0.10297E+01  7185   0.791E+00
DAV:   6    -0.744051791895E+03   -0.86655E-01   -0.86592E-01  8595   0.303E+00    0.228E+01
DAV:   7    -0.647061411640E+03    0.96990E+02   -0.11454E+01  7110   0.141E+01    0.232E+01
DAV:   8    -0.647073776798E+03   -0.12365E-01   -0.22563E-01  7140   0.126E+00    0.232E+01
DAV:   9    -0.647789911347E+03   -0.71613E+00   -0.99670E-02  8070   0.910E-01    0.239E+01
DAV:  10    -0.642712469214E+03    0.50774E+01   -0.31293E+01  7815   0.174E+01    0.121E+01
DAV:  11    -0.642713816392E+03   -0.13472E-02   -0.34349E+00  7695   0.600E+00    0.104E+01
DAV:  12    -0.643098288208E+03   -0.38447E+00   -0.96053E-01  6480   0.285E+00    0.498E+00
DAV:  13    -0.643188958048E+03   -0.90670E-01   -0.45499E-01  7995   0.160E+00    0.485E+00
DAV:  14    -0.643176714719E+03    0.12243E-01   -0.21196E-02  7350   0.360E-01    0.482E+00
DAV:  15    -0.643129738537E+03    0.46976E-01   -0.14547E-02  8220   0.334E-01    0.453E+00
DAV:  16    -0.642994432589E+03    0.13531E+00   -0.21626E-01  6990   0.944E-01    0.319E+00
DAV:  17    -0.642983186941E+03    0.11246E-01   -0.70789E-02  7245   0.541E-01    0.266E+00
DAV:  18    -0.642982718371E+03    0.46857E-03   -0.38886E-03  7170   0.170E-01    0.260E+00
DAV:  19    -0.642982858055E+03   -0.13968E-03   -0.68330E-05  3825   0.341E-02    0.260E+00
DAV:  20    -0.642972241751E+03    0.10616E-01   -0.59275E-03  5580   0.157E-01    0.220E+00
DAV:  21    -0.642964166363E+03    0.80754E-02   -0.12706E-02  7620   0.230E-01    0.149E+00
DAV:  22    -0.642963000375E+03    0.11660E-02   -0.11544E-03  6465   0.804E-02    0.132E+00
DAV:  23    -0.642961331830E+03    0.16685E-02   -0.15824E-03  6780   0.811E-02    0.106E+00
DAV:  24    -0.642960605439E+03    0.72639E-03   -0.14518E-03  6360   0.873E-02    0.677E-01
DAV:  25    -0.642960110724E+03    0.49472E-03   -0.12244E-03  6825   0.757E-02    0.443E-01
DAV:  26    -0.642960117615E+03   -0.68908E-05   -0.85302E-05  3615   0.336E-02
   1 F= -.64296012E+03 E0= -.64296012E+03  d E =-.292065-112
```

Transport needs the bands' slopes within a few kT of each edge, which a uniform mesh smooths over where a valley is narrow. So the levels were found on a 4×4×4 mesh. No band bends sharply enough near an edge to need a finer spacing there. The mesh has 36 distinct k-points. 41 valence and 10 conduction bands come within 1.2 eV of the edges, and BoltzTraP2 fitted each by a Fourier series that reaches 93 Å in real space. The density, the levels and the fit took 2698 s on 60 CPUs (AMD EPYC).

These are the levels in eV that VASP returned at those k-points, beginning with the nearest to either edge. V1 is the highest valence level and C1 the lowest conduction level.

| k | V3 | V2 | V1 | C1 | C2 | C3 |
| --- | --- | --- | --- | --- | --- | --- |
| (0, 0, 0.5) | 0.6867 | 0.7319 | 0.7636 | 4.7497 | 4.9710 | 5.1420 |
| (0.5, 0.5, 0.25) | 0.7241 | 0.7502 | 0.8133 | 4.9068 | 4.9315 | 5.2021 |
| (0.5, 0.5, 0.5) | 0.7256 | 0.7589 | 0.8133 | 4.9005 | 4.9383 | 5.2024 |
| (0.5, 0.5, 0) | 0.7260 | 0.7377 | 0.8132 | 4.9141 | 4.9237 | 5.2017 |
| (0, 0.25, 0.25) | 0.6772 | 0.7214 | 0.7674 | 4.7520 | 4.9770 | 5.1696 |
| (0, 0.5, 0) | 0.6681 | 0.7134 | 0.7749 | 4.7527 | 4.9834 | 5.1911 |
| (0, 0.25, 0.5) | 0.6761 | 0.7270 | 0.7563 | 4.7589 | 4.9723 | 5.1663 |
| (0.5, 0.25, 0.25) | 0.7091 | 0.7483 | 0.8034 | 4.9030 | 4.9259 | 5.1714 |
| (0.5, 0.25, 0) | 0.6974 | 0.7480 | 0.8030 | 4.8907 | 4.9435 | 5.1753 |
| (0, 0.5, 0.25) | 0.6620 | 0.7055 | 0.7809 | 4.7606 | 4.9789 | 5.1904 |
| (0.25, 0.5, 0.25) | 0.6893 | 0.7275 | 0.8015 | 4.8240 | 4.9670 | 5.1973 |
| (0.5, 0.25, 0.5) | 0.7125 | 0.7581 | 0.8011 | 4.8933 | 4.9361 | 5.1687 |
| (0.5, 0.25, −0.25) | 0.7068 | 0.7573 | 0.8007 | 4.8854 | 4.9492 | 5.1727 |
| (0, 0, 0.25) | 0.6795 | 0.7211 | 0.7556 | 4.7629 | 4.9626 | 5.1445 |
| (0.25, 0.5, 0) | 0.6907 | 0.7280 | 0.7999 | 4.8104 | 4.9771 | 5.1969 |
| (0.25, 0.5, 0.5) | 0.6902 | 0.7334 | 0.7995 | 4.8214 | 4.9700 | 5.1962 |
| (0, 0.25, 0) | 0.6703 | 0.7038 | 0.7767 | 4.7645 | 4.9678 | 5.1710 |
| (0.25, 0.5, −0.25) | 0.6933 | 0.7333 | 0.7978 | 4.8084 | 4.9793 | 5.1957 |
| (0, 0.5, 0.5) | 0.6560 | 0.6975 | 0.7865 | 4.7693 | 4.9735 | 5.1897 |
| (0.5, 0, 0.5) | 0.6967 | 0.7332 | 0.7936 | 4.8895 | 4.9288 | 5.1313 |
| (0.5, 0, 0.25) | 0.7122 | 0.7289 | 0.7923 | 4.8792 | 4.9451 | 5.1378 |
| (0, 0.25, −0.25) | 0.6706 | 0.6995 | 0.7737 | 4.7723 | 4.9620 | 5.1680 |
| (0.5, 0, 0) | 0.7224 | 0.7249 | 0.7907 | 4.8738 | 4.9565 | 5.1445 |
| (0.25, −0.25, 0) | 0.6981 | 0.7105 | 0.7880 | 4.8312 | 4.9519 | 5.1721 |
| (0.25, −0.25, −0.25) | 0.7051 | 0.7242 | 0.7874 | 4.8135 | 4.9638 | 5.1705 |
| (0.25, 0.25, −0.25) | 0.6845 | 0.7440 | 0.7866 | 4.8153 | 4.9672 | 5.1652 |
| (0, 0, 0) | 0.6530 | 0.6886 | 0.7643 | 4.7771 | 4.9532 | 5.1479 |
| (0.25, 0.25, 0) | 0.6901 | 0.7406 | 0.7853 | 4.8027 | 4.9793 | 5.1723 |
| (0.25, −0.25, 0.5) | 0.6998 | 0.7416 | 0.7840 | 4.8102 | 4.9693 | 5.1702 |
| (0.25, −0.25, 0.25) | 0.6936 | 0.7347 | 0.7836 | 4.8275 | 4.9578 | 5.1717 |
| (0.25, 0.25, 0.25) | 0.6979 | 0.7442 | 0.7801 | 4.8022 | 4.9773 | 5.1686 |
| (0.25, 0.25, 0.5) | 0.6926 | 0.7490 | 0.7798 | 4.8155 | 4.9644 | 5.1616 |
| (0.25, 0, 0.5) | 0.7166 | 0.7339 | 0.7691 | 4.8027 | 4.9649 | 5.1421 |
| (0.25, 0, −0.25) | 0.6940 | 0.7370 | 0.7673 | 4.8214 | 4.9505 | 5.1419 |
| (0.25, 0, 0) | 0.6930 | 0.7406 | 0.7653 | 4.8213 | 4.9571 | 5.1498 |
| (0.25, 0, 0.25) | 0.7086 | 0.7493 | 0.7600 | 4.8033 | 4.9708 | 5.1496 |

BoltzTraP2 returned 0.8134 eV for the valence band's top and 4.7497 eV for the conduction band's bottom. Their difference is a gap of 3.936 eV, against 3.913 eV in the run that relaxed the cell, which had rVV10 and other settings. A semilocal gap is too narrow, and a hybrid functional widens it by mixing in exact exchange. In separate runs in our DFT code, the dielectric-dependent hybrid of r²SCAN made this state's gap 1.866 eV wider than r²SCAN did, so for transport the two sides were moved that much further apart. That matters only for carriers that heat excites across it, and leaves the masses as they are.

A series can swing between its points, so 40 further k-points beside the edges were calculated and kept out of the fit:

| k | V1 calculated | V1 fitted | C1 calculated | C1 fitted |
| --- | --- | --- | --- | --- |
| (0.007, −0.018, 0.489) | 0.7633 | 0.7633 | 4.7499 | 4.7499 |
| (−0.039, −0.013, −0.472) | 0.7635 | 0.7626 | 4.7511 | 4.7507 |
| (−0.024, 0.048, 0.429) | 0.7640 | 0.7621 | 4.7510 | 4.7507 |
| (−0.102, 0.088, −0.443) | 0.7613 | 0.7613 | 4.7619 | 4.7609 |
| (0.007, 0.232, 0.239) | 0.7678 | 0.7667 | 4.7523 | 4.7523 |
| (−0.039, 0.237, 0.278) | 0.7684 | 0.7675 | 4.7541 | 4.7537 |
| (−0.024, 0.298, 0.179) | 0.7714 | 0.7734 | 4.7541 | 4.7537 |
| (−0.102, 0.338, 0.307) | 0.7729 | 0.7762 | 4.7642 | 4.7624 |
| (0.007, 0.232, 0.489) | 0.7540 | 0.7550 | 4.7572 | 4.7572 |
| (−0.039, 0.237, −0.472) | 0.7553 | 0.7578 | 4.7610 | 4.7611 |
| (−0.024, 0.298, 0.429) | 0.7611 | 0.7625 | 4.7579 | 4.7578 |
| (−0.102, 0.338, −0.443) | 0.7739 | 0.7750 | 4.7767 | 4.7758 |
| (0.007, 0.482, −0.011) | 0.7751 | 0.7751 | 4.7529 | 4.7528 |
| (−0.039, 0.487, 0.028) | 0.7758 | 0.7761 | 4.7543 | 4.7538 |
| (−0.024, −0.452, −0.071) | 0.7743 | 0.7756 | 4.7532 | 4.7529 |
| (−0.102, −0.412, 0.057) | 0.7819 | 0.7808 | 4.7632 | 4.7612 |
| (0.007, 0.482, 0.239) | 0.7789 | 0.7798 | 4.7592 | 4.7592 |
| (−0.039, 0.487, 0.278) | 0.7798 | 0.7810 | 4.7615 | 4.7613 |
| (−0.024, −0.452, 0.179) | 0.7820 | 0.7805 | 4.7597 | 4.7595 |
| (−0.102, −0.412, 0.307) | 0.7890 | 0.7853 | 4.7746 | 4.7731 |
| (−0.493, 0.232, −0.011) | 0.8018 | 0.8015 | 4.8901 | 4.8888 |
| (0.461, 0.237, 0.028) | 0.8002 | 0.8018 | 4.8780 | 4.8836 |
| (0.476, 0.298, −0.071) | 0.8049 | 0.8059 | 4.8859 | 4.8897 |
| (0.398, 0.338, 0.057) | 0.8041 | 0.8062 | 4.8628 | 4.8751 |
| (−0.493, 0.232, 0.239) | 0.8026 | 0.8022 | 4.9023 | 4.9016 |
| (0.461, 0.237, 0.278) | 0.8006 | 0.8015 | 4.8898 | 4.8968 |
| (0.476, 0.298, 0.179) | 0.8058 | 0.8066 | 4.8967 | 4.9024 |
| (0.398, 0.338, 0.307) | 0.8034 | 0.8051 | 4.8761 | 4.8852 |
| (−0.493, 0.482, −0.011) | 0.8132 | 0.8131 | 4.9143 | 4.9138 |
| (0.461, 0.487, 0.028) | 0.8128 | 0.8130 | 4.9028 | 4.9101 |
| (0.476, −0.452, −0.071) | 0.8128 | 0.8128 | 4.9092 | 4.9116 |
| (0.398, −0.412, 0.057) | 0.8103 | 0.8098 | 4.8889 | 4.8932 |
| (−0.493, 0.482, 0.239) | 0.8132 | 0.8133 | 4.9061 | 4.9074 |
| (0.461, 0.487, 0.278) | 0.8130 | 0.8131 | 4.9099 | 4.9053 |
| (0.476, −0.452, 0.179) | 0.8128 | 0.8127 | 4.9130 | 4.9070 |
| (0.398, −0.412, 0.307) | 0.8097 | 0.8089 | 4.8878 | 4.8871 |
| (−0.493, 0.482, 0.489) | 0.8132 | 0.8132 | 4.9002 | 4.9003 |
| (0.461, 0.487, −0.472) | 0.8127 | 0.8128 | 4.8948 | 4.8972 |
| (0.476, −0.452, 0.429) | 0.8127 | 0.8125 | 4.8997 | 4.8991 |
| (0.398, −0.412, −0.443) | 0.8089 | 0.8085 | 4.8724 | 4.8796 |

Over all the bands, weighted by how near each level is to its edge, the root mean square miss is 2.0 meV. The series doesn't overshoot the calculated edges.

#### Valleys and band edges

A valley is a minimum of a band's distance from the gap. Minima with a barrier of under 15 meV between them count as one valley, which is placed at a point of symmetry if it holds one, and its depth is that of its lowest point. These lie within 0.3 eV of their edge. Copies are those that symmetry makes, less any that are joined in that way, and more copies or bands hold more carriers at the same energy.

| Carriers | k | Depth (eV) | Copies | Bands |
| --- | --- | --- | --- | --- |
| holes | (0.5, 0.5, 0.5) | 0.000 | 1 | 1 |
| holes | (0.5, 0.5, 0.5) | 0.051 | 1 | 1 |
| holes | (0.5, 0.5, 0) | 0.087 | 1 | 1 |
| holes | (0.5, 0, 0.5) | 0.122 | 1 | 1 |
| electrons | (0, 0, 0.5) | 0.000 | 1 | 1 |
| electrons | (0.5, 0.5, 0) | 0.174 | 1 | 1 |

The highest valence band is 0.06 eV wide among the calculated points, and the lowest conduction band 0.16 eV.

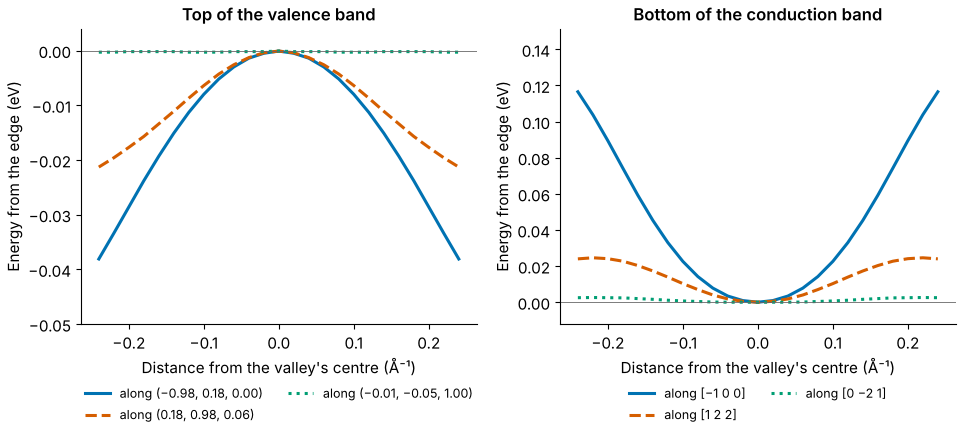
The interpolated bands of ordering F2-1 of Al5Bi2Cl21 (F2) near each edge, in r²SCAN, along the three principal axes of that side's conductivity. Thick lines are the band at the edge, and thin ones any of the next three that come into view. The two panels have their own scales.

The band at the holes' edge, in eV from that edge, through k = (0.5, 0.5, 0.5):

| Distance (Å⁻¹) | Along (−0.98, 0.18, 0.00) | Along (0.18, 0.98, 0.06) | Along (−0.01, −0.05, 1.00) |
| --- | --- | --- | --- |
| −0.24 | −0.0381 | −0.0213 | −0.0003 |
| −0.22 | −0.0334 | −0.0196 | −0.0003 |
| −0.20 | −0.0286 | −0.0177 | −0.0002 |
| −0.18 | −0.0238 | −0.0157 | −0.0002 |
| −0.16 | −0.0193 | −0.0134 | −0.0002 |
| −0.14 | −0.0151 | −0.0111 | −0.0002 |
| −0.12 | −0.0113 | −0.0087 | −0.0003 |
| −0.10 | −0.0080 | −0.0064 | −0.0003 |
| −0.08 | −0.0052 | −0.0043 | −0.0003 |
| −0.06 | −0.0030 | −0.0026 | −0.0002 |
| −0.04 | −0.0014 | −0.0013 | −0.0002 |
| −0.02 | −0.0005 | −0.0004 | −0.0002 |
| 0.00 | −0.0001 | −0.0001 | −0.0001 |
| 0.02 | −0.0005 | −0.0004 | −0.0002 |
| 0.04 | −0.0014 | −0.0013 | −0.0002 |
| 0.06 | −0.0030 | −0.0026 | −0.0002 |
| 0.08 | −0.0052 | −0.0043 | −0.0003 |
| 0.10 | −0.0080 | −0.0064 | −0.0003 |
| 0.12 | −0.0113 | −0.0087 | −0.0003 |
| 0.14 | −0.0151 | −0.0111 | −0.0002 |
| 0.16 | −0.0193 | −0.0134 | −0.0002 |
| 0.18 | −0.0238 | −0.0157 | −0.0002 |
| 0.20 | −0.0286 | −0.0177 | −0.0002 |
| 0.22 | −0.0334 | −0.0196 | −0.0003 |
| 0.24 | −0.0381 | −0.0213 | −0.0003 |

Its rise is its mean move away from the gap at ±0.04 Å⁻¹, and a parabola has m/mₑ = 3.81 eV Å² × k² over that rise. These masses are the fitted series' at this one point, and the next section's average over all the warm carriers. A rise that is smaller than the fit's miss of 2.0 meV gives only a rough one.

| Along | Rise (meV) | Mass (mₑ) |
| --- | --- | --- |
| (−0.98, 0.18, 0.00) | 1.30 | 4.7 |
| (0.18, 0.98, 0.06) | 1.20 | 5.1 |
| (−0.01, −0.05, 1.00) | 0.10 | flat |

The band at the electrons' edge, in eV from that edge, through k = (0, 0, 0.5):

| Distance (Å⁻¹) | Along [−1 0 0] | Along [1 2 2] | Along [0 −2 1] |
| --- | --- | --- | --- |
| −0.24 | 0.1165 | 0.0240 | 0.0025 |
| −0.22 | 0.1038 | 0.0246 | 0.0026 |
| −0.20 | 0.0894 | 0.0241 | 0.0025 |
| −0.18 | 0.0742 | 0.0227 | 0.0024 |
| −0.16 | 0.0592 | 0.0203 | 0.0020 |
| −0.14 | 0.0453 | 0.0173 | 0.0016 |
| −0.12 | 0.0330 | 0.0139 | 0.0011 |
| −0.10 | 0.0226 | 0.0103 | 0.0007 |
| −0.08 | 0.0142 | 0.0070 | 0.0004 |
| −0.06 | 0.0078 | 0.0040 | 0.0001 |
| −0.04 | 0.0034 | 0.0018 | 0.0000 |
| −0.02 | 0.0009 | 0.0005 | 0.0000 |
| 0.00 | 0.0000 | 0.0000 | 0.0000 |
| 0.02 | 0.0009 | 0.0005 | 0.0000 |
| 0.04 | 0.0034 | 0.0018 | 0.0000 |
| 0.06 | 0.0078 | 0.0040 | 0.0001 |
| 0.08 | 0.0142 | 0.0070 | 0.0004 |
| 0.10 | 0.0226 | 0.0103 | 0.0007 |
| 0.12 | 0.0330 | 0.0139 | 0.0011 |
| 0.14 | 0.0453 | 0.0173 | 0.0016 |
| 0.16 | 0.0592 | 0.0203 | 0.0020 |
| 0.18 | 0.0742 | 0.0227 | 0.0024 |
| 0.20 | 0.0894 | 0.0241 | 0.0025 |
| 0.22 | 0.1038 | 0.0246 | 0.0026 |
| 0.24 | 0.1165 | 0.0240 | 0.0025 |

Its rises and masses are found in the same way. A rise that is smaller than the fit's miss gives only a rough mass.

| Along | Rise (meV) | Mass (mₑ) |
| --- | --- | --- |
| [−1 0 0] | 3.40 | 1.8 |
| [1 2 2] | 1.80 | 3.4 |
| [0 −2 1] | 0.00 | flat |

#### Effective masses

The mass that counts for conduction averages over every valley and band that the carriers occupy. With one time τ between collisions, σ = ne²τ/m, so the calculated σ/τ and n give the tensor 1/m without any knowledge of τ.

For holes at 300 K, BoltzTraP2 returned these densities and conductivities, with σ/τ in 10¹⁶ S/(m s):

| Fermi level into the band (eV) | Holes per cm³ | xx | xy | xz | yy | yz | zz |
| --- | --- | --- | --- | --- | --- | --- | --- |
| −0.280 | 1.30×10¹⁶ | 0.0032 | −0.0002 | 0.0000 | 0.0019 | 0.0001 | 0.0003 |
| −0.260 | 2.82×10¹⁶ | 0.0069 | −0.0005 | 0.0001 | 0.0042 | 0.0002 | 0.0006 |
| −0.240 | 6.11×10¹⁶ | 0.0149 | −0.0011 | 0.0001 | 0.0091 | 0.0004 | 0.0014 |
| −0.220 | 1.33×10¹⁷ | 0.0323 | −0.0024 | 0.0003 | 0.0197 | 0.0009 | 0.0030 |
| −0.200 | 2.87×10¹⁷ | 0.0701 | −0.0052 | 0.0006 | 0.0428 | 0.0019 | 0.0066 |
| −0.180 | 6.22×10¹⁷ | 0.1518 | −0.0113 | 0.0012 | 0.0927 | 0.0041 | 0.0142 |
| −0.160 | 1.35×10¹⁸ | 0.3288 | −0.0244 | 0.0026 | 0.2008 | 0.0089 | 0.0308 |
| −0.140 | 2.92×10¹⁸ | 0.7116 | −0.0527 | 0.0057 | 0.4344 | 0.0192 | 0.0667 |
| −0.120 | 6.31×10¹⁸ | 1.5367 | −0.1138 | 0.0125 | 0.9378 | 0.0416 | 0.1443 |
| −0.100 | 1.36×10¹⁹ | 3.3047 | −0.2445 | 0.0271 | 2.0151 | 0.0899 | 0.3118 |
| −0.080 | 2.92×10¹⁹ | 7.0426 | −0.5200 | 0.0591 | 4.2872 | 0.1935 | 0.6712 |
| −0.060 | 6.19×10¹⁹ | 14.7293 | −1.0828 | 0.1296 | 8.9348 | 0.4127 | 1.4339 |

Between those rows, the 1.0×10¹⁷ holes per cm³ of a net doping of 10¹⁷ have this σ/τ, in the same unit:

```
    0.024394    -0.001808     0.000196
   -0.001808     0.014896     0.000658
    0.000196     0.000658     0.002282
```

Dividing by ne²/mₑ = 0.2818, also in that unit, gives 1/m in 1/mₑ:

```
    0.08657    -0.00642     0.00070
   -0.00642     0.05286     0.00234
    0.00070     0.00234     0.00810
```

Its principal masses are 11 along (0.98, −0.18, 0.00), 19 along (0.18, 0.98, 0.06) and over 30 along (−0.01, −0.05, 1.00). The conductivity mass of grains side by side is their harmonic mean, 20.3 mₑ. The Fermi level lies 0.227 eV from the edge, inside the gap, where one parabolic band of free electrons would hold 3.81×10¹⁵ per cm³. The density-of-states mass is therefore (1.00×10¹⁷/3.81×10¹⁵)^(2/3) = 8.83 mₑ.

With four different tenths of the k-points left out of the fit, though never the two at the edges, the conductivity mass is 20.23, 20.51, 20.70 and 20.96. Its largest change, 0.63 mₑ, is taken as the error from the sampling.

For electrons at 300 K, BoltzTraP2 returned these densities and conductivities, with σ/τ in 10¹⁶ S/(m s):

| Fermi level into the band (eV) | Electrons per cm³ | xx | xy | xz | yy | yz | zz |
| --- | --- | --- | --- | --- | --- | --- | --- |
| −0.260 | 1.28×10¹⁶ | 0.0212 | 0.0004 | 0.0001 | 0.0008 | 0.0010 | 0.0017 |
| −0.240 | 2.77×10¹⁶ | 0.0459 | 0.0008 | 0.0003 | 0.0017 | 0.0022 | 0.0038 |
| −0.220 | 6.01×10¹⁶ | 0.0995 | 0.0017 | 0.0007 | 0.0038 | 0.0049 | 0.0081 |
| −0.200 | 1.30×10¹⁷ | 0.2156 | 0.0036 | 0.0015 | 0.0081 | 0.0105 | 0.0176 |
| −0.180 | 2.82×10¹⁷ | 0.4671 | 0.0079 | 0.0031 | 0.0176 | 0.0228 | 0.0382 |
| −0.160 | 6.12×10¹⁷ | 1.0120 | 0.0170 | 0.0068 | 0.0382 | 0.0494 | 0.0827 |
| −0.140 | 1.32×10¹⁸ | 2.1908 | 0.0368 | 0.0147 | 0.0826 | 0.1069 | 0.1788 |
| −0.120 | 2.86×10¹⁸ | 4.7358 | 0.0796 | 0.0318 | 0.1782 | 0.2307 | 0.3857 |
| −0.100 | 6.17×10¹⁸ | 10.2050 | 0.1714 | 0.0682 | 0.3825 | 0.4948 | 0.8275 |
| −0.080 | 1.32×10¹⁹ | 21.8426 | 0.3665 | 0.1448 | 0.8124 | 1.0489 | 1.7542 |
| −0.060 | 2.79×10¹⁹ | 46.0989 | 0.7717 | 0.3004 | 1.6866 | 2.1694 | 3.6279 |
| −0.040 | 5.75×10¹⁹ | 94.5894 | 1.5759 | 0.5956 | 3.3474 | 4.2717 | 7.1434 |

Between those rows, the 1.0×10¹⁷ electrons per cm³ of a net doping of 10¹⁷ have this σ/τ, in the same unit:

```
    0.165453     0.002782     0.001113
    0.002782     0.006244     0.008089
    0.001113     0.008089     0.013527
```

Dividing by ne²/mₑ = 0.2818, also in that unit, gives 1/m in 1/mₑ:

```
    0.58714     0.00987     0.00395
    0.00987     0.02216     0.02870
    0.00395     0.02870     0.04800
```

Its principal masses are 1.7 along [1 0 0], 15 along [1 2 2] and over 30 along [0 2 −1]. The conductivity mass of grains side by side is their harmonic mean, 4.56 mₑ. The Fermi level lies 0.207 eV from the edge, inside the gap, where one parabolic band of free electrons would hold 8.41×10¹⁵ per cm³. The density-of-states mass is therefore (1.00×10¹⁷/8.41×10¹⁵)^(2/3) = 5.21 mₑ.

With four different tenths of the k-points left out of the fit, though never the two at the edges, the conductivity mass is 4.491, 4.522, 4.603 and 4.587. Its largest change, 0.073 mₑ, is taken as the error from the sampling. BoltzTraP2's four fits and sums, for both carriers, took 20 s on 4 CPUs (AMD EPYC).

Hotter carriers reach further from the edge, where a band is no longer a parabola and other valleys begin:

| Carriers | T (K) | Lightest | Middle | Heaviest | Conductivity mass | Density-of-states mass |
| --- | --- | --- | --- | --- | --- | --- |
| holes | 300 | 11.4 | 19.3 | over 30 | 20.3 | 8.83 |
| holes | 600 | 18.5 | over 30 | over 30 | over 30 | 7.25 |
| holes | 900 | 25.1 | over 30 | over 30 | over 30 | 6.23 |
| electrons | 300 | 1.70 | 15.1 | over 30 | 4.56 | 5.21 |
| electrons | 600 | 2.30 | over 30 | over 30 | 6.37 | 3.91 |
| electrons | 900 | 3.27 | over 30 | over 30 | 9.08 | 3.33 |

#### The undoped crystal

A band holds carriers as N = 2(m kT/2πħ²)^(3/2) levels at its edge would, with m the density-of-states mass above. Heat then excites nᵢ = √(N_c N_v) exp(−E_g/2kT) of each kind. The gap is 3.936 + 1.866 = 5.802 eV, with the correction from the dielectric-dependent hybrid of r²SCAN, and is kept at its value for atoms at rest.

| T (K) | N_c (per cm³) | N_v (per cm³) | E_g/2kT | nᵢ (per cm³) | Fermi level above the valence top (eV) |
| --- | --- | --- | --- | --- | --- |
| 300 | 2.98×10²⁰ | 6.58×10²⁰ | 112.22 | 8.12×10⁻²⁹ | 2.911 |
| 600 | 5.49×10²⁰ | 1.38×10²¹ | 56.11 | 3.73×10⁻⁴ | 2.925 |
| 900 | 7.93×10²⁰ | 2.03×10²¹ | 37.41 | 72000 | 2.938 |

### Ordering F2-22

#### The bands

The cell, in Å, is the one relaxed in r²SCAN+rVV10, with 56 atoms. Tensors below are in its Cartesian frame, directions in square brackets are the nearest short multiples of its vectors, within 8°, and k-points are fractions of its reciprocal vectors.

```
   10.9703    -0.0073     0.0013
   -1.6321    10.8964     0.0074
   -1.7296    -3.5679    11.5837
```

The density was found in r²SCAN without spin–orbit coupling, in VASP, with plane waves to 500 eV on a 3×3×3 mesh. rVV10, which serves the forces, is left out. The last run stopped on the change in energy, with the density's residual still at 0.028.

VASP printed these iterations, with the energy, its change and the residuals:

```
       N       E                     dE             d eps       ncg     rms          rms(c)
DAV:   1    -0.642882105198E+03   -0.64288E+03   -0.10160E+01  7320   0.966E+00    0.610E+00
DAV:   2    -0.642863765574E+03    0.18340E-01   -0.52564E-01 11535   0.286E+00    0.437E+00
DAV:   3    -0.642859461750E+03    0.43038E-02   -0.16446E-01  9915   0.961E-01    0.564E-01
DAV:   4    -0.642857440204E+03    0.20215E-02   -0.26938E-02 10110   0.393E-01    0.696E-01
DAV:   5    -0.642857467058E+03   -0.26854E-04   -0.31051E-03 10305   0.128E-01    0.775E-01
DAV:   6    -0.642857482402E+03   -0.15344E-04   -0.11888E-04  6135   0.441E-02    0.806E-01
DAV:   7    -0.642857495310E+03   -0.12907E-04   -0.56570E-04  8310   0.631E-02    0.388E-01
DAV:   8    -0.642856942964E+03    0.55235E-03   -0.61545E-04  7530   0.698E-02    0.445E-01
DAV:   9    -0.642856951273E+03   -0.83085E-05   -0.19091E-04  5265   0.468E-02    0.275E-01
DAV:  10    -0.642856944440E+03    0.68332E-05   -0.58636E-05  4830   0.570E-02
   1 F= -.64285694E+03 E0= -.64285694E+03  d E =-.100706E-82
```

Transport needs the bands' slopes within a few kT of each edge, which a uniform mesh smooths over where a valley is narrow. So the levels were found on a 4×4×4 mesh, and its spacing was then halved, up to three times, wherever a band bends sharply near an edge. That gave 96 distinct k-points, 36 of them on the uniform mesh. 35 valence and 11 conduction bands come within 1.2 eV of the edges, and BoltzTraP2 fitted each by a Fourier series that reaches 86 Å in real space. The density, the levels and the fit took 3652 s on 60 CPUs (Intel Xeon).

These are the levels in eV that VASP returned at those k-points, beginning with the nearest to either edge. V1 is the highest valence level and C1 the lowest conduction level.

| k | V3 | V2 | V1 | C1 | C2 | C3 |
| --- | --- | --- | --- | --- | --- | --- |
| (0.5, 0, 0) | 0.7749 | 0.8437 | 0.9402 | 5.1495 | 5.1642 | 5.2042 |
| (0, 0.5, 0) | 0.7605 | 0.7791 | 0.8060 | 4.9969 | 5.1260 | 5.1415 |
| (0.5, 0, 0.125) | 0.7747 | 0.8440 | 0.9369 | 5.1454 | 5.1641 | 5.2061 |
| (0.5, 0.125, −0.125) | 0.7798 | 0.8452 | 0.9354 | 5.1421 | 5.1665 | 5.2096 |
| (0.5, 0.125, −0.25) | 0.7763 | 0.8438 | 0.9327 | 5.1362 | 5.1715 | 5.2064 |
| (0.5, 0.125, 0) | 0.7826 | 0.8470 | 0.9322 | 5.1389 | 5.1658 | 5.2138 |
| (0.5, 0, 0.25) | 0.7734 | 0.8461 | 0.9280 | 5.1370 | 5.1631 | 5.2098 |
| (0, 0.5, 0.25) | 0.7539 | 0.7659 | 0.8045 | 5.0108 | 5.0985 | 5.1595 |
| (0.5, 0.125, −0.375) | 0.7733 | 0.8442 | 0.9250 | 5.1275 | 5.1744 | 5.2068 |
| (0, 0.25, 0.25) | 0.7416 | 0.7752 | 0.7903 | 5.0130 | 5.1232 | 5.1275 |
| (0.5, 0.125, 0.125) | 0.7825 | 0.8502 | 0.9236 | 5.1300 | 5.1678 | 5.2170 |
| (0.5, 0.25, −0.25) | 0.7928 | 0.8491 | 0.9223 | 5.1303 | 5.1677 | 5.2220 |
| (0.5, 0.25, −0.375) | 0.7887 | 0.8458 | 0.9211 | 5.1245 | 5.1744 | 5.2174 |
| (0, 0.25, 0.5) | 0.7286 | 0.7532 | 0.8025 | 5.0168 | 5.1065 | 5.1432 |
| (0.5, 0.25, −0.125) | 0.7959 | 0.8524 | 0.9189 | 5.1265 | 5.1701 | 5.2250 |
| (0.5, 0, 0.375) | 0.7712 | 0.8509 | 0.9169 | 5.1300 | 5.1616 | 5.2127 |
| (0.375, 0, 0.125) | 0.7629 | 0.8324 | 0.9160 | 5.1289 | 5.1578 | 5.1929 |
| (0.5, 0.25, 0.5) | 0.7850 | 0.8444 | 0.9159 | 5.1155 | 5.1838 | 5.2137 |
| (0.5, 0.125, 0.5) | 0.7717 | 0.8489 | 0.9149 | 5.1210 | 5.1734 | 5.2107 |
| (0.375, 0.125, 0) | 0.7656 | 0.8345 | 0.9140 | 5.1243 | 5.1549 | 5.2006 |
| (0.375, 0, 0.25) | 0.7606 | 0.8328 | 0.9131 | 5.1206 | 5.1575 | 5.1964 |
| (0.5, 0.125, 0.25) | 0.7784 | 0.8549 | 0.9129 | 5.1224 | 5.1696 | 5.2176 |
| (0.375, 0, 0) | 0.7664 | 0.8320 | 0.9127 | 5.1355 | 5.1544 | 5.1916 |
| (0.375, 0.125, −0.125) | 0.7652 | 0.8323 | 0.9116 | 5.1325 | 5.1492 | 5.1977 |
| (0.5, 0.25, 0) | 0.7956 | 0.8559 | 0.9112 | 5.1176 | 5.1771 | 5.2257 |
| (0.5, 0, 0.5) | 0.7700 | 0.8541 | 0.9111 | 5.1273 | 5.1609 | 5.2137 |
| (0.375, 0.125, 0.125) | 0.7686 | 0.8360 | 0.9105 | 5.1125 | 5.1617 | 5.2026 |
| (0.375, −0.125, 0.25) | 0.7697 | 0.8346 | 0.9101 | 5.1192 | 5.1685 | 5.1930 |
| (0.5, 0.125, 0.375) | 0.7737 | 0.8552 | 0.9085 | 5.1190 | 5.1714 | 5.2151 |
| (0.375, −0.125, 0.375) | 0.7636 | 0.8342 | 0.9080 | 5.1124 | 5.1698 | 5.1932 |
| (0.5, 0.25, 0.375) | 0.7826 | 0.8481 | 0.9079 | 5.1088 | 5.1888 | 5.2142 |
| (0.375, −0.125, 0.125) | 0.7752 | 0.8351 | 0.9069 | 5.1266 | 5.1602 | 5.1975 |
| (0.5, 0.375, 0.5) | 0.8065 | 0.8501 | 0.9054 | 5.1162 | 5.1740 | 5.2310 |
| (0.375, 0.25, −0.125) | 0.7788 | 0.8390 | 0.9049 | 5.1115 | 5.1579 | 5.2119 |
| (0.5, 0.375, −0.375) | 0.8084 | 0.8550 | 0.9046 | 5.1214 | 5.1677 | 5.2341 |
| (0.375, 0, 0.375) | 0.7618 | 0.8341 | 0.9045 | 5.1145 | 5.1553 | 5.1993 |
| (0, 0.5, 0.5) | 0.7283 | 0.7662 | 0.8000 | 5.0326 | 5.0730 | 5.1682 |
| (0.375, 0.25, −0.25) | 0.7755 | 0.8343 | 0.9043 | 5.1201 | 5.1495 | 5.2103 |
| (0.375, 0, −0.125) | 0.7684 | 0.8341 | 0.9039 | 5.1350 | 5.1503 | 5.1937 |
| (0.375, 0.125, −0.25) | 0.7674 | 0.8320 | 0.9038 | 5.1250 | 5.1556 | 5.1952 |
| (0.5, 0.375, 0.375) | 0.8051 | 0.8458 | 0.9032 | 5.1073 | 5.1857 | 5.2269 |
| (0.5, 0.25, 0.125) | 0.7906 | 0.8592 | 0.9026 | 5.1100 | 5.1834 | 5.2237 |
| (0, 0.25, 0) | 0.7350 | 0.7703 | 0.7864 | 5.0344 | 5.0907 | 5.1401 |
| (0.375, 0.125, 0.25) | 0.7720 | 0.8383 | 0.9012 | 5.1039 | 5.1655 | 5.2029 |
| (0.5, 0.25, 0.25) | 0.7841 | 0.8561 | 0.9011 | 5.1068 | 5.1877 | 5.2191 |
| (0.375, −0.125, 0.5) | 0.7607 | 0.8342 | 0.9011 | 5.1088 | 5.1647 | 5.1977 |
| (0.5, 0.375, −0.25) | 0.8096 | 0.8588 | 0.9008 | 5.1172 | 5.1722 | 5.2350 |
| (0.375, 0.25, 0) | 0.7838 | 0.8421 | 0.9004 | 5.0997 | 5.1696 | 5.2113 |
| (0.375, 0.25, −0.375) | 0.7753 | 0.8311 | 0.8988 | 5.1138 | 5.1562 | 5.2072 |
| (0.375, −0.125, 0) | 0.7763 | 0.8381 | 0.8987 | 5.1304 | 5.1512 | 5.2022 |
| (0.375, −0.25, 0.375) | 0.7826 | 0.8408 | 0.8973 | 5.1074 | 5.1699 | 5.2064 |
| (0.375, −0.25, 0.5) | 0.7770 | 0.8398 | 0.8967 | 5.0998 | 5.1797 | 5.2007 |
| (0.5, 0.375, −0.125) | 0.8086 | 0.8605 | 0.8952 | 5.1084 | 5.1828 | 5.2332 |
| (0, 0.25, −0.25) | 0.7139 | 0.7556 | 0.7953 | 5.0426 | 5.0787 | 5.1469 |
| (0.375, −0.25, 0.25) | 0.7875 | 0.8414 | 0.8943 | 5.1156 | 5.1598 | 5.2116 |
| (0, 0, 0.5) | 0.7226 | 0.7469 | 0.7940 | 5.0429 | 5.0887 | 5.1269 |
| (0.5, 0.5, 0.5) | 0.8161 | 0.8600 | 0.8936 | 5.1181 | 5.1676 | 5.2391 |
| (0.375, 0, 0.5) | 0.7661 | 0.8392 | 0.8929 | 5.1134 | 5.1528 | 5.2004 |
| (0.375, 0.125, −0.375) | 0.7701 | 0.8376 | 0.8927 | 5.1133 | 5.1632 | 5.1947 |
| (0.375, −0.25, −0.375) | 0.7750 | 0.8380 | 0.8926 | 5.0959 | 5.1824 | 5.2000 |
| (0.375, 0, −0.25) | 0.7681 | 0.8405 | 0.8923 | 5.1266 | 5.1499 | 5.1970 |
| (0.5, 0.5, 0.25) | 0.8157 | 0.8536 | 0.8921 | 5.1048 | 5.1851 | 5.2348 |
| (0.375, 0.375, −0.375) | 0.7925 | 0.8375 | 0.8918 | 5.1101 | 5.1509 | 5.2228 |
| (0.5, 0.375, 0) | 0.8044 | 0.8585 | 0.8912 | 5.1012 | 5.1930 | 5.2288 |
| (0.25, 0.5, 0) | 0.7867 | 0.8223 | 0.8352 | 5.0458 | 5.1667 | 5.1825 |
| (0.375, 0.25, 0.125) | 0.7872 | 0.8453 | 0.8908 | 5.0913 | 5.1782 | 5.2088 |
| (0.375, 0.375, −0.25) | 0.7957 | 0.8444 | 0.8904 | 5.1016 | 5.1602 | 5.2230 |
| (0.5, 0.5, 0) | 0.8111 | 0.8453 | 0.8898 | 5.0952 | 5.2024 | 5.2265 |
| (0.375, 0.25, 0.5) | 0.7780 | 0.8351 | 0.8894 | 5.1017 | 5.1689 | 5.2041 |
| (0.375, 0.375, 0.5) | 0.7907 | 0.8317 | 0.8893 | 5.1062 | 5.1559 | 5.2206 |
| (0.375, 0.125, 0.375) | 0.7733 | 0.8439 | 0.8891 | 5.1009 | 5.1670 | 5.2009 |
| (0.375, −0.125, −0.125) | 0.7723 | 0.8443 | 0.8881 | 5.1253 | 5.1494 | 5.2051 |
| (0.375, −0.25, 0.125) | 0.7874 | 0.8437 | 0.8879 | 5.1181 | 5.1553 | 5.2143 |
| (0, 0, 0.25) | 0.6961 | 0.7533 | 0.7923 | 5.0492 | 5.0891 | 5.1240 |
| (0.375, 0, −0.375) | 0.7679 | 0.8445 | 0.8859 | 5.1179 | 5.1509 | 5.1995 |
| (0.375, 0.375, −0.125) | 0.7996 | 0.8495 | 0.8848 | 5.0906 | 5.1740 | 5.2201 |
| (0.375, 0.125, 0.5) | 0.7723 | 0.8454 | 0.8842 | 5.1043 | 5.1666 | 5.1973 |
| (0.25, 0.5, −0.25) | 0.7815 | 0.8227 | 0.8419 | 5.0534 | 5.1466 | 5.1970 |
| (0.25, 0.25, 0.25) | 0.7708 | 0.8079 | 0.8450 | 5.0538 | 5.1604 | 5.1723 |
| (0.375, 0.375, 0.375) | 0.7905 | 0.8318 | 0.8831 | 5.0952 | 5.1693 | 5.2173 |
| (0.375, −0.25, 0) | 0.7808 | 0.8474 | 0.8804 | 5.1117 | 5.1598 | 5.2143 |
| (0, 0, 0) | 0.7017 | 0.7549 | 0.7883 | 5.0566 | 5.0890 | 5.1206 |
| (0.375, 0.375, 0) | 0.8018 | 0.8528 | 0.8755 | 5.0832 | 5.1857 | 5.2149 |
| (0.25, 0.5, 0.25) | 0.7733 | 0.8007 | 0.8386 | 5.0626 | 5.1376 | 5.1973 |
| (0.25, −0.25, 0.5) | 0.7563 | 0.8164 | 0.8469 | 5.0650 | 5.1547 | 5.1748 |
| (0.25, −0.25, −0.25) | 0.7728 | 0.8128 | 0.8411 | 5.0652 | 5.1530 | 5.1737 |
| (0.25, 0.25, 0.5) | 0.7644 | 0.8093 | 0.8339 | 5.0663 | 5.1417 | 5.1791 |
| (0.25, 0.25, 0) | 0.7566 | 0.8129 | 0.8533 | 5.0684 | 5.1405 | 5.1805 |
| (0.25, 0.5, 0.5) | 0.7719 | 0.8090 | 0.8411 | 5.0756 | 5.1200 | 5.2038 |
| (0.25, 0, 0.25) | 0.7430 | 0.7992 | 0.8589 | 5.0901 | 5.1314 | 5.1661 |
| (0.25, 0, 0.5) | 0.7588 | 0.7983 | 0.8495 | 5.0827 | 5.1288 | 5.1690 |
| (0.25, −0.25, 0.25) | 0.7636 | 0.8036 | 0.8432 | 5.0838 | 5.1305 | 5.1850 |
| (0.25, −0.25, 0) | 0.7572 | 0.8123 | 0.8308 | 5.0847 | 5.1279 | 5.1839 |
| (0.25, 0.25, −0.25) | 0.7527 | 0.8007 | 0.8488 | 5.0910 | 5.1156 | 5.1836 |
| (0.25, 0, 0) | 0.7462 | 0.7930 | 0.8486 | 5.1026 | 5.1288 | 5.1616 |
| (0.25, 0, −0.25) | 0.7515 | 0.8131 | 0.8269 | 5.0936 | 5.1268 | 5.1654 |

BoltzTraP2 returned 0.9400 eV for the valence band's top and 4.9969 eV for the conduction band's bottom. Their difference is a gap of 4.057 eV, against 4.048 eV in the run that relaxed the cell, which had rVV10 and other settings. A semilocal gap is too narrow, and a hybrid functional widens it by mixing in exact exchange. In separate runs in our DFT code, the dielectric-dependent hybrid of r²SCAN made this state's gap 1.908 eV wider than r²SCAN did, so for transport the two sides were moved that much further apart. That matters only for carriers that heat excites across it, and leaves the masses as they are.

A series can swing between its points, so 40 further k-points beside the edges were calculated and kept out of the fit:

| k | V1 calculated | V1 fitted | C1 calculated | C1 fitted |
| --- | --- | --- | --- | --- |
| (0.018, 0.243, 0.261) | 0.7918 | 0.7912 | 5.0135 | 5.0135 |
| (0.013, 0.289, 0.222) | 0.7944 | 0.7923 | 5.0079 | 5.0079 |
| (−0.048, 0.274, 0.321) | 0.7981 | 0.7964 | 5.0116 | 5.0111 |
| (−0.088, 0.352, 0.193) | 0.8026 | 0.8006 | 5.0106 | 5.0107 |
| (0.018, 0.243, −0.489) | 0.8024 | 0.8019 | 5.0180 | 5.0185 |
| (0.013, 0.289, 0.472) | 0.8038 | 0.8023 | 5.0148 | 5.0143 |
| (−0.048, 0.274, −0.429) | 0.8043 | 0.8043 | 5.0248 | 5.0263 |
| (−0.088, 0.352, 0.443) | 0.8087 | 0.8072 | 5.0206 | 5.0212 |
| (0.018, 0.493, 0.011) | 0.8063 | 0.8061 | 4.9972 | 4.9972 |
| (0.013, −0.461, −0.028) | 0.8053 | 0.8049 | 4.9976 | 4.9979 |
| (−0.048, −0.476, 0.071) | 0.8067 | 0.8065 | 5.0010 | 5.0014 |
| (−0.088, −0.398, −0.057) | 0.8091 | 0.8068 | 5.0064 | 5.0068 |
| (0.018, 0.493, 0.261) | 0.8051 | 0.8045 | 5.0116 | 5.0116 |
| (0.013, −0.461, 0.222) | 0.8028 | 0.8039 | 5.0144 | 5.0144 |
| (−0.048, −0.476, 0.321) | 0.8020 | 0.8046 | 5.0230 | 5.0234 |
| (−0.088, −0.398, 0.193) | 0.8014 | 0.8075 | 5.0260 | 5.0274 |
| (0.018, 0.493, −0.489) | 0.8001 | 0.8002 | 5.0329 | 5.0328 |
| (0.013, −0.461, 0.472) | 0.8002 | 0.8003 | 5.0326 | 5.0323 |
| (−0.048, −0.476, −0.429) | 0.8025 | 0.8020 | 5.0298 | 5.0302 |
| (−0.088, −0.398, 0.443) | 0.8021 | 0.8040 | 5.0396 | 5.0382 |
| (−0.482, −0.007, 0.011) | 0.9396 | 0.9396 | 5.1492 | 5.1492 |
| (−0.487, 0.039, −0.028) | 0.9392 | 0.9392 | 5.1483 | 5.1484 |
| (0.452, 0.024, 0.071) | 0.9360 | 0.9361 | 5.1437 | 5.1437 |
| (0.412, 0.102, −0.057) | 0.9259 | 0.9260 | 5.1384 | 5.1385 |
| (−0.482, −0.007, 0.261) | 0.9257 | 0.9257 | 5.1370 | 5.1369 |
| (−0.487, 0.039, 0.222) | 0.9251 | 0.9250 | 5.1364 | 5.1362 |
| (0.452, 0.024, 0.321) | 0.9199 | 0.9199 | 5.1275 | 5.1276 |
| (0.412, 0.102, 0.193) | 0.9172 | 0.9175 | 5.1184 | 5.1183 |
| (−0.482, −0.007, −0.489) | 0.9108 | 0.9107 | 5.1269 | 5.1269 |
| (−0.487, 0.039, 0.472) | 0.9109 | 0.9109 | 5.1263 | 5.1263 |
| (0.452, 0.024, −0.429) | 0.9083 | 0.9083 | 5.1262 | 5.1263 |
| (0.412, 0.102, 0.443) | 0.8971 | 0.8968 | 5.1116 | 5.1117 |
| (−0.482, 0.243, −0.489) | 0.9168 | 0.9167 | 5.1158 | 5.1158 |
| (−0.487, 0.289, 0.472) | 0.9126 | 0.9128 | 5.1128 | 5.1128 |
| (0.452, 0.274, −0.429) | 0.9144 | 0.9148 | 5.1195 | 5.1196 |
| (0.412, 0.352, 0.443) | 0.8973 | 0.8977 | 5.1064 | 5.1067 |
| (−0.482, 0.243, −0.239) | 0.9219 | 0.9218 | 5.1304 | 5.1304 |
| (−0.487, 0.289, −0.278) | 0.9158 | 0.9155 | 5.1267 | 5.1268 |
| (0.452, 0.274, −0.179) | 0.9167 | 0.9168 | 5.1233 | 5.1233 |
| (0.412, 0.352, −0.307) | 0.9023 | 0.9023 | 5.1155 | 5.1155 |

Over all the bands, weighted by how near each level is to its edge, the root mean square miss is 1.1 meV. The series doesn't overshoot the calculated edges.

#### Valleys and band edges

A valley is a minimum of a band's distance from the gap. Minima with a barrier of under 15 meV between them count as one valley, which is placed at a point of symmetry if it holds one, and its depth is that of its lowest point. These lie within 0.3 eV of their edge. Copies are those that symmetry makes, less any that are joined in that way, and more copies or bands hold more carriers at the same energy.

| Carriers | k | Depth (eV) | Copies | Bands |
| --- | --- | --- | --- | --- |
| holes | (0.5, 0, 0) | 0.000 | 1 | 1 |
| holes | (0.5, 0.5, 0.5) | 0.079 | 1 | 1 |
| holes | (0.5, 0.5, 0.5) | 0.124 | 1 | 1 |
| holes | (0.5, 0.5, 0) | 0.172 | 1 | 1 |
| electrons | (0, 0.5, 0) | 0.000 | 1 | 1 |
| electrons | (0, 0.5, 0.5) | 0.076 | 1 | 1 |
| electrons | (0, 0, 0) | 0.124 | 1 | 1 |

The highest valence band is 0.15 eV wide among the calculated points, and the lowest conduction band 0.15 eV.

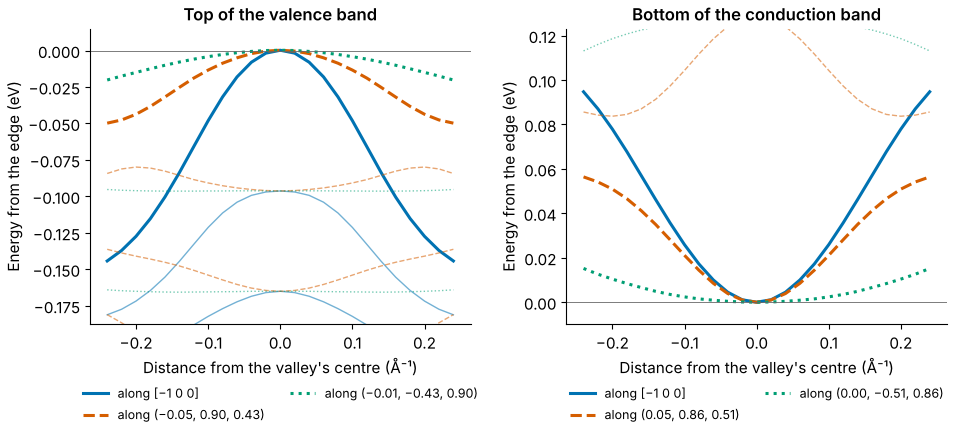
The interpolated bands of ordering F2-22 of Al5Bi2Cl21 (F2) near each edge, in r²SCAN, along the three principal axes of that side's conductivity. Thick lines are the band at the edge, and thin ones any of the next three that come into view. The two panels have their own scales.

The band at the holes' edge, in eV from that edge, through k = (0.5, 0, 0):

| Distance (Å⁻¹) | Along [−1 0 0] | Along (−0.05, 0.90, 0.43) | Along (−0.01, −0.43, 0.90) |
| --- | --- | --- | --- |
| −0.24 | −0.1443 | −0.0498 | −0.0202 |
| −0.22 | −0.1371 | −0.0476 | −0.0175 |
| −0.20 | −0.1274 | −0.0437 | −0.0150 |
| −0.18 | −0.1152 | −0.0383 | −0.0125 |
| −0.16 | −0.1005 | −0.0319 | −0.0101 |
| −0.14 | −0.0838 | −0.0253 | −0.0079 |
| −0.12 | −0.0659 | −0.0189 | −0.0059 |
| −0.10 | −0.0481 | −0.0134 | −0.0042 |
| −0.08 | −0.0318 | −0.0087 | −0.0027 |
| −0.06 | −0.0181 | −0.0050 | −0.0015 |
| −0.04 | −0.0080 | −0.0021 | −0.0006 |
| −0.02 | −0.0018 | −0.0004 | 0.0000 |
| 0.00 | 0.0002 | 0.0002 | 0.0002 |
| 0.02 | −0.0018 | −0.0004 | 0.0000 |
| 0.04 | −0.0080 | −0.0021 | −0.0006 |
| 0.06 | −0.0181 | −0.0050 | −0.0015 |
| 0.08 | −0.0318 | −0.0087 | −0.0027 |
| 0.10 | −0.0481 | −0.0134 | −0.0042 |
| 0.12 | −0.0659 | −0.0189 | −0.0059 |
| 0.14 | −0.0838 | −0.0253 | −0.0079 |
| 0.16 | −0.1005 | −0.0319 | −0.0101 |
| 0.18 | −0.1152 | −0.0383 | −0.0125 |
| 0.20 | −0.1274 | −0.0437 | −0.0150 |
| 0.22 | −0.1371 | −0.0476 | −0.0175 |
| 0.24 | −0.1443 | −0.0498 | −0.0202 |

Its rise is its mean move away from the gap at ±0.04 Å⁻¹, and a parabola has m/mₑ = 3.81 eV Å² × k² over that rise. These masses are the fitted series' at this one point, and the next section's average over all the warm carriers. A rise that is smaller than the fit's miss of 1.1 meV gives only a rough one.

| Along | Rise (meV) | Mass (mₑ) |
| --- | --- | --- |
| [−1 0 0] | 8.20 | 0.74 |
| (−0.05, 0.90, 0.43) | 2.30 | 2.7 |
| (−0.01, −0.43, 0.90) | 0.80 | 7.6 |

The band at the electrons' edge, in eV from that edge, through k = (0, 0.5, 0):

| Distance (Å⁻¹) | Along [−1 0 0] | Along (0.05, 0.86, 0.51) | Along (0.00, −0.51, 0.86) |
| --- | --- | --- | --- |
| −0.24 | 0.0947 | 0.0564 | 0.0152 |
| −0.22 | 0.0870 | 0.0541 | 0.0126 |
| −0.20 | 0.0779 | 0.0509 | 0.0104 |
| −0.18 | 0.0678 | 0.0466 | 0.0084 |
| −0.16 | 0.0570 | 0.0412 | 0.0066 |
| −0.14 | 0.0462 | 0.0350 | 0.0049 |
| −0.12 | 0.0357 | 0.0281 | 0.0035 |
| −0.10 | 0.0259 | 0.0211 | 0.0024 |
| −0.08 | 0.0172 | 0.0144 | 0.0015 |
| −0.06 | 0.0100 | 0.0085 | 0.0009 |
| −0.04 | 0.0045 | 0.0039 | 0.0004 |
| −0.02 | 0.0011 | 0.0010 | 0.0001 |
| 0.00 | 0.0000 | 0.0000 | 0.0000 |
| 0.02 | 0.0011 | 0.0010 | 0.0001 |
| 0.04 | 0.0045 | 0.0039 | 0.0004 |
| 0.06 | 0.0100 | 0.0085 | 0.0009 |
| 0.08 | 0.0172 | 0.0144 | 0.0015 |
| 0.10 | 0.0259 | 0.0211 | 0.0024 |
| 0.12 | 0.0357 | 0.0281 | 0.0035 |
| 0.14 | 0.0462 | 0.0350 | 0.0049 |
| 0.16 | 0.0570 | 0.0412 | 0.0066 |
| 0.18 | 0.0678 | 0.0466 | 0.0084 |
| 0.20 | 0.0779 | 0.0509 | 0.0104 |
| 0.22 | 0.0870 | 0.0541 | 0.0126 |
| 0.24 | 0.0947 | 0.0564 | 0.0152 |

Its rises and masses are found in the same way. A rise that is smaller than the fit's miss gives only a rough mass.

| Along | Rise (meV) | Mass (mₑ) |
| --- | --- | --- |
| [−1 0 0] | 4.50 | 1.4 |
| (0.05, 0.86, 0.51) | 3.90 | 1.6 |
| (0.00, −0.51, 0.86) | 0.40 | 15 |

#### Effective masses

The mass that counts for conduction averages over every valley and band that the carriers occupy. With one time τ between collisions, σ = ne²τ/m, so the calculated σ/τ and n give the tensor 1/m without any knowledge of τ.

For holes at 300 K, BoltzTraP2 returned these densities and conductivities, with σ/τ in 10¹⁶ S/(m s):

| Fermi level into the band (eV) | Holes per cm³ | xx | xy | xz | yy | yz | zz |
| --- | --- | --- | --- | --- | --- | --- | --- |
| −0.250 | 1.01×10¹⁶ | 0.0240 | 0.0007 | 0.0007 | 0.0027 | 0.0009 | 0.0012 |
| −0.230 | 2.19×10¹⁶ | 0.0520 | 0.0016 | 0.0015 | 0.0059 | 0.0020 | 0.0027 |
| −0.210 | 4.74×10¹⁶ | 0.1126 | 0.0035 | 0.0033 | 0.0128 | 0.0044 | 0.0058 |
| −0.190 | 1.03×10¹⁷ | 0.2441 | 0.0076 | 0.0071 | 0.0276 | 0.0095 | 0.0125 |
| −0.170 | 2.22×10¹⁷ | 0.5290 | 0.0165 | 0.0153 | 0.0599 | 0.0207 | 0.0271 |
| −0.150 | 4.82×10¹⁷ | 1.1459 | 0.0358 | 0.0332 | 0.1297 | 0.0448 | 0.0587 |
| −0.130 | 1.04×10¹⁸ | 2.4804 | 0.0775 | 0.0717 | 0.2805 | 0.0969 | 0.1269 |
| −0.110 | 2.26×10¹⁸ | 5.3600 | 0.1670 | 0.1546 | 0.6051 | 0.2090 | 0.2737 |
| −0.090 | 4.87×10¹⁸ | 11.5419 | 0.3580 | 0.3314 | 1.2985 | 0.4483 | 0.5872 |
| −0.070 | 1.04×10¹⁹ | 24.6684 | 0.7577 | 0.7011 | 2.7546 | 0.9505 | 1.2449 |
| −0.050 | 2.22×10¹⁹ | 51.9187 | 1.5624 | 1.4447 | 5.7076 | 1.9672 | 2.5763 |
| −0.030 | 4.60×10¹⁹ | 106.0450 | 3.0628 | 2.8281 | 11.2947 | 3.8855 | 5.0896 |
| −0.010 | 9.17×10¹⁹ | 205.3840 | 5.4920 | 5.0607 | 20.6009 | 7.0715 | 9.2763 |

Between those rows, the 1.0×10¹⁷ holes per cm³ of a net doping of 10¹⁷ have this σ/τ, in the same unit:

```
    0.237788     0.007438     0.006887
    0.007438     0.026923     0.009300
    0.006887     0.009300     0.012182
```

Dividing by ne²/mₑ = 0.2818, also in that unit, gives 1/m in 1/mₑ:

```
    0.84384     0.02639     0.02444
    0.02639     0.09554     0.03300
    0.02444     0.03300     0.04323
```

Its principal masses are 1.2 along [1 0 0], 9.1 along (−0.05, 0.90, 0.43) and over 30 along (−0.01, −0.43, 0.90). The conductivity mass of grains side by side is their harmonic mean, 3.05 mₑ. The Fermi level lies 0.191 eV from the edge, inside the gap, where one parabolic band of free electrons would hold 1.57×10¹⁶ per cm³. The density-of-states mass is therefore (1.00×10¹⁷/1.57×10¹⁶)^(2/3) = 3.43 mₑ.

With four different tenths of the k-points left out of the fit, though never the two at the edges, the conductivity mass is 3.077, 3.070, 3.076 and 3.103. Its largest change, 0.049 mₑ, is taken as the error from the sampling.

For electrons at 300 K, BoltzTraP2 returned these densities and conductivities, with σ/τ in 10¹⁶ S/(m s):

| Fermi level into the band (eV) | Electrons per cm³ | xx | xy | xz | yy | yz | zz |
| --- | --- | --- | --- | --- | --- | --- | --- |
| −0.250 | 1.17×10¹⁶ | 0.0157 | −0.0004 | −0.0003 | 0.0048 | 0.0020 | 0.0026 |
| −0.230 | 2.53×10¹⁶ | 0.0339 | −0.0008 | −0.0007 | 0.0103 | 0.0044 | 0.0055 |
| −0.210 | 5.49×10¹⁶ | 0.0736 | −0.0018 | −0.0014 | 0.0223 | 0.0096 | 0.0120 |
| −0.190 | 1.19×10¹⁷ | 0.1594 | −0.0039 | −0.0031 | 0.0484 | 0.0208 | 0.0260 |
| −0.170 | 2.58×10¹⁷ | 0.3454 | −0.0084 | −0.0067 | 0.1049 | 0.0450 | 0.0564 |
| −0.150 | 5.59×10¹⁷ | 0.7483 | −0.0183 | −0.0144 | 0.2272 | 0.0974 | 0.1222 |
| −0.130 | 1.21×10¹⁸ | 1.6197 | −0.0395 | −0.0312 | 0.4914 | 0.2107 | 0.2644 |
| −0.110 | 2.62×10¹⁸ | 3.4999 | −0.0854 | −0.0675 | 1.0603 | 0.4546 | 0.5706 |
| −0.090 | 5.64×10¹⁸ | 7.5353 | −0.1841 | −0.1451 | 2.2763 | 0.9750 | 1.2254 |
| −0.070 | 1.21×10¹⁹ | 16.1005 | −0.3939 | −0.3091 | 4.8338 | 2.0669 | 2.6040 |
| −0.050 | 2.56×10¹⁹ | 33.8665 | −0.8312 | −0.6467 | 10.0380 | 4.2771 | 5.4158 |
| −0.030 | 5.31×10¹⁹ | 69.0999 | −1.7067 | −1.3064 | 19.9615 | 8.4495 | 10.8065 |

Between those rows, the 1.0×10¹⁷ electrons per cm³ of a net doping of 10¹⁷ have this σ/τ, in the same unit:

```
    0.133925    -0.003267    -0.002584
   -0.003267     0.040672     0.017448
   -0.002584     0.017448     0.021881
```

Dividing by ne²/mₑ = 0.2818, also in that unit, gives 1/m in 1/mₑ:

```
    0.47526    -0.01159    -0.00917
   -0.01159     0.14433     0.06192
   -0.00917     0.06192     0.07765
```

Its principal masses are 2.1 along [1 0 0], 5.5 along (0.05, 0.86, 0.51) and 25 along (0.00, −0.51, 0.86). The conductivity mass of grains side by side is their harmonic mean, 4.30 mₑ. The Fermi level lies 0.195 eV from the edge, inside the gap, where one parabolic band of free electrons would hold 1.36×10¹⁶ per cm³. The density-of-states mass is therefore (1.00×10¹⁷/1.36×10¹⁶)^(2/3) = 3.79 mₑ.

With four different tenths of the k-points left out of the fit, though never the two at the edges, the conductivity mass is 4.299, 4.305, 4.523 and 4.290. Its largest change, 0.22 mₑ, is taken as the error from the sampling. BoltzTraP2's four fits and sums, for both carriers, took 15 s on 4 CPUs (Intel Xeon @ 2.80GHz).

Hotter carriers reach further from the edge, where a band is no longer a parabola and other valleys begin:

| Carriers | T (K) | Lightest | Middle | Heaviest | Conductivity mass | Density-of-states mass |
| --- | --- | --- | --- | --- | --- | --- |
| holes | 300 | 1.18 | 9.10 | over 30 | 3.05 | 3.43 |
| holes | 600 | 2.29 | 22.4 | over 30 | 6.07 | 3.93 |
| holes | 900 | 3.69 | over 30 | over 30 | 9.76 | 4.00 |
| electrons | 300 | 2.10 | 5.54 | 24.6 | 4.30 | 3.79 |
| electrons | 600 | 3.60 | 12.2 | over 30 | 7.90 | 4.03 |
| electrons | 900 | 5.40 | 19.8 | over 30 | 12.0 | 3.95 |

#### The undoped crystal

A band holds carriers as N = 2(m kT/2πħ²)^(3/2) levels at its edge would, with m the density-of-states mass above. Heat then excites nᵢ = √(N_c N_v) exp(−E_g/2kT) of each kind. The gap is 4.057 + 1.908 = 5.965 eV, with the correction from the dielectric-dependent hybrid of r²SCAN, and is kept at its value for atoms at rest.

| T (K) | N_c (per cm³) | N_v (per cm³) | E_g/2kT | nᵢ (per cm³) | Fermi level above the valence top (eV) |
| --- | --- | --- | --- | --- | --- |
| 300 | 1.85×10²⁰ | 1.60×10²⁰ | 115.37 | 1.36×10⁻³⁰ | 2.981 |
| 600 | 5.75×10²⁰ | 5.52×10²⁰ | 57.68 | 5.00×10⁻⁵ | 2.981 |
| 900 | 1.02×10²¹ | 1.04×10²¹ | 38.46 | 20600 | 2.983 |

### The polymorph's means

Each ordering counts by the share that it stands for at 300 K, among those that have the value.

| Ordering | Share | Holes' mass | Electrons' mass |
| --- | --- | --- | --- |
| F2-1 | 0.185 | 20.3 | 4.56 |
| F2-22 | 0.736 | 3.05 | 4.30 |
| Mean | 0.921 | 6.53 | 4.36 |

#### Limits

A mass's error bar is its largest change when a tenth of the k-points is left out of the fit. That covers the sampling alone, and not the functional or the model. Spin–orbit coupling is left out of F2-1 and F2-22, though heavy elements make up much of a band edge in the run that relaxed the cell, so that side's mass is uncertain. No Boltzmann mobility of F2-1 is given for holes. The holes' conductivity mass is over 3 electron masses, so they would go only about an atomic spacing between collisions, and band transport doesn't describe them. No Boltzmann mobility of F2-1 is given for electrons. The electrons' conductivity mass is over 3 electron masses, so they would go only about an atomic spacing between collisions, and band transport doesn't describe them. Whether the crystal can be doped is a question for its defects.

## Thermoelectric transport

The bands are VASP's, in r²SCAN, with a Hubbard U where the polymorph has one.

### Thermoelectric transport in Al5Bi2Cl21 (F2)

The values are means over the orderings F2-1 (19%) and F2-22 (74%), by the shares that they stand for at 300 K. The other 8% of the polymorph is left out, and may differ. Each is treated as a perfect crystal, so the scattering by disorder among them is left out. The bands, and any rates of scattering, are those of the calculation of the carriers.

### Ordering F2-1

#### From the bands alone

The Seebeck coefficient S is the mean entropy that a carrier takes with it, over its charge. It depends on how the time between collisions changes with energy, and not on its size, so with few carriers, all of one kind, the bands nearly settle it. Rigid bands are filled to each doping. Two simple models show how much it hangs on the scattering: one time for all carriers, and a rate in proportion to the density of states, as sound waves give. σ/τ is the conductivity for each second of that one time. A mean S is tr(σS)/tr σ, in which each direction counts by its conductivity, so off-diagonal terms can put it outside the three entries shown. The second model's rate can turn the sign of S, which is that model's doing and no prediction. Where heat excites about as many carriers as the doping gives, electrons and holes cancel in S, which then hangs on the gap and on the ratio of their times.

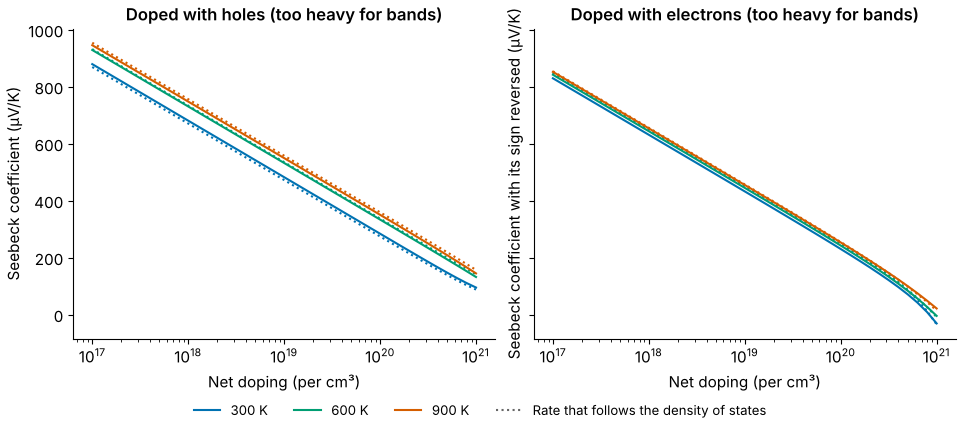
The Seebeck coefficient of ordering F2-1 of Al5Bi2Cl21 (F2) from its bands alone, for grains side by side. Solid lines give every carrier the same time between collisions, and dotted ones a rate of scattering in proportion to the density of states. Where the carriers are too heavy for bands, the values are only formal.

With holes, which are too heavy for band transport, so that these are formal values, BoltzTraP2's sums give the following, with S in μV/K:

| T (K) | Net doping per cm³ | Fermi level into the band (eV) | S xx | S yy | S zz | Mean S | Mean S in the second model | σ/τ (S/(m s)) |
| --- | --- | --- | --- | --- | --- | --- | --- | --- |
| 300 | 10¹⁷ | −0.227 | +881 | +861 | +975 | +879 | +869 | 1.39×10¹⁴ |
| 300 | 3×10¹⁷ | −0.199 | +786 | +766 | +880 | +785 | +775 | 4.16×10¹⁴ |
| 300 | 10¹⁸ | −0.168 | +682 | +662 | +777 | +681 | +671 | 1.39×10¹⁵ |
| 300 | 3×10¹⁸ | −0.139 | +588 | +568 | +682 | +586 | +576 | 4.15×10¹⁵ |
| 300 | 10¹⁹ | −0.108 | +484 | +464 | +578 | +483 | +472 | 1.38×10¹⁶ |
| 300 | 3×10¹⁹ | −0.079 | +389 | +369 | +483 | +388 | +378 | 4.11×10¹⁶ |
| 300 | 10²⁰ | −0.047 | +286 | +264 | +377 | +284 | +274 | 1.33×10¹⁷ |
| 300 | 3×10²⁰ | −0.015 | +192 | +168 | +278 | +190 | +181 | 3.68×10¹⁷ |
| 300 | 10²¹ | +0.030 | +101 | +61 | +161 | +95 | +88 | 9.38×10¹⁷ |
| 600 | 10¹⁷ | −0.493 | +933 | +905 | +975 | +929 | +932 | 8.38×10¹³ |
| 600 | 3×10¹⁷ | −0.436 | +838 | +811 | +881 | +834 | +837 | 2.51×10¹⁴ |
| 600 | 10¹⁸ | −0.374 | +735 | +707 | +777 | +731 | +734 | 8.38×10¹⁴ |
| 600 | 3×10¹⁸ | −0.317 | +640 | +612 | +682 | +636 | +639 | 2.51×10¹⁵ |
| 600 | 10¹⁹ | −0.255 | +536 | +509 | +579 | +532 | +535 | 8.36×10¹⁵ |
| 600 | 3×10¹⁹ | −0.198 | +442 | +414 | +484 | +438 | +441 | 2.50×10¹⁶ |
| 600 | 10²⁰ | −0.134 | +338 | +310 | +379 | +334 | +337 | 8.20×10¹⁶ |
| 600 | 3×10²⁰ | −0.074 | +243 | +213 | +281 | +238 | +243 | 2.35×10¹⁷ |
| 600 | 10²¹ | +0.002 | +137 | +105 | +167 | +132 | +142 | 6.74×10¹⁷ |
| 900 | 10¹⁷ | −0.769 | +948 | +927 | +977 | +946 | +955 | 6.10×10¹³ |
| 900 | 3×10¹⁷ | −0.684 | +854 | +833 | +882 | +852 | +860 | 1.83×10¹⁴ |
| 900 | 10¹⁸ | −0.591 | +750 | +729 | +779 | +748 | +756 | 6.10×10¹⁴ |
| 900 | 3×10¹⁸ | −0.505 | +656 | +634 | +684 | +653 | +662 | 1.83×10¹⁵ |
| 900 | 10¹⁹ | −0.412 | +552 | +530 | +580 | +549 | +558 | 6.09×10¹⁵ |
| 900 | 3×10¹⁹ | −0.326 | +457 | +436 | +485 | +455 | +463 | 1.82×10¹⁶ |
| 900 | 10²⁰ | −0.231 | +353 | +331 | +381 | +350 | +359 | 5.99×10¹⁶ |
| 900 | 3×10²⁰ | −0.142 | +257 | +235 | +284 | +254 | +264 | 1.73×10¹⁷ |
| 900 | 10²¹ | −0.034 | +147 | +126 | +171 | +145 | +157 | 5.10×10¹⁷ |

With four different tenths of the k-points left out of the fit, the mean S at 300 K and 10¹⁹ holes per cm³ is +479.7, +481.1, +481.3 and +482.7.

With electrons, which are too heavy for band transport, so that these are formal values, BoltzTraP2's sums give the following, with S in μV/K:

| T (K) | Net doping per cm³ | Fermi level into the band (eV) | S xx | S yy | S zz | Mean S | Mean S in the second model | σ/τ (S/(m s)) |
| --- | --- | --- | --- | --- | --- | --- | --- | --- |
| 300 | 10¹⁷ | −0.207 | −836 | −837 | −770 | −830 | −849 | 6.17×10¹⁴ |
| 300 | 3×10¹⁷ | −0.178 | −741 | −743 | −675 | −735 | −754 | 1.85×10¹⁵ |
| 300 | 10¹⁸ | −0.147 | −638 | −639 | −571 | −631 | −650 | 6.17×10¹⁵ |
| 300 | 3×10¹⁸ | −0.119 | −543 | −544 | −477 | −536 | −555 | 1.85×10¹⁶ |
| 300 | 10¹⁹ | −0.087 | −439 | −440 | −372 | −432 | −451 | 6.16×10¹⁶ |
| 300 | 3×10¹⁹ | −0.058 | −343 | −346 | −276 | −337 | −356 | 1.84×10¹⁷ |
| 300 | 10²⁰ | −0.024 | −236 | −243 | −168 | −230 | −250 | 6.03×10¹⁷ |
| 300 | 3×10²⁰ | +0.015 | −130 | −152 | −61 | −126 | −144 | 1.70×10¹⁸ |
| 300 | 10²¹ | +0.103 | +34 | −61 | +19 | +31 | +35 | 3.13×10¹⁸ |
| 600 | 10¹⁷ | −0.445 | −844 | −904 | −809 | −842 | −850 | 4.43×10¹⁴ |
| 600 | 3×10¹⁷ | −0.388 | −749 | −810 | −714 | −747 | −755 | 1.33×10¹⁵ |
| 600 | 10¹⁸ | −0.326 | −645 | −707 | −610 | −644 | −652 | 4.42×10¹⁵ |
| 600 | 3×10¹⁸ | −0.269 | −550 | −612 | −516 | −549 | −557 | 1.33×10¹⁶ |
| 600 | 10¹⁹ | −0.207 | −446 | −509 | −412 | −445 | −453 | 4.41×10¹⁶ |
| 600 | 3×10¹⁹ | −0.149 | −351 | −414 | −316 | −349 | −357 | 1.31×10¹⁷ |
| 600 | 10²⁰ | −0.083 | −243 | −311 | −211 | −242 | −250 | 4.25×10¹⁷ |
| 600 | 3×10²⁰ | −0.015 | −138 | −219 | −111 | −138 | −144 | 1.15×10¹⁸ |
| 600 | 10²¹ | +0.094 | +9 | −130 | −17 | +5 | +9 | 2.17×10¹⁸ |
| 900 | 10¹⁷ | −0.696 | −851 | −986 | −838 | −852 | −854 | 3.10×10¹⁴ |
| 900 | 3×10¹⁷ | −0.611 | −756 | −891 | −743 | −758 | −760 | 9.31×10¹⁴ |
| 900 | 10¹⁸ | −0.518 | −652 | −788 | −639 | −654 | −656 | 3.10×10¹⁵ |
| 900 | 3×10¹⁸ | −0.432 | −558 | −693 | −544 | −559 | −561 | 9.30×10¹⁵ |
| 900 | 10¹⁹ | −0.339 | −454 | −590 | −441 | −455 | −457 | 3.09×10¹⁶ |
| 900 | 3×10¹⁹ | −0.252 | −358 | −495 | −346 | −360 | −362 | 9.18×10¹⁶ |
| 900 | 10²⁰ | −0.155 | −252 | −394 | −241 | −253 | −255 | 2.95×10¹⁷ |
| 900 | 3×10²⁰ | −0.059 | −149 | −305 | −143 | −151 | −151 | 7.95×10¹⁷ |
| 900 | 10²¹ | +0.077 | −13 | −227 | −37 | −21 | −14 | 1.60×10¹⁸ |

With four different tenths of the k-points left out of the fit, the mean S at 300 K and 10¹⁹ electrons per cm³ is −430.8, −431.1, −431.1 and −432.3.

### Ordering F2-22

#### From the bands alone

The Seebeck coefficient S is the mean entropy that a carrier takes with it, over its charge. It depends on how the time between collisions changes with energy, and not on its size, so with few carriers, all of one kind, the bands nearly settle it. Rigid bands are filled to each doping. Two simple models show how much it hangs on the scattering: one time for all carriers, and a rate in proportion to the density of states, as sound waves give. σ/τ is the conductivity for each second of that one time. A mean S is tr(σS)/tr σ, in which each direction counts by its conductivity, so off-diagonal terms can put it outside the three entries shown. The second model's rate can turn the sign of S, which is that model's doing and no prediction. Where heat excites about as many carriers as the doping gives, electrons and holes cancel in S, which then hangs on the gap and on the ratio of their times.

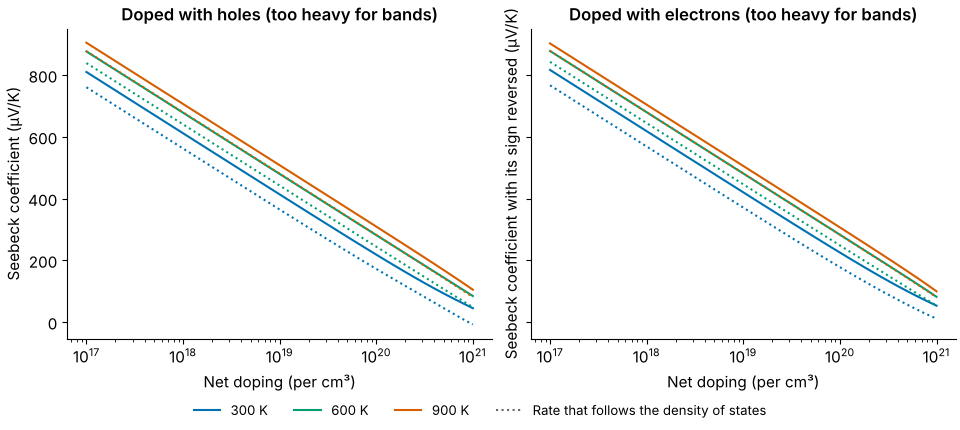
The Seebeck coefficient of ordering F2-22 of Al5Bi2Cl21 (F2) from its bands alone, for grains side by side. Solid lines give every carrier the same time between collisions, and dotted ones a rate of scattering in proportion to the density of states. Where the carriers are too heavy for bands, the values are only formal.

With holes, which are too heavy for band transport, so that these are formal values, BoltzTraP2's sums give the following, with S in μV/K:

| T (K) | Net doping per cm³ | Fermi level into the band (eV) | S xx | S yy | S zz | Mean S | Mean S in the second model | σ/τ (S/(m s)) |
| --- | --- | --- | --- | --- | --- | --- | --- | --- |
| 300 | 10¹⁷ | −0.191 | +818 | +766 | +770 | +810 | +760 | 9.23×10¹⁴ |
| 300 | 3×10¹⁷ | −0.162 | +724 | +671 | +676 | +715 | +666 | 2.77×10¹⁵ |
| 300 | 10¹⁸ | −0.131 | +620 | +568 | +572 | +612 | +562 | 9.22×10¹⁵ |
| 300 | 3×10¹⁸ | −0.103 | +525 | +473 | +478 | +517 | +468 | 2.76×10¹⁶ |
| 300 | 10¹⁹ | −0.071 | +422 | +369 | +374 | +413 | +364 | 9.15×10¹⁶ |
| 300 | 3×10¹⁹ | −0.042 | +328 | +275 | +281 | +320 | +271 | 2.70×10¹⁷ |
| 300 | 10²⁰ | −0.007 | +225 | +173 | +183 | +218 | +172 | 8.48×10¹⁷ |
| 300 | 3×10²⁰ | +0.030 | +135 | +89 | +109 | +130 | +85 | 2.17×10¹⁸ |
| 300 | 10²¹ | +0.085 | +42 | +79 | +82 | +45 | −8 | 4.45×10¹⁸ |
| 600 | 10¹⁷ | −0.446 | +877 | +871 | +885 | +876 | +839 | 4.64×10¹⁴ |
| 600 | 3×10¹⁷ | −0.389 | +783 | +776 | +790 | +782 | +744 | 1.39×10¹⁵ |
| 600 | 10¹⁸ | −0.326 | +679 | +673 | +687 | +678 | +640 | 4.64×10¹⁵ |
| 600 | 3×10¹⁸ | −0.270 | +584 | +578 | +592 | +583 | +546 | 1.39×10¹⁶ |
| 600 | 10¹⁹ | −0.207 | +480 | +475 | +489 | +480 | +442 | 4.62×10¹⁶ |
| 600 | 3×10¹⁹ | −0.150 | +386 | +381 | +395 | +385 | +347 | 1.37×10¹⁷ |
| 600 | 10²⁰ | −0.086 | +282 | +280 | +294 | +282 | +244 | 4.41×10¹⁷ |
| 600 | 3×10²⁰ | −0.024 | +187 | +193 | +208 | +187 | +150 | 1.20×10¹⁸ |
| 600 | 10²¹ | +0.056 | +80 | +111 | +126 | +84 | +48 | 2.88×10¹⁸ |
| 900 | 10¹⁷ | −0.718 | +903 | +915 | +931 | +905 | +878 | 2.89×10¹⁴ |
| 900 | 3×10¹⁷ | −0.633 | +809 | +821 | +837 | +810 | +783 | 8.66×10¹⁴ |
| 900 | 10¹⁸ | −0.539 | +705 | +717 | +733 | +706 | +679 | 2.89×10¹⁵ |
| 900 | 3×10¹⁸ | −0.454 | +610 | +622 | +638 | +612 | +585 | 8.65×10¹⁵ |
| 900 | 10¹⁹ | −0.360 | +506 | +519 | +535 | +508 | +481 | 2.88×10¹⁶ |
| 900 | 3×10¹⁹ | −0.275 | +411 | +424 | +440 | +413 | +386 | 8.56×10¹⁶ |
| 900 | 10²⁰ | −0.180 | +307 | +321 | +338 | +309 | +282 | 2.78×10¹⁷ |
| 900 | 3×10²⁰ | −0.090 | +211 | +228 | +245 | +213 | +187 | 7.76×10¹⁷ |
| 900 | 10²¹ | +0.021 | +101 | +128 | +146 | +105 | +81 | 2.02×10¹⁸ |

With four different tenths of the k-points left out of the fit, the mean S at 300 K and 10¹⁹ holes per cm³ is +413.1, +413.5, +413.8 and +412.7.

With electrons, which are too heavy for band transport, so that these are formal values, BoltzTraP2's sums give the following, with S in μV/K:

| T (K) | Net doping per cm³ | Fermi level into the band (eV) | S xx | S yy | S zz | Mean S | Mean S in the second model | σ/τ (S/(m s)) |
| --- | --- | --- | --- | --- | --- | --- | --- | --- |
| 300 | 10¹⁷ | −0.195 | −829 | −789 | −803 | −817 | −767 | 6.55×10¹⁴ |
| 300 | 3×10¹⁷ | −0.166 | −734 | −694 | −708 | −722 | −672 | 1.96×10¹⁵ |
| 300 | 10¹⁸ | −0.135 | −631 | −591 | −605 | −618 | −568 | 6.54×10¹⁵ |
| 300 | 3×10¹⁸ | −0.106 | −536 | −496 | −510 | −524 | −474 | 1.96×10¹⁶ |
| 300 | 10¹⁹ | −0.075 | −432 | −392 | −407 | −420 | −371 | 6.49×10¹⁶ |
| 300 | 3×10¹⁹ | −0.046 | −338 | −298 | −313 | −326 | −277 | 1.92×10¹⁷ |
| 300 | 10²⁰ | −0.012 | −236 | −195 | −213 | −225 | −178 | 6.03×10¹⁷ |
| 300 | 3×10²⁰ | +0.025 | −145 | −108 | −130 | −137 | −93 | 1.56×10¹⁸ |
| 300 | 10²¹ | +0.081 | −53 | −46 | −57 | −53 | −11 | 3.39×10¹⁸ |
| 600 | 10¹⁷ | −0.448 | −883 | −862 | −871 | −878 | −843 | 3.57×10¹⁴ |
| 600 | 3×10¹⁷ | −0.391 | −788 | −767 | −777 | −783 | −748 | 1.07×10¹⁵ |
| 600 | 10¹⁸ | −0.329 | −684 | −663 | −673 | −680 | −644 | 3.57×10¹⁵ |
| 600 | 3×10¹⁸ | −0.272 | −590 | −569 | −579 | −585 | −550 | 1.07×10¹⁶ |
| 600 | 10¹⁹ | −0.209 | −486 | −465 | −475 | −481 | −446 | 3.55×10¹⁶ |
| 600 | 3×10¹⁹ | −0.152 | −391 | −371 | −380 | −386 | −352 | 1.06×10¹⁷ |
| 600 | 10²⁰ | −0.088 | −287 | −267 | −277 | −283 | −248 | 3.41×10¹⁷ |
| 600 | 3×10²⁰ | −0.025 | −192 | −175 | −183 | −188 | −155 | 9.33×10¹⁷ |
| 600 | 10²¹ | +0.057 | −84 | −76 | −76 | −82 | −53 | 2.31×10¹⁸ |
| 900 | 10¹⁷ | −0.716 | −905 | −894 | −900 | −902 | −878 | 2.34×10¹⁴ |
| 900 | 3×10¹⁷ | −0.631 | −810 | −799 | −805 | −808 | −784 | 7.02×10¹⁴ |
| 900 | 10¹⁸ | −0.538 | −707 | −696 | −701 | −704 | −680 | 2.34×10¹⁵ |
| 900 | 3×10¹⁸ | −0.452 | −612 | −601 | −607 | −609 | −585 | 7.01×10¹⁵ |
| 900 | 10¹⁹ | −0.359 | −508 | −497 | −503 | −506 | −481 | 2.33×10¹⁶ |
| 900 | 3×10¹⁹ | −0.273 | −413 | −402 | −408 | −411 | −387 | 6.94×10¹⁶ |
| 900 | 10²⁰ | −0.178 | −309 | −298 | −304 | −306 | −283 | 2.26×10¹⁷ |
| 900 | 3×10²⁰ | −0.087 | −212 | −203 | −208 | −210 | −187 | 6.32×10¹⁷ |
| 900 | 10²¹ | +0.026 | −101 | −96 | −99 | −99 | −80 | 1.65×10¹⁸ |

With four different tenths of the k-points left out of the fit, the mean S at 300 K and 10¹⁹ electrons per cm³ is −419.9, −419.7, −422.7 and −420.1.

#### Limits

The error bar on a Seebeck coefficient from the bands alone is its largest change when a tenth of the k-points is left out of the fit. That covers the sampling alone, and not the functional or the model. Spin–orbit coupling is left out of F2-1 and F2-22, though heavy elements make up much of a band edge in the run that relaxed the cell, so that side's mass is uncertain. No power factor of F2-1 is given for holes. The holes' conductivity mass is over 3 electron masses, so they would go only about an atomic spacing between collisions, and band transport doesn't describe them. No power factor of F2-1 is given for electrons. The electrons' conductivity mass is over 3 electron masses, so they would go only about an atomic spacing between collisions, and band transport doesn't describe them. The holes are so heavy that they may hop, and the Seebeck coefficient of a band then doesn't apply. The electrons are so heavy that they may hop, and the Seebeck coefficient of a band then doesn't apply. The bands are taken as rigid, and as they are at 0 K. Whether the crystal can be doped so far, or survives these temperatures, isn't decided here.
